# Simulated properties of NaTi3Al3Br4Cl18, polymorph F2

The nominal charges in NaTi3Al3Br4Cl18 are Na +1, Ti +4, Al +3, Br -1 and Cl -1. A structure search gave the polymorphs and their orderings their names. “The learned potential” is the interatomic potential of that search. Our DFT code, like VASP, is a plane-wave DFT code. These logs supplement a report on the compound, whose other calculations supply the inputs that aren't derived here.

F2-411, an ordering of polymorph F2, as relaxed in r²SCAN+rVV10 with no U, in fractional coordinates:
P1; a 6.488, b 16.587, c 17.913, α 64.6, β 86.7, γ 84.8
Na 0.265 0.320 0.705
Na 0.301 0.803 0.200
Ti 0.058 0.310 0.194
Ti 0.518 0.629 0.005
Ti 0.468 0.418 0.878
Ti 0.039 0.811 0.706
Ti 0.516 0.139 0.497
Ti 0.344 0.873 0.414
Al 0.454 0.522 0.572
Al 0.176 0.442 0.437
Al 0.851 0.621 0.266
Al 0.358 0.024 0.090
Al 0.137 0.954 0.938
Al 0.809 0.136 0.768
Br 0.916 0.195 0.178
Br 0.727 0.474 0.779
Br 0.647 0.748 0.017
Br 0.380 0.768 0.744
Br 0.087 0.773 0.469
Br 0.514 0.019 0.626
Br 0.031 0.936 0.580
Br 0.564 0.862 0.516
Cl 0.094 0.841 0.051
Cl 0.030 0.588 0.182
Cl 0.706 0.603 0.911
Cl 0.376 0.269 0.234
Cl 0.527 0.644 0.246
Cl 0.239 0.068 0.959
Cl 0.348 0.304 0.866
Cl 0.919 0.236 0.796
Cl 0.218 0.520 0.860
Cl 0.615 0.395 0.607
Cl 0.535 0.511 0.121
Cl 0.054 0.427 0.076
Cl 0.467 0.140 0.087
Cl 0.198 0.665 0.966
Cl 0.591 0.369 0.000
Cl 0.874 0.340 0.286
Cl 0.352 0.418 0.347
Cl 0.199 0.509 0.656
Cl 0.856 0.497 0.392
Cl 0.126 0.336 0.553
Cl 0.907 0.703 0.691
Cl 0.995 0.105 0.683
Cl 0.697 0.102 0.409
Cl 0.486 0.157 0.747
Cl 0.298 0.557 0.449
Cl 0.525 0.838 0.323
Cl 0.969 0.721 0.292
Cl 0.212 0.009 0.355
Cl 0.587 0.919 0.102
Cl 0.642 0.628 0.541
Cl 0.657 0.248 0.508
Cl 0.197 0.177 0.457
Cl 0.861 0.844 0.797
Cl 0.326 0.933 0.850
Cl 0.102 0.971 0.171
Cl 0.818 0.009 0.891
Na has 6 Cl at 2.72–2.99 Å; Ti has 4 Br/Cl at 2.16–2.32 Å; Al has 4 Cl at 2.07–2.31 Å.
By those neighbours, no two Na share an anion; no two Ti share an anion; the Al polyhedra share corners with one another and form isolated groups. All the bonds between cations and anions together form isolated groups and sheets.

F2-799, an ordering of polymorph F2, as relaxed in r²SCAN+rVV10 with no U, in fractional coordinates:
P1; a 6.526, b 16.500, c 17.927, α 65.1, β 86.8, γ 84.6
Na 0.275 0.318 0.704
Na 0.294 0.807 0.200
Ti 0.060 0.307 0.191
Ti 0.524 0.630 0.005
Ti 0.471 0.417 0.877
Ti 0.034 0.813 0.697
Ti 0.517 0.128 0.503
Ti 0.332 0.866 0.422
Al 0.448 0.524 0.574
Al 0.175 0.445 0.438
Al 0.852 0.626 0.268
Al 0.362 0.028 0.091
Al 0.143 0.956 0.939
Al 0.818 0.135 0.767
Br 0.726 0.474 0.778
Br 0.651 0.750 0.018
Br 0.185 0.669 0.965
Br 0.367 0.416 0.344
Br 0.701 0.093 0.404
Br 0.372 0.766 0.737
Br 0.181 0.170 0.460
Br 0.852 0.850 0.794
Cl 0.096 0.845 0.051
Cl 0.924 0.200 0.177
Cl 0.032 0.594 0.183
Cl 0.704 0.604 0.910
Cl 0.376 0.265 0.230
Cl 0.531 0.649 0.247
Cl 0.250 0.070 0.959
Cl 0.359 0.301 0.865
Cl 0.925 0.239 0.792
Cl 0.217 0.518 0.859
Cl 0.612 0.397 0.603
Cl 0.541 0.512 0.121
Cl 0.057 0.425 0.074
Cl 0.472 0.144 0.087
Cl 0.595 0.370 0.998
Cl 0.879 0.340 0.282
Cl 0.197 0.506 0.659
Cl 0.857 0.502 0.392
Cl 0.120 0.340 0.553
Cl 0.896 0.704 0.685
Cl 0.006 0.100 0.685
Cl 0.497 0.155 0.745
Cl 0.292 0.562 0.451
Cl 0.503 0.828 0.331
Cl 0.969 0.727 0.296
Cl 0.205 0.003 0.358
Cl 0.588 0.920 0.107
Cl 0.089 0.776 0.475
Cl 0.517 0.012 0.621
Cl 0.031 0.930 0.579
Cl 0.630 0.631 0.546
Cl 0.654 0.236 0.516
Cl 0.545 0.859 0.514
Cl 0.330 0.933 0.851
Cl 0.103 0.979 0.169
Cl 0.826 0.013 0.893
Na has 6 Cl at 2.72–2.94 Å; Ti has 4 Br/Cl at 2.16–2.33 Å; Al has 4 Br/Cl at 2.08–2.31 Å.
By those neighbours, no two Na share an anion; no two Ti share an anion; the Al polyhedra share corners with one another and form isolated groups. All the bonds between cations and anions together form isolated groups and sheets.

F2-251, an ordering of polymorph F2, as relaxed in r²SCAN+rVV10 with no U, in fractional coordinates:
P1; a 6.460, b 16.638, c 17.979, α 64.5, β 86.7, γ 84.9
Na 0.262 0.317 0.702
Na 0.297 0.804 0.203
Ti 0.067 0.305 0.201
Ti 0.524 0.639 0.003
Ti 0.483 0.416 0.868
Ti 0.038 0.818 0.705
Ti 0.517 0.134 0.500
Ti 0.335 0.874 0.416
Al 0.446 0.520 0.571
Al 0.175 0.442 0.434
Al 0.849 0.623 0.265
Al 0.361 0.023 0.091
Al 0.138 0.953 0.940
Al 0.811 0.134 0.769
Br 0.924 0.192 0.182
Br 0.215 0.523 0.855
Br 0.068 0.432 0.077
Br 0.626 0.366 0.996
Br 0.894 0.703 0.690
Br 0.072 0.777 0.466
Br 0.513 0.016 0.629
Br 0.550 0.859 0.520
Cl 0.093 0.840 0.053
Cl 0.032 0.592 0.180
Cl 0.707 0.613 0.909
Cl 0.386 0.264 0.240
Cl 0.524 0.646 0.243
Cl 0.242 0.067 0.960
Cl 0.360 0.301 0.861
Cl 0.919 0.236 0.797
Cl 0.614 0.394 0.605
Cl 0.720 0.471 0.772
Cl 0.541 0.519 0.118
Cl 0.476 0.138 0.087
Cl 0.647 0.749 0.017
Cl 0.202 0.674 0.965
Cl 0.878 0.337 0.291
Cl 0.354 0.418 0.345
Cl 0.186 0.503 0.653
Cl 0.854 0.498 0.389
Cl 0.124 0.336 0.550
Cl 0.999 0.104 0.685
Cl 0.701 0.096 0.413
Cl 0.358 0.777 0.744
Cl 0.487 0.155 0.747
Cl 0.298 0.556 0.447
Cl 0.520 0.840 0.325
Cl 0.963 0.722 0.294
Cl 0.207 0.011 0.357
Cl 0.587 0.916 0.104
Cl 0.032 0.933 0.586
Cl 0.628 0.628 0.543
Cl 0.656 0.244 0.509
Cl 0.198 0.171 0.459
Cl 0.856 0.849 0.796
Cl 0.329 0.931 0.853
Cl 0.102 0.972 0.171
Cl 0.819 0.008 0.893
Na has 6 Cl at 2.71–2.99 Å; Ti has 4 Br/Cl at 2.17–2.32 Å; Al has 4 Cl at 2.07–2.30 Å.
By those neighbours, no two Na share an anion; no two Ti share an anion; the Al polyhedra share corners with one another and form isolated groups. All the bonds between cations and anions together form isolated groups and sheets.

F2-568, an ordering of polymorph F2, as relaxed in r²SCAN+rVV10 with no U, in fractional coordinates:
P1; a 6.480, b 16.582, c 18.021, α 64.8, β 86.6, γ 84.8
Na 0.267 0.318 0.702
Na 0.295 0.804 0.194
Ti 0.070 0.304 0.192
Ti 0.526 0.632 0.004
Ti 0.476 0.417 0.870
Ti 0.043 0.817 0.702
Ti 0.524 0.130 0.504
Ti 0.324 0.873 0.420
Al 0.447 0.522 0.574
Al 0.177 0.444 0.437
Al 0.856 0.622 0.267
Al 0.357 0.024 0.090
Al 0.135 0.956 0.939
Al 0.813 0.137 0.767
Br 0.186 0.669 0.964
Br 0.622 0.367 0.997
Br 0.869 0.340 0.287
Br 0.909 0.699 0.690
Br 0.528 0.836 0.325
Br 0.186 0.170 0.460
Br 0.543 0.862 0.521
Br 0.844 0.851 0.798
Cl 0.084 0.843 0.049
Cl 0.933 0.198 0.177
Cl 0.036 0.589 0.183
Cl 0.706 0.608 0.909
Cl 0.385 0.262 0.235
Cl 0.533 0.646 0.245
Cl 0.236 0.070 0.960
Cl 0.359 0.301 0.862
Cl 0.918 0.240 0.793
Cl 0.222 0.516 0.859
Cl 0.614 0.396 0.605
Cl 0.711 0.473 0.775
Cl 0.543 0.512 0.119
Cl 0.073 0.422 0.076
Cl 0.474 0.138 0.088
Cl 0.642 0.743 0.019
Cl 0.357 0.419 0.349
Cl 0.189 0.503 0.658
Cl 0.857 0.499 0.391
Cl 0.123 0.338 0.552
Cl 0.004 0.103 0.685
Cl 0.702 0.095 0.415
Cl 0.362 0.779 0.742
Cl 0.490 0.156 0.744
Cl 0.297 0.559 0.451
Cl 0.978 0.721 0.294
Cl 0.195 0.010 0.357
Cl 0.582 0.918 0.099
Cl 0.081 0.781 0.468
Cl 0.520 0.018 0.624
Cl 0.030 0.933 0.584
Cl 0.628 0.630 0.547
Cl 0.656 0.242 0.512
Cl 0.329 0.934 0.852
Cl 0.100 0.973 0.169
Cl 0.818 0.013 0.891
Na has 6 Br/Cl at 2.71–3.14 Å; Ti has 4 Br/Cl at 2.17–2.34 Å; Al has 4 Cl at 2.07–2.30 Å.
By those neighbours, no two Na share an anion; no two Ti share an anion; the Al polyhedra share corners with one another and form isolated groups. All the bonds between cations and anions together form isolated groups and sheets.

A calculation below may use another cell or other axes, or relax the structure again.

## Charges and bonding of NaTi3Al3Br4Cl18 in polymorph F2

Values are weighted means over 3 orderings of this polymorph, ordering F2-411 (P1) (26%), ordering F2-799 (P1) (23%) and ordering F2-251 (P1) (22%), which together stand for 71% of its weight at 300 K. Each one's share includes the orderings that it stands for, which have no DFT of their own.

Bader's analysis divides space at the surfaces across which the electron density has no gradient, so that each nucleus has a basin. The basins were found in the density of all electrons, rebuilt from the projector-augmented waves, with the weights of Yu and Trinkle in critic2. The smooth valence density was then added up in them, since a grid can't resolve the cusps at the nuclei.

### Ordering F2-411 (P1)

The cell has 58 atoms, and these vectors in Å, which fix the axes x, y and z and all fractional coordinates: a₁ = (6.4879, 0.0000, 0.0000); a₂ = (1.4934, 16.5197, 0.0000); a₃ = (1.0265, 7.6288, 16.1751). The density is that of r²SCAN+rVV10 in VASP at 600 eV, on a 3×1×1 mesh of k-points, and is tabulated on a grid of 120×288×300 points.

```
       N       E                     dE             d eps       ncg     rms          rms(c)
DAV:   1    -0.549951363086E+03   -0.54995E+03   -0.10657E+01  1776   0.177E+01    0.777E+00
DAV:   2    -0.549604813736E+03    0.34655E+00   -0.19437E+00  1912   0.151E+01    0.586E+00
DAV:   3    -0.549243264690E+03    0.36155E+00   -0.43193E-01  1800   0.965E+00    0.348E+00
DAV:   4    -0.549238309678E+03    0.49550E-02   -0.15082E-01  1944   0.274E+00    0.780E-01
DAV:   5    -0.549236943102E+03    0.13666E-02   -0.51795E-02  1888   0.193E+00    0.585E-01
DAV:   6    -0.549231966805E+03    0.49763E-02   -0.65591E-03  1824   0.879E-01    0.320E-01
DAV:   7    -0.549231705079E+03    0.26173E-03   -0.31936E-03  1928   0.196E-01    0.116E-01
DAV:   8    -0.549231697899E+03    0.71796E-05   -0.29157E-04  1600   0.887E-02    0.639E-02
DAV:   9    -0.549231670902E+03    0.26997E-04   -0.29694E-05   944   0.504E-02    0.193E-02
DAV:  10    -0.549231665804E+03    0.50980E-05   -0.17862E-05   832   0.483E-02
   1 F= -.54923167E+03 E0= -.54923167E+03  d E =-.145752E-60
```

This is critic2's table, with the atoms in order of atomic number. Volumes are in bohr³, each of 0.14818 Å³. The last column has the valence electrons in each basin, and the columns cp, ncp and mult, which label the sites, aren't used. Nor are Pop and Lap, the sums of the whole density and its Laplacian, which the cusps spoil.

```
* Integrated atomic properties
# Integrable properties 1 to 4
# Id   cp   ncp   Name  Z   mult     Volume            Pop             Lap          electrons
  1    1    1      Na   11  --   6.50782337E+01  1.00574494E+01 -5.77050780E-01  6.11148886E+00
  2    2    2      Na   11  --   6.45721498E+01  1.01937135E+01  9.23889024E-02  6.11432851E+00
  3    3    3      Al   13  --   3.18784548E+01  1.04634958E+01  2.15713861E-01  6.11276986E-01
  4    4    4      Al   13  --   3.25172222E+01  1.06661349E+01  8.08760186E-01  6.06876937E-01
  5    5    5      Al   13  --   3.26317408E+01  1.06859107E+01 -1.70333461E-01  6.09842810E-01
  6    6    6      Al   13  --   3.25154388E+01  1.11727690E+01 -1.86707109E+00  6.12260516E-01
  7    7    7      Al   13  --   3.25157859E+01  1.04505236E+01  8.83222071E-01  6.07046134E-01
  8    8    8      Al   13  --   3.27502444E+01  1.05814275E+01  5.52407145E-01  6.10579870E-01
  9    9    9      Cl   17  --   2.31758062E+02  1.75707851E+01  4.96697138E-01  7.80233469E+00
  10   10   10     Cl   17  --   2.40378370E+02  1.75017899E+01 -6.90037578E-01  7.79222635E+00
  11   11   11     Cl   17  --   2.22176436E+02  1.73587400E+01 -7.20661610E-01  7.52290823E+00
  12   12   12     Cl   17  --   2.43661660E+02  1.73858286E+01 -2.63749001E-01  7.50414136E+00
  13   13   13     Cl   17  --   2.35791314E+02  1.78164097E+01  3.17073455E-01  7.80994280E+00
  14   14   14     Cl   17  --   2.38636397E+02  1.75467201E+01 -2.09122270E+00  7.82786360E+00
  15   15   15     Cl   17  --   2.66582182E+02  1.75400187E+01  1.40285384E+00  7.56055823E+00
  16   16   16     Cl   17  --   2.68892466E+02  1.80131872E+01 -8.14541935E-01  7.81450255E+00
  17   17   17     Cl   17  --   2.35326456E+02  1.76667781E+01 -2.12392621E+00  7.49031763E+00
  18   18   18     Cl   17  --   2.33866002E+02  1.78407734E+01 -8.47309567E-02  7.81378405E+00
  19   19   19     Cl   17  --   2.28614797E+02  1.73337853E+01  9.85903951E-01  7.49517842E+00
  20   20   20     Cl   17  --   2.40646582E+02  1.75426083E+01  9.41117466E-01  7.51200262E+00
  21   21   21     Cl   17  --   3.12549027E+02  1.78648577E+01  2.80802129E+00  7.79055977E+00
  22   22   22     Cl   17  --   2.26641337E+02  1.73608415E+01 -1.31635773E-01  7.50398982E+00
  23   23   23     Cl   17  --   2.58031079E+02  1.82347217E+01 -1.11348124E+00  7.48140202E+00
  24   24   24     Cl   17  --   2.34475768E+02  1.77773474E+01 -9.45245341E-01  7.50918537E+00
  25   25   25     Cl   17  --   2.36689560E+02  1.76843410E+01 -2.01905695E-01  7.77884099E+00
  26   26   26     Cl   17  --   2.54695219E+02  1.77548605E+01  6.92613971E-01  7.81246469E+00
  27   27   27     Cl   17  --   2.20693502E+02  1.75872840E+01  8.19986646E-01  7.82244075E+00
  28   28   28     Cl   17  --   2.33795606E+02  1.84858910E+01 -6.22986472E-01  7.80011378E+00
  29   29   29     Cl   17  --   2.34969391E+02  1.73274253E+01 -2.74788464E-01  7.50894459E+00
  30   30   30     Cl   17  --   2.40182613E+02  1.77860328E+01 -7.73251486E-01  7.79162459E+00
  31   31   31     Cl   17  --   2.48048519E+02  1.73302216E+01 -1.60820359E+00  7.51159664E+00
  32   32   32     Cl   17  --   2.33282955E+02  1.76826654E+01  1.07200254E+00  7.80783096E+00
  33   33   33     Cl   17  --   2.17518755E+02  1.77415515E+01 -8.07960756E-01  7.83163049E+00
  34   34   34     Cl   17  --   2.64063476E+02  1.76263080E+01 -3.08556941E-01  7.55960475E+00
  35   35   35     Cl   17  --   2.45583452E+02  1.76483133E+01  2.41902040E-02  7.81072877E+00
  36   36   36     Cl   17  --   2.63988266E+02  1.72580466E+01  1.43335888E+00  7.49770228E+00
  37   37   37     Cl   17  --   2.44054864E+02  1.74985297E+01  2.00267388E-01  7.81146925E+00
  38   38   38     Cl   17  --   2.70469657E+02  1.78389962E+01  2.19222705E-01  7.79441026E+00
  39   39   39     Cl   17  --   2.27602297E+02  1.73463247E+01 -3.03920576E+00  7.50907964E+00
  40   40   40     Cl   17  --   2.30746463E+02  1.76709992E+01  2.35490666E-01  7.50886609E+00
  41   41   41     Cl   17  --   2.32349164E+02  1.75552120E+01 -4.39108240E-01  7.51680464E+00
  42   42   42     Cl   17  --   2.39833849E+02  1.82389161E+01 -1.19932031E+00  7.78347547E+00
  43   43   43     Cl   17  --   2.69846128E+02  1.80582410E+01 -5.89898660E-01  7.80799583E+00
  44   44   44     Cl   17  --   2.27551046E+02  1.77188395E+01  1.25775471E-01  7.82259112E+00
  45   45   45     Ti   22  --   6.84071360E+01  1.98075611E+01  3.64460081E-01  1.00304665E+01
  46   46   46     Ti   22  --   6.79105731E+01  1.96864394E+01  1.85884553E-01  1.00317079E+01
  47   47   47     Ti   22  --   6.73809351E+01  1.96350648E+01  2.13276023E-01  1.00297909E+01
  48   48   48     Ti   22  --   6.93974013E+01  1.95077279E+01  3.96845098E-01  1.00744123E+01
  49   49   49     Ti   22  --   6.80451673E+01  2.31994927E+01  3.98327839E+00  1.00319122E+01
  50   50   50     Ti   22  --   6.87785864E+01  1.95206724E+01  2.38959060E-01  1.00760789E+01
  51   51   51     Br   35  --   3.21110533E+02  3.45792682E+01 -2.81708267E-01  7.43438704E+00
  52   52   52     Br   35  --   2.85503439E+02  3.41887752E+01  7.59162625E-02  7.43795933E+00
  53   53   53     Br   35  --   2.64733539E+02  3.42272288E+01  3.16562922E-01  7.44435761E+00
  54   54   54     Br   35  --   2.77817089E+02  3.46432049E+01  8.23635243E-01  7.44066690E+00
  55   55   55     Br   35  --   2.86667418E+02  3.39992133E+01  1.03171342E+00  7.44680698E+00
  56   56   56     Br   35  --   2.56652964E+02  3.42438661E+01 -6.01727269E-01  7.43849512E+00
  57   57   57     Br   35  --   2.52999395E+02  3.46205996E+01  1.12443972E-01  7.45149241E+00
  58   58   58     Br   35  --   2.65286691E+02  3.48123153E+01  2.72266768E-01  7.42865137E+00
------------------------------------------------------------------------------------------------
  Sum                            1.16991429E+04  1.11713705E+03  3.93995947E-12  4.11999999E+02
```

critic2 took 42.0 s, reading the grids included, with 16 threads (AMD EPYC).

The basins hold 412.000 of the cell's 412 valence electrons, and fill 1733.63 of its 1733.63 Å³. An atom's charge is the valence count that the calculation gives it, less the electrons N in its basin. Its radius is that of a sphere of the basin's volume.

| Site | Atoms | Fractional position | Valence | N | Charge (e) | Volume (Å³) | Radius (Å) |
| --- | --- | --- | --- | --- | --- | --- | --- |
| Na1 | 1 | 0.265 0.320 0.705 | 7 | 6.112 | +0.888 | 9.64 | 1.32 |
| Na2 | 1 | 0.301 0.803 0.200 | 7 | 6.114 | +0.886 | 9.57 | 1.32 |
| Ti1 | 1 | 0.058 0.310 0.194 | 12 | 10.030 | +1.970 | 10.14 | 1.34 |
| Ti2 | 1 | 0.518 0.629 0.005 | 12 | 10.032 | +1.968 | 10.06 | 1.34 |
| Ti3 | 1 | 0.468 0.418 0.878 | 12 | 10.030 | +1.970 | 9.98 | 1.34 |
| Ti4 | 1 | 0.039 0.811 0.706 | 12 | 10.074 | +1.926 | 10.28 | 1.35 |
| Ti5 | 1 | 0.516 0.139 0.497 | 12 | 10.032 | +1.968 | 10.08 | 1.34 |
| Ti6 | 1 | 0.344 0.873 0.414 | 12 | 10.076 | +1.924 | 10.19 | 1.35 |
| Al1 | 1 | 0.454 0.522 0.572 | 3 | 0.611 | +2.389 | 4.72 | 1.04 |
| Al2 | 1 | 0.176 0.442 0.437 | 3 | 0.607 | +2.393 | 4.82 | 1.05 |
| Al3 | 1 | 0.851 0.621 0.266 | 3 | 0.610 | +2.390 | 4.84 | 1.05 |
| Al4 | 1 | 0.358 0.024 0.090 | 3 | 0.612 | +2.388 | 4.82 | 1.05 |
| Al5 | 1 | 0.137 0.954 0.938 | 3 | 0.607 | +2.393 | 4.82 | 1.05 |
| Al6 | 1 | 0.809 0.136 0.768 | 3 | 0.611 | +2.389 | 4.85 | 1.05 |
| Br1 | 1 | 0.916 0.195 0.178 | 7 | 7.434 | -0.434 | 47.58 | 2.25 |
| Br2 | 1 | 0.727 0.474 0.779 | 7 | 7.438 | -0.438 | 42.31 | 2.16 |
| Br3 | 1 | 0.647 0.748 0.017 | 7 | 7.444 | -0.444 | 39.23 | 2.11 |
| Br4 | 1 | 0.380 0.768 0.744 | 7 | 7.441 | -0.441 | 41.17 | 2.14 |
| Br5 | 1 | 0.087 0.773 0.469 | 7 | 7.447 | -0.447 | 42.48 | 2.16 |
| Br6 | 1 | 0.513 0.019 0.626 | 7 | 7.439 | -0.439 | 38.03 | 2.09 |
| Br7 | 1 | 0.031 0.936 0.580 | 7 | 7.452 | -0.452 | 37.49 | 2.08 |
| Br8 | 1 | 0.564 0.862 0.516 | 7 | 7.429 | -0.429 | 39.31 | 2.11 |
| Cl1 | 1 | 0.094 0.841 0.051 | 7 | 7.802 | -0.802 | 34.34 | 2.02 |
| Cl2 | 1 | 0.030 0.588 0.182 | 7 | 7.792 | -0.792 | 35.62 | 2.04 |
| Cl3 | 1 | 0.706 0.603 0.911 | 7 | 7.523 | -0.523 | 32.92 | 1.99 |
| Cl4 | 1 | 0.376 0.269 0.234 | 7 | 7.504 | -0.504 | 36.11 | 2.05 |
| Cl5 | 1 | 0.527 0.644 0.246 | 7 | 7.810 | -0.810 | 34.94 | 2.03 |
| Cl6 | 1 | 0.239 0.068 0.959 | 7 | 7.828 | -0.828 | 35.36 | 2.04 |
| Cl7 | 1 | 0.348 0.304 0.866 | 7 | 7.561 | -0.561 | 39.50 | 2.11 |
| Cl8 | 1 | 0.919 0.236 0.796 | 7 | 7.814 | -0.814 | 39.85 | 2.12 |
| Cl9 | 1 | 0.218 0.520 0.860 | 7 | 7.490 | -0.490 | 34.87 | 2.03 |
| Cl10 | 1 | 0.615 0.395 0.607 | 7 | 7.814 | -0.814 | 34.66 | 2.02 |
| Cl11 | 1 | 0.535 0.511 0.121 | 7 | 7.495 | -0.495 | 33.88 | 2.01 |
| Cl12 | 1 | 0.054 0.427 0.076 | 7 | 7.512 | -0.512 | 35.66 | 2.04 |
| Cl13 | 1 | 0.467 0.140 0.087 | 7 | 7.791 | -0.791 | 46.31 | 2.23 |
| Cl14 | 1 | 0.198 0.665 0.966 | 7 | 7.504 | -0.504 | 33.58 | 2.00 |
| Cl15 | 1 | 0.591 0.369 0.000 | 7 | 7.481 | -0.481 | 38.24 | 2.09 |
| Cl16 | 1 | 0.874 0.340 0.286 | 7 | 7.509 | -0.509 | 34.75 | 2.02 |
| Cl17 | 1 | 0.352 0.418 0.347 | 7 | 7.779 | -0.779 | 35.07 | 2.03 |
| Cl18 | 1 | 0.199 0.509 0.656 | 7 | 7.812 | -0.812 | 37.74 | 2.08 |
| Cl19 | 1 | 0.856 0.497 0.392 | 7 | 7.822 | -0.822 | 32.70 | 1.98 |
| Cl20 | 1 | 0.126 0.336 0.553 | 7 | 7.800 | -0.800 | 34.64 | 2.02 |
| Cl21 | 1 | 0.907 0.703 0.691 | 7 | 7.509 | -0.509 | 34.82 | 2.03 |
| Cl22 | 1 | 0.995 0.105 0.683 | 7 | 7.792 | -0.792 | 35.59 | 2.04 |
| Cl23 | 1 | 0.697 0.102 0.409 | 7 | 7.512 | -0.512 | 36.76 | 2.06 |
| Cl24 | 1 | 0.486 0.157 0.747 | 7 | 7.808 | -0.808 | 34.57 | 2.02 |
| Cl25 | 1 | 0.298 0.557 0.449 | 7 | 7.832 | -0.832 | 32.23 | 1.97 |
| Cl26 | 1 | 0.525 0.838 0.323 | 7 | 7.560 | -0.560 | 39.13 | 2.11 |
| Cl27 | 1 | 0.969 0.721 0.292 | 7 | 7.811 | -0.811 | 36.39 | 2.06 |
| Cl28 | 1 | 0.212 0.009 0.355 | 7 | 7.498 | -0.498 | 39.12 | 2.11 |
| Cl29 | 1 | 0.587 0.919 0.102 | 7 | 7.811 | -0.811 | 36.17 | 2.05 |
| Cl30 | 1 | 0.642 0.628 0.541 | 7 | 7.794 | -0.794 | 40.08 | 2.12 |
| Cl31 | 1 | 0.657 0.247 0.508 | 7 | 7.509 | -0.509 | 33.73 | 2.00 |
| Cl32 | 1 | 0.197 0.177 0.457 | 7 | 7.509 | -0.509 | 34.19 | 2.01 |
| Cl33 | 1 | 0.861 0.844 0.797 | 7 | 7.517 | -0.517 | 34.43 | 2.02 |
| Cl34 | 1 | 0.326 0.933 0.850 | 7 | 7.784 | -0.784 | 35.54 | 2.04 |
| Cl35 | 1 | 0.102 0.971 0.171 | 7 | 7.808 | -0.808 | 39.99 | 2.12 |
| Cl36 | 1 | 0.818 0.009 0.891 | 7 | 7.823 | -0.823 | 33.72 | 2.00 |

For an error bar the charges were found again in r²SCAN with lighter settings: 500 eV, a 2×1×1 mesh, a grid of 90×240×250 points and no rVV10.

```
* Integrated atomic properties
# Integrable properties 1 to 4
# Id   cp   ncp   Name  Z   mult     Volume            Pop             Lap          electrons
  1    1    1      Na   11  --   6.54189528E+01  1.02918603E+01  1.07872814E+00  6.11135249E+00
  2    2    2      Na   11  --   6.47221500E+01  1.02228738E+01  3.08903572E-01  6.11400926E+00
  3    3    3      Al   13  --   3.20269796E+01  1.06076529E+01  2.23676923E-01  6.15691390E-01
  4    4    4      Al   13  --   3.29063119E+01  1.09589010E+01 -5.83069362E-02  6.13038553E-01
  5    5    5      Al   13  --   3.27245085E+01  1.03387343E+01 -7.51004696E-01  6.13336192E-01
  6    6    6      Al   13  --   3.27692186E+01  1.04513867E+01 -6.91377109E-01  6.17114742E-01
  7    7    7      Al   13  --   3.28830481E+01  1.04030878E+01 -1.24635279E-01  6.13050816E-01
  8    8    8      Al   13  --   3.28323994E+01  1.05381267E+01 -2.87011787E-01  6.13874910E-01
  9    9    9      Cl   17  --   2.31755845E+02  1.74052486E+01  9.84871435E-01  7.80051912E+00
  10   10   10     Cl   17  --   2.40380194E+02  1.74284098E+01 -5.97714826E-01  7.79082529E+00
  11   11   11     Cl   17  --   2.22054486E+02  1.70200723E+01  1.25991730E+00  7.52174330E+00
  12   12   12     Cl   17  --   2.43331402E+02  1.72638053E+01 -1.67567382E+00  7.50433790E+00
  13   13   13     Cl   17  --   2.35203509E+02  1.72377831E+01  1.39503016E+00  7.80836177E+00
  14   14   14     Cl   17  --   2.39565353E+02  1.73682094E+01 -9.26550998E-02  7.82744980E+00
  15   15   15     Cl   17  --   2.67506150E+02  1.70741656E+01 -1.53245652E+00  7.56004605E+00
  16   16   16     Cl   17  --   2.68413509E+02  1.80206345E+01  4.70943029E-01  7.81335646E+00
  17   17   17     Cl   17  --   2.34957914E+02  1.72599386E+01  5.38685308E+00  7.48901007E+00
  18   18   18     Cl   17  --   2.33811265E+02  1.73592214E+01 -1.21052023E-02  7.81209044E+00
  19   19   19     Cl   17  --   2.28614633E+02  1.75935948E+01 -1.36171891E+00  7.49356802E+00
  20   20   20     Cl   17  --   2.40363411E+02  1.74776346E+01  8.34829686E-01  7.51052069E+00
  21   21   21     Cl   17  --   3.13050356E+02  1.76244303E+01  7.30076294E-01  7.78894739E+00
  22   22   22     Cl   17  --   2.26476265E+02  1.71914439E+01 -1.07120531E-01  7.50431604E+00
  23   23   23     Cl   17  --   2.58766225E+02  1.72813716E+01  1.74261599E-02  7.48002522E+00
  24   24   24     Cl   17  --   2.34466491E+02  1.70346685E+01 -5.45162216E-01  7.50816322E+00
  25   25   25     Cl   17  --   2.36719906E+02  1.78700479E+01  2.98610499E+00  7.77708763E+00
  26   26   26     Cl   17  --   2.54482208E+02  2.05395170E+01 -7.28949684E+00  7.81105246E+00
  27   27   27     Cl   17  --   2.20287676E+02  1.82516996E+01  1.01759947E+00  7.82046453E+00
  28   28   28     Cl   17  --   2.33693749E+02  1.74607286E+01  1.19860922E+00  7.79833561E+00
  29   29   29     Cl   17  --   2.35413494E+02  1.71059055E+01  1.04935732E-01  7.50818870E+00
  30   30   30     Cl   17  --   2.40124848E+02  1.76684451E+01 -8.75447545E-01  7.78998839E+00
  31   31   31     Cl   17  --   2.47741912E+02  1.72131816E+01  3.38260791E-01  7.51039402E+00
  32   32   32     Cl   17  --   2.32682088E+02  1.74843905E+01  2.52025934E-01  7.80629298E+00
  33   33   33     Cl   17  --   2.17988080E+02  1.80555242E+01 -1.53198096E+00  7.83076190E+00
  34   34   34     Cl   17  --   2.64238890E+02  1.77031197E+01 -1.42994487E+00  7.55902209E+00
  35   35   35     Cl   17  --   2.45598323E+02  1.82853931E+01  1.28733523E+00  7.80985119E+00
  36   36   36     Cl   17  --   2.65129736E+02  1.77953374E+01  1.98573556E+00  7.49668887E+00
  37   37   37     Cl   17  --   2.43343077E+02  1.75709341E+01 -4.96527083E-01  7.80905012E+00
  38   38   38     Cl   17  --   2.70498604E+02  1.78752284E+01  1.23838960E-01  7.79292780E+00
  39   39   39     Cl   17  --   2.27578966E+02  1.76154089E+01  3.73612480E-01  7.50808085E+00
  40   40   40     Cl   17  --   2.30614767E+02  1.72418927E+01 -6.09389986E-01  7.50939388E+00
  41   41   41     Cl   17  --   2.32360384E+02  1.69514541E+01 -2.78699487E-01  7.51555962E+00
  42   42   42     Cl   17  --   2.39757846E+02  1.72942432E+01  1.46643298E+00  7.78134197E+00
  43   43   43     Cl   17  --   2.69586052E+02  1.82104451E+01  3.53934002E-01  7.80663142E+00
  44   44   44     Cl   17  --   2.27042823E+02  1.77222686E+01  1.68769065E-01  7.82081135E+00
  45   45   45     Ti   22  --   6.85806460E+01  1.95138614E+01 -9.65188059E-01  1.00337860E+01
  46   46   46     Ti   22  --   6.81193307E+01  1.98655812E+01 -1.44314239E+00  1.00348991E+01
  47   47   47     Ti   22  --   6.76303491E+01  1.95462983E+01  1.54624222E-01  1.00332119E+01
  48   48   48     Ti   22  --   6.95086515E+01  1.90996320E+01  5.07229648E-02  1.00767625E+01
  49   49   49     Ti   22  --   6.82175657E+01  1.90566698E+01  1.58781835E-01  1.00351321E+01
  50   50   50     Ti   22  --   6.89929875E+01  1.98175711E+01  1.99502090E-01  1.00790985E+01
  51   51   51     Br   35  --   3.20337733E+02  3.38376419E+01 -6.51074610E-01  7.43398290E+00
  52   52   52     Br   35  --   2.84990939E+02  3.38443735E+01 -4.49046383E-01  7.43791008E+00
  53   53   53     Br   35  --   2.64822161E+02  3.46500841E+01  1.43273879E+00  7.44421650E+00
  54   54   54     Br   35  --   2.77439098E+02  3.51118641E+01 -1.25313398E+00  7.44229673E+00
  55   55   55     Br   35  --   2.86048264E+02  3.45278462E+01 -1.17735499E+00  7.44660777E+00
  56   56   56     Br   35  --   2.56775916E+02  3.40454604E+01  2.64122082E-01  7.43761392E+00
  57   57   57     Br   35  --   2.52896979E+02  3.50703073E+01  1.21744078E+00  7.45009101E+00
  58   58   58     Br   35  --   2.64898224E+02  3.51231971E+01 -1.53901285E+00  7.42771590E+00
------------------------------------------------------------------------------------------------
  Sum                            1.16991429E+04  1.11047881E+03 -3.02513570E-12  4.11999999E+02
```

critic2 took 19.9 s, reading the grids included, with 16 threads (AMD EPYC).

Then they were found with those settings in the hybrid HSE06.

```
       N       E                     dE             d eps       ncg     rms          rms(c)
DAV:   1    -0.304127918536E+03   -0.30413E+03   -0.65263E+00  1520   0.190E+01    0.114E+01
DAV:   2    -0.303897199826E+03    0.23072E+00   -0.77828E-01  1776   0.562E+00    0.136E+01
DAV:   3    -0.303922628472E+03   -0.25429E-01   -0.27027E-01  1824   0.302E+00    0.111E+01
DAV:   4    -0.303922815424E+03   -0.18695E-03   -0.36695E-02  1464   0.980E-01    0.841E+00
DAV:   5    -0.303913886088E+03    0.89293E-02   -0.59190E-03   896   0.758E-01    0.631E+00
DAV:   6    -0.303915386181E+03   -0.15001E-02   -0.19486E-02  1096   0.355E-01    0.472E+00
DAV:   7    -0.303914718149E+03    0.66803E-03   -0.13801E-03   672   0.416E-01    0.353E+00
DAV:   8    -0.303914643058E+03    0.75091E-04   -0.13533E-03   560   0.218E-01    0.264E+00
DAV:   9    -0.303914621319E+03    0.21738E-04   -0.72346E-04   528   0.267E-01    0.198E+00
DAV:  10    -0.303914618173E+03    0.31460E-05   -0.71419E-04   528   0.173E-01    0.148E+00
DAV:  11    -0.303914644048E+03   -0.25875E-04   -0.51220E-04   528   0.241E-01    0.110E+00
DAV:  12    -0.303914673895E+03   -0.29847E-04   -0.44105E-04   528   0.150E-01    0.823E-01
DAV:  13    -0.303914703689E+03   -0.29793E-04   -0.35651E-04   528   0.194E-01    0.612E-01
DAV:  14    -0.303914728386E+03   -0.24697E-04   -0.28356E-04   528   0.126E-01
   1 F= -.30391473E+03 E0= -.30391473E+03  d E =-.179222E-47
```

```
* Integrated atomic properties
# Integrable properties 1 to 4
# Id   cp   ncp   Name  Z   mult     Volume            Pop             Lap          electrons
  1    1    1      Na   11  --   6.57390857E+01  1.02943930E+01  1.29866347E+00  6.11371303E+00
  2    2    2      Na   11  --   6.50334840E+01  1.02255214E+01  3.27032039E-01  6.11638587E+00
  3    3    3      Al   13  --   3.26122503E+01  1.06279832E+01  2.49037052E-01  6.35324184E-01
  4    4    4      Al   13  --   3.35130597E+01  1.09790298E+01  1.15700699E-01  6.32393641E-01
  5    5    5      Al   13  --   3.33337714E+01  1.03590524E+01 -7.56702051E-01  6.32901412E-01
  6    6    6      Al   13  --   3.33811023E+01  1.04718112E+01 -6.75329656E-01  6.36796454E-01
  7    7    7      Al   13  --   3.34917409E+01  1.04232453E+01 -8.35208317E-02  6.32470372E-01
  8    8    8      Al   13  --   3.34454490E+01  1.05584749E+01 -2.40520326E-01  6.33482664E-01
  9    9    9      Cl   17  --   2.31417494E+02  1.73996298E+01  1.01972569E+00  7.79483792E+00
  10   10   10     Cl   17  --   2.40038527E+02  1.74234457E+01 -5.94150926E-01  7.78558641E+00
  11   11   11     Cl   17  --   2.22080452E+02  1.70350938E+01  1.19634888E+00  7.53695127E+00
  12   12   12     Cl   17  --   2.43414173E+02  1.72792171E+01 -1.72949314E+00  7.51976983E+00
  13   13   13     Cl   17  --   2.34808383E+02  1.72321122E+01  1.41231033E+00  7.80256062E+00
  14   14   14     Cl   17  --   2.39422760E+02  1.73603996E+01 -1.60800529E-01  7.81953167E+00
  15   15   15     Cl   17  --   2.67727512E+02  1.70866051E+01 -1.68932607E+00  7.57317962E+00
  16   16   16     Cl   17  --   2.68194153E+02  1.80154078E+01  3.85994424E-01  7.80844533E+00
  17   17   17     Cl   17  --   2.34975441E+02  1.72752563E+01  5.36054492E+00  7.50496205E+00
  18   18   18     Cl   17  --   2.33654992E+02  1.73537694E+01 -1.12439132E-02  7.80676355E+00
  19   19   19     Cl   17  --   2.28764442E+02  1.76087616E+01 -1.41755620E+00  7.50882501E+00
  20   20   20     Cl   17  --   2.40396982E+02  1.74927026E+01  8.14462003E-01  7.52557895E+00
  21   21   21     Cl   17  --   3.12596917E+02  1.76197017E+01  7.43939863E-01  7.78418732E+00
  22   22   22     Cl   17  --   2.26594107E+02  1.72066259E+01 -1.20641622E-01  7.51958768E+00
  23   23   23     Cl   17  --   2.59012496E+02  1.72969475E+01  3.31493781E-02  7.49619745E+00
  24   24   24     Cl   17  --   2.34700242E+02  1.70499937E+01 -5.41901224E-01  7.52350416E+00
  25   25   25     Cl   17  --   2.36399049E+02  1.78647869E+01  2.95952654E+00  7.77165479E+00
  26   26   26     Cl   17  --   2.54229408E+02  2.05344218E+01 -7.26238560E+00  7.80642818E+00
  27   27   27     Cl   17  --   2.20065771E+02  1.82437368E+01  1.05718415E+00  7.81235220E+00
  28   28   28     Cl   17  --   2.33342691E+02  1.74547111E+01  1.09655938E+00  7.79214859E+00
  29   29   29     Cl   17  --   2.35457330E+02  1.71209070E+01  5.06986563E-02  7.52382772E+00
  30   30   30     Cl   17  --   2.39763359E+02  1.76635121E+01 -8.91365096E-01  7.78478684E+00
  31   31   31     Cl   17  --   2.47827127E+02  1.72286185E+01  3.27044326E-01  7.52592362E+00
  32   32   32     Cl   17  --   2.32323846E+02  1.74788122E+01  2.33290473E-01  7.80063918E+00
  33   33   33     Cl   17  --   2.17725601E+02  1.80474812E+01 -1.67214625E+00  7.82266108E+00
  34   34   34     Cl   17  --   2.64600569E+02  1.77157570E+01 -1.49548004E+00  7.57183786E+00
  35   35   35     Cl   17  --   2.45204410E+02  1.82801289E+01  1.27742918E+00  7.80452601E+00
  36   36   36     Cl   17  --   2.65307834E+02  1.78102414E+01  2.01487494E+00  7.51195859E+00
  37   37   37     Cl   17  --   2.43019794E+02  1.75654740E+01 -4.74205634E-01  7.80357473E+00
  38   38   38     Cl   17  --   2.70312005E+02  1.78708015E+01  1.70891251E-02  7.78886534E+00
  39   39   39     Cl   17  --   2.27838344E+02  1.76302380E+01  3.17813811E-01  7.52289126E+00
  40   40   40     Cl   17  --   2.30770123E+02  1.72569097E+01 -6.57959675E-01  7.52445052E+00
  41   41   41     Cl   17  --   2.32540020E+02  1.69658876E+01 -3.10962957E-01  7.53047642E+00
  42   42   42     Cl   17  --   2.39416664E+02  1.72891026E+01  1.48059180E+00  7.77612238E+00
  43   43   43     Cl   17  --   2.69248021E+02  1.82049491E+01  3.44885165E-01  7.80089880E+00
  44   44   44     Cl   17  --   2.26831368E+02  1.77144627E+01  1.96156586E-01  7.81293080E+00
  45   45   45     Ti   22  --   6.80506406E+01  1.94521427E+01 -9.38326557E-01  9.97276895E+00
  46   46   46     Ti   22  --   6.75982630E+01  1.98038660E+01 -1.39346297E+00  9.97356414E+00
  47   47   47     Ti   22  --   6.71087987E+01  1.94843185E+01  2.28251432E-01  9.97176428E+00
  48   48   48     Ti   22  --   6.90412441E+01  1.90413345E+01  1.12002505E-01  1.00169499E+01
  49   49   49     Ti   22  --   6.76929719E+01  1.89948808E+01  2.04024881E-01  9.97379720E+00
  50   50   50     Ti   22  --   6.85441747E+01  1.97590165E+01  2.08413182E-01  1.00192270E+01
  51   51   51     Br   35  --   3.20920061E+02  3.38531561E+01 -6.33652695E-01  7.44939866E+00
  52   52   52     Br   35  --   2.85346771E+02  3.38589622E+01 -4.17487263E-01  7.45324636E+00
  53   53   53     Br   35  --   2.65293467E+02  3.46647528E+01  1.40214100E+00  7.45892695E+00
  54   54   54     Br   35  --   2.77818809E+02  3.51262352E+01 -1.23357124E+00  7.45719108E+00
  55   55   55     Br   35  --   2.86237685E+02  3.45413467E+01 -1.12931261E+00  7.46048811E+00
  56   56   56     Br   35  --   2.57032967E+02  3.40608050E+01  3.80604131E-01  7.45277026E+00
  57   57   57     Br   35  --   2.52968703E+02  3.50845878E+01  1.23157153E+00  7.46479287E+00
  58   58   58     Br   35  --   2.64915945E+02  3.51372882E+01 -1.56555647E+00  7.44222228E+00
------------------------------------------------------------------------------------------------
  Sum                            1.16991429E+04  1.11047881E+03 -7.70494779E-14  4.11999999E+02
```

The error bar is the root of the sum of the squares of the two changes in each element's mean. It covers the settings and the choice between these two functionals, and not the choice of how to divide space.

| Element | First run (e) | Lighter settings (e) | HSE06 (e) | ± |
| --- | --- | --- | --- | --- |
| Na | +0.887 | +0.887 | +0.885 | 0.002 |
| Ti | +1.954 | +1.951 | +2.012 | 0.061 |
| Al | +2.390 | +2.386 | +2.366 | 0.020 |
| Br | -0.440 | -0.440 | -0.455 | 0.015 |
| Cl | -0.676 | -0.674 | -0.678 | 0.004 |

Hirshfeld's rule divides space otherwise. It shares the density at each point among the atoms in proportion to their free, neutral densities, and usually gives smaller charges. Here it was applied to the smooth valence density of the first run.

```
* Integrated atomic properties
# Integrable properties 1 to 4
# Id   cp   ncp   Name  Z   mult     Volume            Pop             Lap          electrons
  1    1    1      Na   11  --   1.79072191E+02  1.07665606E+01  1.62556757E+00  6.81398112E+00
  2    2    2      Na   11  --   1.77034999E+02  1.09020477E+01  1.60210392E+00  6.81573410E+00
  3    3    3      Al   13  --   1.86063142E+02  1.25532248E+01  3.22277396E+00  2.71852583E+00
  4    4    4      Al   13  --   1.77702592E+02  1.27257062E+01  3.22189996E+00  2.68255169E+00
  5    5    5      Al   13  --   1.82620893E+02  1.27608558E+01  3.21973342E+00  2.70204948E+00
  6    6    6      Al   13  --   2.20470559E+02  1.32513163E+01  3.21831847E+00  2.70860874E+00
  7    7    7      Al   13  --   1.81762558E+02  1.25115431E+01  3.21573963E+00  2.68384793E+00
  8    8    8      Al   13  --   1.87349468E+02  1.26555294E+01  3.22323625E+00  2.70169236E+00
  9    9    9      Cl   17  --   1.76727825E+02  1.68925949E+01 -1.12189789E+00  7.11986160E+00
  10   10   10     Cl   17  --   1.87970275E+02  1.68635963E+01 -9.87874511E-01  7.14864400E+00
  11   11   11     Cl   17  --   1.83412416E+02  1.69378862E+01 -7.64296280E-01  7.10777824E+00
  12   12   12     Cl   17  --   2.01110399E+02  1.69817699E+01 -7.11970855E-01  7.10581934E+00
  13   13   13     Cl   17  --   1.76566539E+02  1.71461809E+01 -1.11570429E+00  7.13562222E+00
  14   14   14     Cl   17  --   1.79165017E+02  1.67376277E+01 -1.36960698E+00  7.01438734E+00
  15   15   15     Cl   17  --   2.03092549E+02  1.70680303E+01 -8.83607448E-01  7.09464274E+00
  16   16   16     Cl   17  --   1.99330239E+02  1.73468444E+01 -1.11541001E+00  7.14445153E+00
  17   17   17     Cl   17  --   1.94024600E+02  1.72627971E+01 -7.08413556E-01  7.09223620E+00
  18   18   18     Cl   17  --   1.79371041E+02  1.71666571E+01 -1.10962208E+00  7.13593144E+00
  19   19   19     Cl   17  --   1.90205454E+02  1.69272867E+01 -7.09923126E-01  7.09453416E+00
  20   20   20     Cl   17  --   1.94486254E+02  1.71312452E+01 -7.30701259E-01  7.10639895E+00
  21   21   21     Cl   17  --   2.32886452E+02  1.72465067E+01 -9.43150555E-01  7.16660245E+00
  22   22   22     Cl   17  --   1.87988780E+02  1.69539646E+01 -7.22252300E-01  7.10288538E+00
  23   23   23     Cl   17  --   2.06589868E+02  1.78289556E+01 -7.17623931E-01  7.08159634E+00
  24   24   24     Cl   17  --   1.94165340E+02  1.73730170E+01 -7.11931752E-01  7.11056963E+00
  25   25   25     Cl   17  --   1.89462554E+02  1.70559818E+01 -9.36490190E-01  7.14475783E+00
  26   26   26     Cl   17  --   1.93496443E+02  1.70831384E+01 -1.10856600E+00  7.13701247E+00
  27   27   27     Cl   17  --   1.68617481E+02  1.67809150E+01 -1.36260882E+00  7.01162822E+00
  28   28   28     Cl   17  --   1.77594405E+02  1.78069259E+01 -1.11236299E+00  7.11687953E+00
  29   29   29     Cl   17  --   1.96925810E+02  1.69287889E+01 -6.96499793E-01  7.11586618E+00
  30   30   30     Cl   17  --   1.89185505E+02  1.71527871E+01 -9.76600731E-01  7.15295226E+00
  31   31   31     Cl   17  --   2.05733821E+02  1.69263706E+01 -6.93061821E-01  7.11339340E+00
  32   32   32     Cl   17  --   1.77176862E+02  1.70172049E+01 -1.10481737E+00  7.13825697E+00
  33   33   33     Cl   17  --   1.65788325E+02  1.69280978E+01 -1.38153525E+00  7.01362622E+00
  34   34   34     Cl   17  --   2.00588763E+02  1.71554194E+01 -8.95163898E-01  7.09462150E+00
  35   35   35     Cl   17  --   1.85645985E+02  1.69811087E+01 -1.10544669E+00  7.13968410E+00
  36   36   36     Cl   17  --   2.13883559E+02  1.68518191E+01 -7.17416904E-01  7.09716561E+00
  37   37   37     Cl   17  --   1.87154230E+02  1.68324694E+01 -1.08933768E+00  7.14191718E+00
  38   38   38     Cl   17  --   2.09997284E+02  1.72140045E+01 -9.69369978E-01  7.16394476E+00
  39   39   39     Cl   17  --   1.88121016E+02  1.69393293E+01 -7.07517637E-01  7.10789858E+00
  40   40   40     Cl   17  --   1.90348283E+02  1.72611437E+01 -7.14256335E-01  7.10477596E+00
  41   41   41     Cl   17  --   1.91753361E+02  1.71442293E+01 -7.36092930E-01  7.11144946E+00
  42   42   42     Cl   17  --   1.91031585E+02  1.76116991E+01 -9.44330745E-01  7.15049529E+00
  43   43   43     Cl   17  --   2.08207927E+02  1.73919039E+01 -1.07979177E+00  7.13781721E+00
  44   44   44     Cl   17  --   1.72706555E+02  1.69177673E+01 -1.34974416E+00  7.01713988E+00
  45   45   45     Ti   22  --   2.42836292E+02  2.14113240E+01  2.78379088E+00  1.16016819E+01
  46   46   46     Ti   22  --   2.19585906E+02  2.12893607E+01  2.77361358E+00  1.16017195E+01
  47   47   47     Ti   22  --   2.57287042E+02  2.12248160E+01  2.74135514E+00  1.15866081E+01
  48   48   48     Ti   22  --   2.24997551E+02  2.10939973E+01  2.69255580E+00  1.16181011E+01
  49   49   49     Ti   22  --   2.21897897E+02  2.48049759E+01  2.70877882E+00  1.16043322E+01
  50   50   50     Ti   22  --   2.50590777E+02  2.10930162E+01  2.65865246E+00  1.16059803E+01
  51   51   51     Br   35  --   2.78068348E+02  3.42129125E+01 -5.47061764E-01  7.08345111E+00
  52   52   52     Br   35  --   2.42359262E+02  3.37954803E+01 -6.23190856E-01  7.06060159E+00
  53   53   53     Br   35  --   2.27340624E+02  3.38426509E+01 -6.03363395E-01  7.07580593E+00
  54   54   54     Br   35  --   2.37538513E+02  3.42627316E+01 -5.96873012E-01  7.07593630E+00
  55   55   55     Br   35  --   2.43976209E+02  3.36108655E+01 -6.11111629E-01  7.07402828E+00
  56   56   56     Br   35  --   2.23646227E+02  3.38652151E+01 -5.71499351E-01  7.07559724E+00
  57   57   57     Br   35  --   2.18019783E+02  3.42214383E+01 -6.50281051E-01  7.06823771E+00
  58   58   58     Br   35  --   2.28409217E+02  3.44354136E+01 -5.99740286E-01  7.06768249E+00
------------------------------------------------------------------------------------------------
  Sum                            1.16991429E+04  1.11713705E+03 -5.92894400E-10  4.11999999E+02
```

critic2 took 58.5 s, reading the grids included, with 16 threads (AMD EPYC).

| Element | Valence | Mean N | Hirshfeld charge (e) | Bader charge (e) |
| --- | --- | --- | --- | --- |
| Na | 7 | 6.815 | +0.185 | +0.887 |
| Ti | 12 | 11.603 | +0.397 | +1.954 |
| Al | 3 | 2.700 | +0.300 | +2.390 |
| Br | 7 | 7.073 | -0.073 | -0.440 |
| Cl | 7 | 7.110 | -0.110 | -0.676 |

The nominal charges are oxidation states that were assumed with the composition, and not calculated, so they need not be this structure's. Against them the mean Bader charges are Na +0.89 for +1 (89%), Ti +1.95 for +4 (49%), Al +2.39 for +3 (80%), Br -0.44 for -1 (44%) and Cl -0.68 for -1 (68%).

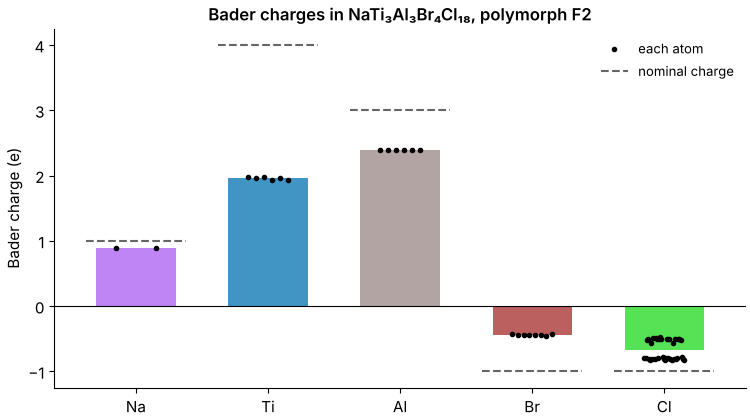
Ordering F2-411 (P1). The Bader charge of each atom (dots) and each element's mean (bars), with the assumed nominal charges (dashed).

Neighbours are pairs with no third atom in the sphere that they span, and within 1.2 times either atom's nearest distance, with each distance scaled by the two covalent radii. A contact with under a fifth of the density of the densest one between the same elements is left out, as is one whose line dips twice. Along each pair's straight line the density of all electrons was interpolated, and its least value found. That lies close to the bond critical point of an unbent bond. It is low where closed shells touch, and higher where electrons are shared. Its place divides the distance into two radii.

| Pair | Distance (Å) | In the cell | Least density (e/Å³) | First radius (Å) | Second radius (Å) |
| --- | --- | --- | --- | --- | --- |
| Ti3–Cl15 | 2.162 | 1 | 0.740 | 1.02 | 1.15 |
| Ti3–Cl9 | 2.165 | 1 | 0.734 | 1.02 | 1.15 |
| Ti2–Cl11 | 2.168 | 1 | 0.729 | 1.02 | 1.15 |
| Ti6–Cl28 | 2.170 | 1 | 0.727 | 1.02 | 1.15 |
| Ti2–Cl14 | 2.172 | 1 | 0.721 | 1.02 | 1.15 |
| Ti1–Cl4 | 2.173 | 1 | 0.721 | 1.02 | 1.15 |
| Ti5–Cl31 | 2.174 | 1 | 0.717 | 1.00 | 1.17 |
| Ti1–Cl12 | 2.175 | 1 | 0.716 | 1.00 | 1.17 |
| Ti4–Cl21 | 2.175 | 1 | 0.716 | 1.02 | 1.15 |
| Ti5–Cl32 | 2.175 | 1 | 0.716 | 1.00 | 1.17 |
| Ti4–Cl33 | 2.177 | 1 | 0.711 | 1.00 | 1.18 |
| Ti5–Cl23 | 2.177 | 1 | 0.712 | 1.00 | 1.18 |
| Ti1–Cl16 | 2.178 | 1 | 0.712 | 1.00 | 1.18 |
| Ti2–Cl3 | 2.182 | 1 | 0.704 | 1.00 | 1.18 |
| Ti6–Cl26 | 2.199 | 1 | 0.677 | 1.01 | 1.19 |
| Ti3–Cl7 | 2.203 | 1 | 0.669 | 1.01 | 1.19 |
| Ti6–Br8 | 2.308 | 1 | 0.634 | 1.06 | 1.25 |
| Ti4–Br4 | 2.315 | 1 | 0.624 | 1.06 | 1.25 |
| Ti5–Br6 | 2.316 | 1 | 0.622 | 1.07 | 1.25 |
| Ti2–Br3 | 2.317 | 1 | 0.620 | 1.07 | 1.25 |
| Ti4–Br7 | 2.318 | 1 | 0.619 | 1.07 | 1.25 |
| Ti1–Br1 | 2.319 | 1 | 0.620 | 1.07 | 1.25 |
| Ti3–Br2 | 2.319 | 1 | 0.620 | 1.07 | 1.25 |
| Ti6–Br5 | 2.321 | 1 | 0.617 | 1.07 | 1.25 |
| Al2–Cl17 | 2.074 | 1 | 0.561 | 0.79 | 1.29 |
| Al5–Cl34 | 2.076 | 1 | 0.559 | 0.79 | 1.29 |
| Al3–Cl2 | 2.084 | 1 | 0.548 | 0.79 | 1.29 |
| Al4–Cl13 | 2.085 | 1 | 0.547 | 0.79 | 1.29 |
| Al6–Cl22 | 2.085 | 1 | 0.547 | 0.79 | 1.29 |
| Al1–Cl30 | 2.090 | 1 | 0.541 | 0.79 | 1.30 |
| Al2–Cl20 | 2.106 | 1 | 0.520 | 0.80 | 1.31 |
| Al5–Cl1 | 2.108 | 1 | 0.517 | 0.80 | 1.31 |
| Al1–Cl10 | 2.122 | 1 | 0.502 | 0.81 | 1.32 |
| Al4–Cl35 | 2.123 | 1 | 0.502 | 0.81 | 1.32 |
| Al3–Cl5 | 2.124 | 1 | 0.497 | 0.81 | 1.32 |
| Al6–Cl24 | 2.124 | 1 | 0.499 | 0.81 | 1.32 |
| Al1–Cl18 | 2.127 | 1 | 0.498 | 0.81 | 1.32 |
| Al3–Cl27 | 2.131 | 1 | 0.490 | 0.81 | 1.32 |
| Al4–Cl29 | 2.133 | 1 | 0.492 | 0.81 | 1.32 |
| Al6–Cl8 | 2.134 | 1 | 0.488 | 0.81 | 1.32 |
| Al2–Cl25 | 2.236 | 1 | 0.384 | 0.83 | 1.41 |
| Al5–Cl6 | 2.239 | 1 | 0.384 | 0.83 | 1.41 |
| Al5–Cl36 | 2.240 | 1 | 0.382 | 0.83 | 1.41 |
| Al2–Cl19 | 2.241 | 1 | 0.380 | 0.83 | 1.41 |
| Al1–Cl25 | 2.293 | 1 | 0.330 | 0.85 | 1.44 |
| Al3–Cl19 | 2.296 | 1 | 0.331 | 0.85 | 1.45 |
| Al4–Cl6 | 2.300 | 1 | 0.326 | 0.85 | 1.45 |
| Al6–Cl36 | 2.305 | 1 | 0.324 | 0.85 | 1.45 |
| Na2–Cl5 | 2.717 | 1 | 0.095 | 1.11 | 1.60 |
| Na2–Cl27 | 2.724 | 1 | 0.095 | 1.12 | 1.61 |
| Na1–Cl24 | 2.757 | 1 | 0.086 | 1.13 | 1.63 |
| Na2–Cl29 | 2.757 | 1 | 0.092 | 1.13 | 1.63 |
| Na1–Cl8 | 2.795 | 1 | 0.081 | 1.15 | 1.65 |
| Na1–Cl20 | 2.803 | 1 | 0.076 | 1.15 | 1.65 |
| Na2–Cl35 | 2.816 | 1 | 0.081 | 1.15 | 1.66 |
| Na1–Cl10 | 2.822 | 1 | 0.079 | 1.16 | 1.66 |
| Na2–Cl1 | 2.850 | 1 | 0.068 | 1.17 | 1.68 |
| Na1–Cl18 | 2.859 | 1 | 0.073 | 1.14 | 1.72 |
| Na1–Cl7 | 2.863 | 1 | 0.066 | 1.17 | 1.69 |
| Na2–Cl26 | 2.993 | 1 | 0.049 | 1.23 | 1.77 |
| Na2–Al4 | 3.380 | 1 | 0.052 | 1.28 | 2.10 |
| Na1–Al1 | 3.457 | 1 | 0.047 | 1.28 | 2.18 |

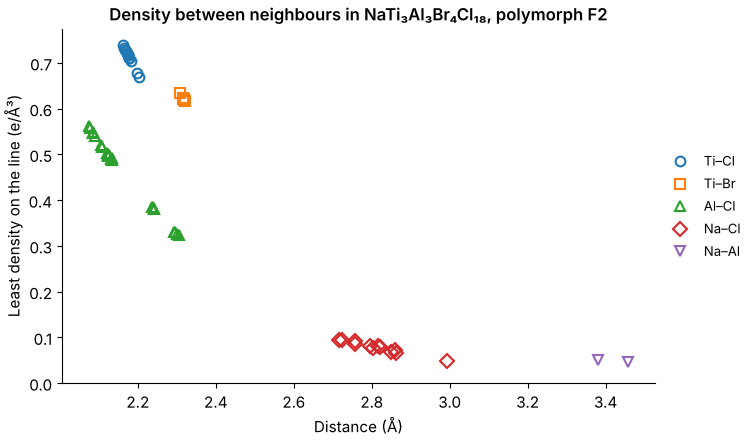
Ordering F2-411 (P1). The least electron density on the straight line between each pair of neighbours, against their distance.

This is the density in e/Å³ along the densest contact of each pair of elements, against the share of the way from the first atom to the second.

| Share | Ti–Cl, 2.16 Å | Ti–Br, 2.31 Å | Al–Cl, 2.07 Å | Na–Cl, 2.72 Å | Na–Al, 3.38 Å |
| --- | --- | --- | --- | --- | --- |
| 0.15 | 11.2 | 10.3 | 17.2 | 7.18 | 3.32 |
| 0.20 | 7.84 | 7.01 | 5.98 | 2.47 | 0.882 |
| 0.25 | 4.75 | 3.91 | 2.1 | 0.853 | 0.253 |
| 0.30 | 2.58 | 2.02 | 0.905 | 0.315 | 0.091 |
| 0.35 | 1.43 | 1.1 | 0.593 | 0.14 | 0.0543 |
| 0.40 | 0.914 | 0.733 | 0.572 | 0.0959 | 0.0533 |
| 0.45 | 0.748 | 0.634 | 0.659 | 0.109 | 0.0636 |
| 0.50 | 0.772 | 0.674 | 0.805 | 0.16 | 0.0796 |
| 0.55 | 0.916 | 0.802 | 1 | 0.254 | 0.0998 |
| 0.60 | 1.15 | 1 | 1.26 | 0.414 | 0.123 |
| 0.65 | 1.47 | 1.27 | 1.56 | 0.675 | 0.149 |
| 0.70 | 1.82 | 1.7 | 1.88 | 1.06 | 0.177 |
| 0.75 | 2.16 | 2.8 | 2.21 | 1.57 | 0.226 |
| 0.80 | 3.16 | 7.61 | 3.58 | 2.07 | 0.488 |
| 0.85 | 10.6 | 29.7 | 12.9 | 3.73 | 2.26 |

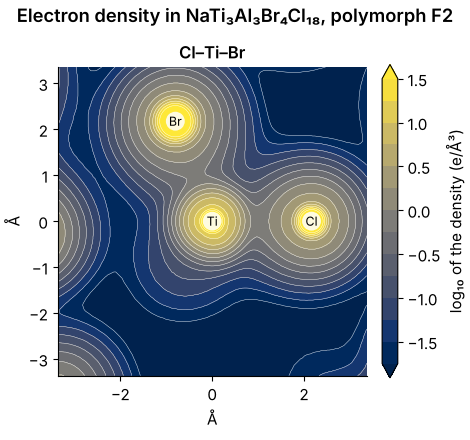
Ordering F2-411 (P1). The density of all electrons in a plane through Cl–Ti–Br, with contours a quarter of a decade apart. Atoms within 0.35 Å of a plane are labelled.

The electron localisation function, ELF, is near 1 where electrons pair, 0.5 in a uniform gas, and near 0 between closed shells. It was found from the smooth valence orbitals on a grid of 40×100×108 points, so it is only qualitative near a nucleus, and means nothing inside the cores. These are its values along the same lines.

| Share | Ti–Cl | Ti–Br | Al–Cl | Na–Cl | Na–Al |
| --- | --- | --- | --- | --- | --- |
| 0.25 | 0.78 | 0.76 | 0.43 | 0.34 | 0.16 |
| 0.30 | 0.65 | 0.59 | 0.64 | 0.17 | 0.02 |
| 0.35 | 0.43 | 0.36 | 0.76 | 0.03 | 0.01 |
| 0.40 | 0.26 | 0.26 | 0.82 | 0.02 | 0.03 |
| 0.45 | 0.29 | 0.35 | 0.85 | 0.10 | 0.05 |
| 0.50 | 0.48 | 0.56 | 0.86 | 0.47 | 0.07 |
| 0.55 | 0.70 | 0.74 | 0.87 | 0.77 | 0.10 |
| 0.60 | 0.81 | 0.82 | 0.86 | 0.85 | 0.13 |
| 0.65 | 0.84 | 0.84 | 0.84 | 0.89 | 0.16 |
| 0.70 | 0.82 | 0.82 | 0.80 | 0.90 | 0.17 |
| 0.75 | 0.76 | 0.77 | 0.71 | 0.89 | 0.14 |

| Pair | Mean ELF where the density is least |
| --- | --- |
| Ti–Cl | 0.33 |
| Ti–Br | 0.39 |
| Al–Cl | 0.80 |
| Na–Cl | 0.02 |
| Na–Al | 0.02 |

Only the outer shell of Al counts in this ELF, which raises it beside that element even where a bond is ionic. A high value there doesn't show covalent bonding.

Its maxima above 0.6 that lie over 0.45 Å from every nucleus mark bonding pairs, lone pairs, or the closed outer shell of an anion or a cation. One this close to a heavy atom can lie inside its core. In a void with almost no density the function is unreliable. Those over 0.5 Å beyond the nearest atom's covalent radius aren't listed. This is the highest beside each site.

| Nearest site | ELF | Fractional position | Distance (Å) | Next nearest | Its distance (Å) |
| --- | --- | --- | --- | --- | --- |
| Cl19 | 0.92 | 0.775 0.500 0.426 | 0.80 | Al2 | 2.68 |
| Cl36 | 0.92 | 0.750 0.020 0.926 | 0.81 | Al5 | 2.63 |
| Cl6 | 0.92 | 0.325 0.090 0.926 | 0.78 | Al5 | 2.58 |
| Cl25 | 0.92 | 0.350 0.590 0.407 | 0.79 | Al2 | 2.63 |
| Cl18 | 0.91 | 0.100 0.540 0.639 | 0.78 | Al1 | 2.58 |
| Cl24 | 0.91 | 0.450 0.130 0.722 | 0.81 | Al6 | 2.54 |
| Cl27 | 0.91 | 0.900 0.730 0.324 | 0.76 | Al3 | 2.49 |
| Cl5 | 0.91 | 0.475 0.610 0.231 | 0.82 | Al3 | 2.59 |
| Cl8 | 0.91 | 0.850 0.250 0.824 | 0.75 | Al6 | 2.54 |
| Cl35 | 0.91 | 0.075 0.990 0.204 | 0.78 | Al4 | 2.57 |
| Cl20 | 0.91 | 0.025 0.310 0.556 | 0.81 | Al2 | 2.54 |
| Cl29 | 0.90 | 0.700 0.930 0.102 | 0.77 | Al4 | 2.56 |
| Cl1 | 0.90 | 0.975 0.840 0.065 | 0.80 | Al5 | 2.50 |
| Cl10 | 0.90 | 0.725 0.390 0.620 | 0.76 | Al1 | 2.55 |
| Cl34 | 0.90 | 0.325 0.970 0.806 | 0.77 | Al5 | 2.53 |
| Cl13 | 0.90 | 0.575 0.150 0.065 | 0.78 | Al4 | 2.49 |
| Cl17 | 0.90 | 0.350 0.460 0.306 | 0.78 | Al2 | 2.46 |
| Cl2 | 0.90 | 0.025 0.540 0.185 | 0.78 | Al3 | 2.53 |
| Cl30 | 0.90 | 0.725 0.620 0.574 | 0.78 | Al1 | 2.51 |
| Cl22 | 0.90 | 0.975 0.060 0.685 | 0.75 | Al6 | 2.47 |
| Br2 | 0.90 | 0.850 0.450 0.787 | 0.85 | Ti3 | 2.85 |
| Br8 | 0.90 | 0.600 0.810 0.546 | 0.82 | Ti6 | 2.73 |
| Br5 | 0.90 | 0.975 0.790 0.481 | 0.81 | Ti6 | 2.81 |
| Br7 | 0.90 | 0.025 0.990 0.574 | 0.85 | Ti4 | 2.89 |
| Br6 | 0.90 | 0.600 0.020 0.657 | 0.82 | Ti5 | 2.75 |
| Br1 | 0.90 | 0.900 0.150 0.222 | 0.83 | Ti1 | 2.76 |
| Br3 | 0.90 | 0.725 0.740 0.056 | 0.83 | Ti2 | 2.84 |
| Br4 | 0.90 | 0.450 0.740 0.722 | 0.82 | Ti4 | 2.80 |
| Cl26 | 0.90 | 0.625 0.860 0.306 | 0.75 | Ti6 | 2.65 |
| Cl7 | 0.90 | 0.325 0.260 0.907 | 0.80 | Ti3 | 2.68 |
| Cl15 | 0.90 | 0.625 0.400 0.019 | 0.78 | Ti3 | 2.66 |
| Cl12 | 0.90 | 0.950 0.450 0.056 | 0.78 | Ti1 | 2.65 |
| Cl3 | 0.90 | 0.750 0.640 0.870 | 0.78 | Ti2 | 2.71 |
| Cl11 | 0.90 | 0.450 0.500 0.157 | 0.79 | Ti2 | 2.70 |
| Cl28 | 0.90 | 0.125 0.020 0.324 | 0.76 | Ti6 | 2.62 |
| Cl23 | 0.90 | 0.675 0.070 0.389 | 0.78 | Ti5 | 2.75 |
| Cl4 | 0.90 | 0.400 0.220 0.269 | 0.78 | Ti1 | 2.63 |
| Cl21 | 0.90 | 0.975 0.680 0.667 | 0.79 | Ti4 | 2.63 |
| Cl16 | 0.90 | 0.900 0.380 0.296 | 0.79 | Ti1 | 2.67 |
| Cl9 | 0.90 | 0.150 0.520 0.898 | 0.79 | Ti3 | 2.66 |
| Cl14 | 0.90 | 0.100 0.640 0.991 | 0.79 | Ti2 | 2.72 |
| Cl31 | 0.90 | 0.725 0.280 0.472 | 0.78 | Ti5 | 2.67 |
| Cl32 | 0.90 | 0.100 0.180 0.481 | 0.76 | Ti5 | 2.72 |
| Cl33 | 0.90 | 0.875 0.890 0.796 | 0.77 | Ti4 | 2.61 |
| Ti6 | 0.87 | 0.300 0.880 0.435 | 0.51 | Cl28 | 2.06 |
| Ti1 | 0.86 | 0.100 0.300 0.176 | 0.49 | Cl4 | 2.04 |
| Ti5 | 0.86 | 0.475 0.150 0.519 | 0.54 | Cl31 | 2.02 |
| Ti2 | 0.86 | 0.475 0.630 0.028 | 0.49 | Cl11 | 1.99 |
| Ti4 | 0.86 | 0.075 0.800 0.685 | 0.52 | Cl21 | 1.98 |
| Ti3 | 0.86 | 0.425 0.430 0.852 | 0.51 | Cl9 | 1.96 |

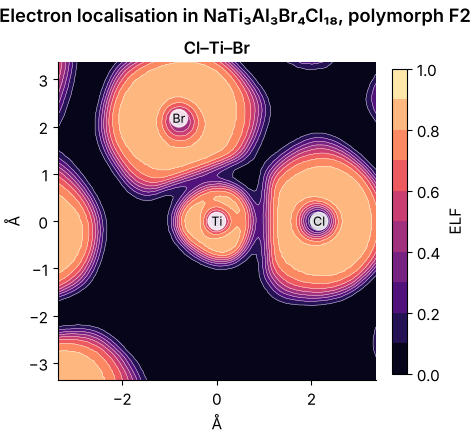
Ordering F2-411 (P1). The electron localisation function of the valence electrons in a plane through Cl–Ti–Br. Atoms within 0.35 Å of a plane are labelled, and values inside their cores mean nothing. Any specks or ragged edges where the density is low are numerical noise.

VASP averages an electron's electrostatic energy in the smooth density over a small sphere round each nucleus. Between atoms of one element, a lower energy tends to bind the core electrons more tightly. It isn't a core level, which also feels exchange and correlation, and the true shape of the atom's own shells inside its sphere. So calculated core levels can split by more or less. These are VASP's values in eV, with the atoms in order of atomic number.

```
 average (electrostatic) potential at core
       1 -52.7069       2 -52.6310       3 -82.7664       4 -83.1574       5 -82.7683
       6 -82.6894       7 -83.1636       8 -82.7543       9-152.7394      10-152.1578
      11-152.8068      12-152.6716      13-152.6017      14-153.8489      15-153.1772
      16-152.6503      17-153.0115      18-152.5855      19-152.7339      20-152.6932
      21-152.1647      22-152.7522      23-153.0123      24-152.6730      25-152.3085
      26-152.6212      27-153.8517      28-152.7556      29-152.7959      30-152.1305
      31-152.6928      32-152.5454      33-153.8509      34-153.0242      35-152.6526
      36-152.8651      37-152.5693      38-152.2991      39-152.6827      40-152.6770
      41-152.7835      42-152.3319      43-152.4762      44-153.8262      45-109.5574
      46-109.6246      47-109.9504      48-109.5750      49-109.5464      50-109.7410
      51 -69.0812      52 -69.4564      53 -69.1887      54 -69.2019      55 -69.3183
      56 -69.0920      57 -69.2204      58 -69.2933
```

| Site | Energy at the core (eV) | Below the element's mean (eV) | Madelung potential of the Bader charges (V) | Of the nominal charges (V) |
| --- | --- | --- | --- | --- |
| Na1 | -52.707 | +0.04 | -6.67 | -8.37 |
| Na2 | -52.631 | -0.04 | -6.84 | -8.54 |
| Ti1 | -109.557 | -0.11 | -15.57 | -30.13 |
| Ti2 | -109.625 | -0.04 | -15.11 | -29.53 |
| Ti3 | -109.950 | +0.28 | -14.52 | -28.72 |
| Ti4 | -109.575 | -0.09 | -14.72 | -29.84 |
| Ti5 | -109.546 | -0.12 | -15.18 | -29.88 |
| Ti6 | -109.741 | +0.08 | -14.08 | -28.52 |
| Al1 | -82.766 | -0.12 | -17.81 | -22.93 |
| Al2 | -83.157 | +0.27 | -17.58 | -22.45 |
| Al3 | -82.768 | -0.11 | -18.58 | -23.70 |
| Al4 | -82.689 | -0.19 | -18.08 | -23.23 |
| Al5 | -83.164 | +0.28 | -17.72 | -22.92 |
| Al6 | -82.754 | -0.13 | -18.61 | -23.92 |
| Br1 | -69.081 | -0.15 | +3.37 | +8.77 |
| Br2 | -69.456 | +0.22 | +4.46 | +10.03 |
| Br3 | -69.189 | -0.04 | +4.42 | +9.96 |
| Br4 | -69.202 | -0.03 | +4.08 | +9.78 |
| Br5 | -69.318 | +0.09 | +4.36 | +10.25 |
| Br6 | -69.092 | -0.14 | +4.03 | +9.68 |
| Br7 | -69.220 | -0.01 | +4.61 | +10.64 |
| Br8 | -69.293 | +0.06 | +4.38 | +10.46 |
| Cl1 | -152.739 | -0.04 | +9.57 | +11.05 |
| Cl2 | -152.158 | -0.62 | +8.43 | +10.57 |
| Cl3 | -152.807 | +0.03 | +5.19 | +11.26 |
| Cl4 | -152.672 | -0.11 | +4.52 | +10.63 |
| Cl5 | -152.602 | -0.18 | +9.31 | +11.06 |
| Cl6 | -153.849 | +1.07 | +12.22 | +14.50 |
| Cl7 | -153.177 | +0.40 | +6.57 | +12.55 |
| Cl8 | -152.650 | -0.13 | +9.29 | +10.88 |
| Cl9 | -153.012 | +0.23 | +5.12 | +11.42 |
| Cl10 | -152.585 | -0.19 | +10.12 | +11.73 |
| Cl11 | -152.734 | -0.04 | +4.83 | +11.45 |
| Cl12 | -152.693 | -0.09 | +5.08 | +11.70 |
| Cl13 | -152.165 | -0.61 | +8.11 | +9.81 |
| Cl14 | -152.752 | -0.03 | +5.08 | +11.32 |
| Cl15 | -153.012 | +0.23 | +5.19 | +12.08 |
| Cl16 | -152.673 | -0.11 | +4.76 | +10.72 |
| Cl17 | -152.309 | -0.47 | +8.45 | +10.48 |
| Cl18 | -152.621 | -0.16 | +9.46 | +10.94 |
| Cl19 | -153.852 | +1.07 | +11.99 | +14.31 |
| Cl20 | -152.756 | -0.02 | +9.71 | +11.49 |
| Cl21 | -152.796 | +0.02 | +4.34 | +9.48 |
| Cl22 | -152.131 | -0.65 | +8.26 | +9.92 |
| Cl23 | -152.693 | -0.09 | +4.81 | +10.53 |
| Cl24 | -152.545 | -0.23 | +9.13 | +10.64 |
| Cl25 | -153.851 | +1.07 | +12.50 | +14.94 |
| Cl26 | -153.024 | +0.25 | +6.38 | +12.39 |
| Cl27 | -152.653 | -0.13 | +9.00 | +10.54 |
| Cl28 | -152.865 | +0.09 | +5.18 | +11.48 |
| Cl29 | -152.569 | -0.21 | +9.58 | +10.98 |
| Cl30 | -152.299 | -0.48 | +8.43 | +9.91 |
| Cl31 | -152.683 | -0.10 | +5.31 | +11.22 |
| Cl32 | -152.677 | -0.10 | +5.11 | +11.24 |
| Cl33 | -152.784 | +0.01 | +5.06 | +10.66 |
| Cl34 | -152.332 | -0.45 | +8.46 | +9.92 |
| Cl35 | -152.476 | -0.30 | +9.21 | +10.89 |
| Cl36 | -153.826 | +1.05 | +11.73 | +13.73 |

The Madelung potentials are Ewald sums over point charges at the other nuclei. A higher one binds electrons more tightly, but it leaves out the atom's own charge and the shapes of its neighbours, so it need not follow small shifts. Their energy, E = ½ Σ qV, is -5.68 eV per atom with the Bader charges and -14.04 with the nominal ones.

### Ordering F2-799 (P1)

The cell has 58 atoms, and these vectors in Å, which fix the axes x, y and z and all fractional coordinates: a₁ = (6.5263, 0.0000, 0.0000); a₂ = (1.5651, 16.4255, 0.0000); a₃ = (1.0042, 7.4886, 16.2565). The density is that of r²SCAN+rVV10 in VASP at 600 eV, on a 3×1×1 mesh of k-points, and is tabulated on a grid of 120×288×300 points.

```
       N       E                     dE             d eps       ncg     rms          rms(c)
DAV:   1    -0.549933114355E+03   -0.54993E+03   -0.10466E+01  1744   0.178E+01    0.779E+00
DAV:   2    -0.549577342934E+03    0.35577E+00   -0.21273E+00  1888   0.160E+01    0.601E+00
DAV:   3    -0.549173296624E+03    0.40405E+00   -0.40302E-01  1768   0.101E+01    0.348E+00
DAV:   4    -0.549168699520E+03    0.45971E-02   -0.14621E-01  1920   0.287E+00    0.696E-01
DAV:   5    -0.549168461300E+03    0.23822E-03   -0.49874E-02  1872   0.151E+00    0.511E-01
DAV:   6    -0.549165616381E+03    0.28449E-02   -0.49036E-03  1832   0.670E-01    0.333E-01
DAV:   7    -0.549165239503E+03    0.37688E-03   -0.21160E-03  1872   0.146E-01    0.154E-01
DAV:   8    -0.549165165177E+03    0.74326E-04   -0.40003E-04  1744   0.118E-01    0.630E-02
DAV:   9    -0.549165137846E+03    0.27331E-04   -0.27770E-05   912   0.643E-02    0.275E-02
DAV:  10    -0.549165125625E+03    0.12222E-04   -0.29101E-05   784   0.478E-02
   1 F= -.54916513E+03 E0= -.54916513E+03  d E =-.106462E-17
```

This is critic2's table, with the atoms in order of atomic number. Volumes are in bohr³, each of 0.14818 Å³. The last column has the valence electrons in each basin, and the columns cp, ncp and mult, which label the sites, aren't used. Nor are Pop and Lap, the sums of the whole density and its Laplacian, which the cusps spoil.

```
* Integrated atomic properties
# Integrable properties 1 to 4
# Id   cp   ncp   Name  Z   mult     Volume            Pop             Lap          electrons
  1    1    1      Na   11  --   6.48976531E+01  1.01080034E+01 -1.34788840E+00  6.11172354E+00
  2    2    2      Na   11  --   6.39175009E+01  1.00834663E+01 -3.44763447E-01  6.11503595E+00
  3    3    3      Al   13  --   3.18524712E+01  1.06906178E+01  7.79624111E-01  6.11280380E-01
  4    4    4      Al   13  --   3.40313748E+01  1.05436507E+01 -8.41191131E-02  6.33821051E-01
  5    5    5      Al   13  --   3.26356501E+01  1.04771669E+01  5.04011794E-01  6.09722310E-01
  6    6    6      Al   13  --   3.26401959E+01  1.04957650E+01 -5.68330163E-01  6.12448441E-01
  7    7    7      Al   13  --   3.24819949E+01  1.05458866E+01  7.91754472E-01  6.07283955E-01
  8    8    8      Al   13  --   3.28076199E+01  1.08880585E+01  4.50017951E-01  6.10849462E-01
  9    9    9      Cl   17  --   2.30919811E+02  1.74790679E+01 -8.24618390E-01  7.80384701E+00
  10   10   10     Cl   17  --   2.77680199E+02  1.74532497E+01 -1.38422941E+00  7.49825354E+00
  11   11   11     Cl   17  --   2.42926676E+02  1.87899750E+01  1.14054967E+00  7.79591238E+00
  12   12   12     Cl   17  --   2.22391143E+02  1.75702405E+01 -1.46618185E+00  7.52860260E+00
  13   13   13     Cl   17  --   2.44510171E+02  1.74130482E+01 -8.36115693E-01  7.50166928E+00
  14   14   14     Cl   17  --   2.35246228E+02  1.80856446E+01 -8.51247333E-01  7.81107728E+00
  15   15   15     Cl   17  --   2.40487954E+02  1.85269647E+01 -1.05137388E+00  7.82783364E+00
  16   16   16     Cl   17  --   2.66654973E+02  1.74916018E+01  7.28536178E-01  7.56170074E+00
  17   17   17     Cl   17  --   2.70019065E+02  1.77968380E+01 -4.91208324E-01  7.81490272E+00
  18   18   18     Cl   17  --   2.35740859E+02  1.80499088E+01  8.98431425E-01  7.49132254E+00
  19   19   19     Cl   17  --   2.34890504E+02  1.76511178E+01  4.89855582E-01  7.81352668E+00
  20   20   20     Cl   17  --   2.31811878E+02  1.73688245E+01  8.80178220E-01  7.50376876E+00
  21   21   21     Cl   17  --   2.44257104E+02  1.73471488E+01  2.42860238E-02  7.50904252E+00
  22   22   22     Cl   17  --   3.18113812E+02  1.75312676E+01  1.09033538E+00  7.78877826E+00
  23   23   23     Cl   17  --   2.60366368E+02  1.71727789E+01  9.03158826E-01  7.48196860E+00
  24   24   24     Cl   17  --   2.36411447E+02  1.72514937E+01 -2.50293497E-01  7.51032856E+00
  25   25   25     Cl   17  --   2.53828953E+02  1.75131083E+01 -1.27739639E+00  7.81192867E+00
  26   26   26     Cl   17  --   2.23659015E+02  1.76629977E+01 -8.19323729E-01  7.82526612E+00
  27   27   27     Cl   17  --   2.35566204E+02  1.78760470E+01 -1.10615673E+00  7.80214625E+00
  28   28   28     Cl   17  --   2.34066637E+02  1.71958846E+01 -2.18825777E+00  7.50487696E+00
  29   29   29     Cl   17  --   2.43010137E+02  1.75891428E+01  1.64258647E+00  7.79070643E+00
  30   30   30     Cl   17  --   2.37098471E+02  1.75776854E+01  1.18596819E+00  7.80651460E+00
  31   31   31     Cl   17  --   2.18796717E+02  1.80018867E+01  4.12349173E-01  7.83177119E+00
  32   32   32     Cl   17  --   2.63528387E+02  1.72562557E+01 -7.63980607E-02  7.55069415E+00
  33   33   33     Cl   17  --   2.50856516E+02  1.77846860E+01  7.03019488E-02  7.80916004E+00
  34   34   34     Cl   17  --   2.60306634E+02  1.72029055E+01  6.65688707E-01  7.48883443E+00
  35   35   35     Cl   17  --   2.49470293E+02  1.79098710E+01  5.11616254E-01  7.81182024E+00
  36   36   36     Cl   17  --   2.53324468E+02  1.72124433E+01 -1.05078660E+00  7.50180894E+00
  37   37   37     Cl   17  --   2.30713190E+02  1.73375355E+01 -1.83930770E+00  7.51024281E+00
  38   38   38     Cl   17  --   2.23499486E+02  1.73068446E+01 -4.99537228E-01  7.52222881E+00
  39   39   39     Cl   17  --   2.71065311E+02  1.75428921E+01 -1.04894611E-01  7.79073005E+00
  40   40   40     Cl   17  --   2.29912180E+02  1.73939071E+01 -1.12417694E+00  7.51550949E+00
  41   41   41     Cl   17  --   2.31827785E+02  1.72672758E+01  3.49072034E-01  7.48840953E+00
  42   42   42     Cl   17  --   2.40446514E+02  1.75205169E+01  1.13331361E-01  7.78401212E+00
  43   43   43     Cl   17  --   2.77389747E+02  1.75694292E+01  9.65834513E-01  7.80589172E+00
  44   44   44     Cl   17  --   2.29456640E+02  1.78494511E+01 -9.94048593E-01  7.82388132E+00
  45   45   45     Ti   22  --   6.68995295E+01  1.97036596E+01  1.01165734E+00  9.99023548E+00
  46   46   46     Ti   22  --   6.94164897E+01  1.97314847E+01  8.45358821E-02  1.00746795E+01
  47   47   47     Ti   22  --   6.73534992E+01  1.99472430E+01  5.60462616E-03  1.00301360E+01
  48   48   48     Ti   22  --   6.94261934E+01  2.25540441E+01  2.10883731E+00  1.00741229E+01
  49   49   49     Ti   22  --   6.94341246E+01  2.09936389E+01  9.93564335E-01  1.00723474E+01
  50   50   50     Ti   22  --   6.56594503E+01  1.98486863E+01  2.29247790E-01  9.99091990E+00
  51   51   51     Br   35  --   2.83285463E+02  3.54691516E+01  4.78254050E-01  7.43524250E+00
  52   52   52     Br   35  --   2.62261251E+02  3.46432536E+01 -4.56688648E-01  7.45272634E+00
  53   53   53     Br   35  --   2.57248433E+02  3.42557507E+01 -1.93427444E-01  7.43524013E+00
  54   54   54     Br   35  --   2.74491299E+02  3.60186060E+01  5.67221542E-01  7.73456721E+00
  55   55   55     Br   35  --   2.90760047E+02  3.96182139E+01  2.57669957E-01  7.45075497E+00
  56   56   56     Br   35  --   2.81305019E+02  3.42148575E+01  1.83040904E-01  7.43795414E+00
  57   57   57     Br   35  --   2.62391929E+02  3.68243271E+01  1.16414630E+00  7.44085465E+00
  58   58   58     Br   35  --   2.64664905E+02  3.55943454E+01 -4.50498383E-01  7.44908609E+00
------------------------------------------------------------------------------------------------
  Sum                            1.17601136E+04  1.12679981E+03 -2.87153634E-12  4.12000001E+02
```

critic2 took 44.5 s, reading the grids included, with 16 threads (AMD EPYC).

The basins hold 412.000 of the cell's 412 valence electrons, and fill 1742.67 of its 1742.67 Å³. An atom's charge is the valence count that the calculation gives it, less the electrons N in its basin. Its radius is that of a sphere of the basin's volume.

| Site | Atoms | Fractional position | Valence | N | Charge (e) | Volume (Å³) | Radius (Å) |
| --- | --- | --- | --- | --- | --- | --- | --- |
| Na1 | 1 | 0.275 0.318 0.704 | 7 | 6.112 | +0.888 | 9.62 | 1.32 |
| Na2 | 1 | 0.294 0.807 0.200 | 7 | 6.115 | +0.885 | 9.47 | 1.31 |
| Ti1 | 1 | 0.060 0.307 0.191 | 12 | 9.990 | +2.010 | 9.91 | 1.33 |
| Ti2 | 1 | 0.524 0.630 0.005 | 12 | 10.075 | +1.925 | 10.29 | 1.35 |
| Ti3 | 1 | 0.471 0.417 0.877 | 12 | 10.030 | +1.970 | 9.98 | 1.34 |
| Ti4 | 1 | 0.034 0.813 0.697 | 12 | 10.074 | +1.926 | 10.29 | 1.35 |
| Ti5 | 1 | 0.517 0.128 0.503 | 12 | 10.072 | +1.928 | 10.29 | 1.35 |
| Ti6 | 1 | 0.332 0.866 0.422 | 12 | 9.991 | +2.009 | 9.73 | 1.32 |
| Al1 | 1 | 0.448 0.524 0.574 | 3 | 0.611 | +2.389 | 4.72 | 1.04 |
| Al2 | 1 | 0.175 0.445 0.438 | 3 | 0.634 | +2.366 | 5.04 | 1.06 |
| Al3 | 1 | 0.852 0.626 0.268 | 3 | 0.610 | +2.390 | 4.84 | 1.05 |
| Al4 | 1 | 0.362 0.028 0.091 | 3 | 0.612 | +2.388 | 4.84 | 1.05 |
| Al5 | 1 | 0.143 0.956 0.939 | 3 | 0.607 | +2.393 | 4.81 | 1.05 |
| Al6 | 1 | 0.818 0.135 0.767 | 3 | 0.611 | +2.389 | 4.86 | 1.05 |
| Br1 | 1 | 0.726 0.474 0.778 | 7 | 7.435 | -0.435 | 41.98 | 2.16 |
| Br2 | 1 | 0.651 0.750 0.018 | 7 | 7.453 | -0.453 | 38.86 | 2.10 |
| Br3 | 1 | 0.185 0.669 0.965 | 7 | 7.435 | -0.435 | 38.12 | 2.09 |
| Br4 | 1 | 0.367 0.416 0.344 | 7 | 7.735 | -0.735 | 40.68 | 2.13 |
| Br5 | 1 | 0.701 0.093 0.404 | 7 | 7.451 | -0.451 | 43.09 | 2.17 |
| Br6 | 1 | 0.372 0.766 0.737 | 7 | 7.438 | -0.438 | 41.69 | 2.15 |
| Br7 | 1 | 0.181 0.170 0.460 | 7 | 7.441 | -0.441 | 38.88 | 2.10 |
| Br8 | 1 | 0.852 0.850 0.794 | 7 | 7.449 | -0.449 | 39.22 | 2.11 |
| Cl1 | 1 | 0.096 0.845 0.051 | 7 | 7.804 | -0.804 | 34.22 | 2.01 |
| Cl2 | 1 | 0.924 0.200 0.177 | 7 | 7.498 | -0.498 | 41.15 | 2.14 |
| Cl3 | 1 | 0.032 0.594 0.183 | 7 | 7.796 | -0.796 | 36.00 | 2.05 |
| Cl4 | 1 | 0.704 0.604 0.910 | 7 | 7.529 | -0.529 | 32.95 | 1.99 |
| Cl5 | 1 | 0.376 0.265 0.230 | 7 | 7.502 | -0.502 | 36.23 | 2.05 |
| Cl6 | 1 | 0.531 0.649 0.247 | 7 | 7.811 | -0.811 | 34.86 | 2.03 |
| Cl7 | 1 | 0.250 0.070 0.959 | 7 | 7.828 | -0.828 | 35.64 | 2.04 |
| Cl8 | 1 | 0.359 0.301 0.865 | 7 | 7.562 | -0.562 | 39.51 | 2.11 |
| Cl9 | 1 | 0.925 0.239 0.792 | 7 | 7.815 | -0.815 | 40.01 | 2.12 |
| Cl10 | 1 | 0.217 0.518 0.859 | 7 | 7.491 | -0.491 | 34.93 | 2.03 |
| Cl11 | 1 | 0.612 0.397 0.603 | 7 | 7.814 | -0.814 | 34.81 | 2.03 |
| Cl12 | 1 | 0.541 0.512 0.121 | 7 | 7.504 | -0.504 | 34.35 | 2.02 |
| Cl13 | 1 | 0.057 0.425 0.074 | 7 | 7.509 | -0.509 | 36.20 | 2.05 |
| Cl14 | 1 | 0.472 0.144 0.087 | 7 | 7.789 | -0.789 | 47.14 | 2.24 |
| Cl15 | 1 | 0.595 0.370 0.998 | 7 | 7.482 | -0.482 | 38.58 | 2.10 |
| Cl16 | 1 | 0.879 0.340 0.282 | 7 | 7.510 | -0.510 | 35.03 | 2.03 |
| Cl17 | 1 | 0.197 0.506 0.659 | 7 | 7.812 | -0.812 | 37.61 | 2.08 |
| Cl18 | 1 | 0.857 0.502 0.392 | 7 | 7.825 | -0.825 | 33.14 | 1.99 |
| Cl19 | 1 | 0.120 0.340 0.553 | 7 | 7.802 | -0.802 | 34.91 | 2.03 |
| Cl20 | 1 | 0.896 0.704 0.685 | 7 | 7.505 | -0.505 | 34.69 | 2.02 |
| Cl21 | 1 | 0.006 0.100 0.685 | 7 | 7.791 | -0.791 | 36.01 | 2.05 |
| Cl22 | 1 | 0.497 0.155 0.745 | 7 | 7.806 | -0.806 | 35.13 | 2.03 |
| Cl23 | 1 | 0.292 0.562 0.451 | 7 | 7.832 | -0.832 | 32.42 | 1.98 |
| Cl24 | 1 | 0.503 0.828 0.331 | 7 | 7.551 | -0.551 | 39.05 | 2.10 |
| Cl25 | 1 | 0.969 0.727 0.296 | 7 | 7.809 | -0.809 | 37.17 | 2.07 |
| Cl26 | 1 | 0.205 0.003 0.358 | 7 | 7.489 | -0.489 | 38.57 | 2.10 |
| Cl27 | 1 | 0.588 0.920 0.107 | 7 | 7.812 | -0.812 | 36.97 | 2.07 |
| Cl28 | 1 | 0.089 0.776 0.475 | 7 | 7.502 | -0.502 | 37.54 | 2.08 |
| Cl29 | 1 | 0.517 0.012 0.621 | 7 | 7.510 | -0.510 | 34.19 | 2.01 |
| Cl30 | 1 | 0.031 0.930 0.579 | 7 | 7.522 | -0.522 | 33.12 | 1.99 |
| Cl31 | 1 | 0.630 0.631 0.546 | 7 | 7.791 | -0.791 | 40.17 | 2.12 |
| Cl32 | 1 | 0.654 0.236 0.516 | 7 | 7.516 | -0.516 | 34.07 | 2.01 |
| Cl33 | 1 | 0.545 0.859 0.514 | 7 | 7.488 | -0.488 | 34.35 | 2.02 |
| Cl34 | 1 | 0.330 0.933 0.851 | 7 | 7.784 | -0.784 | 35.63 | 2.04 |
| Cl35 | 1 | 0.103 0.979 0.169 | 7 | 7.806 | -0.806 | 41.10 | 2.14 |
| Cl36 | 1 | 0.826 0.013 0.893 | 7 | 7.824 | -0.824 | 34.00 | 2.01 |

For an error bar the charges were found again in r²SCAN with lighter settings: 500 eV, a 2×1×1 mesh, a grid of 90×240×250 points and no rVV10.

```
* Integrated atomic properties
# Integrable properties 1 to 4
# Id   cp   ncp   Name  Z   mult     Volume            Pop             Lap          electrons
  1    1    1      Na   11  --   6.52189517E+01  1.01436707E+01  7.33426709E-01  6.11168558E+00
  2    2    2      Na   11  --   6.40883655E+01  1.00211717E+01 -2.48033408E-01  6.11483422E+00
  3    3    3      Al   13  --   3.20277536E+01  1.03507031E+01  1.44866365E-01  6.16022909E-01
  4    4    4      Al   13  --   3.44381545E+01  1.04958471E+01  6.20628805E-01  6.40320601E-01
  5    5    5      Al   13  --   3.27257677E+01  1.04879312E+01 -5.08438993E-01  6.13328032E-01
  6    6    6      Al   13  --   3.28892948E+01  1.03167415E+01 -2.12263461E-01  6.17320712E-01
  7    7    7      Al   13  --   3.28481493E+01  1.05101111E+01  4.35684340E-02  6.13367260E-01
  8    8    8      Al   13  --   3.28904955E+01  1.03807049E+01 -3.23855952E-01  6.14272882E-01
  9    9    9      Cl   17  --   2.30958546E+02  1.75416474E+01 -3.07297781E-01  7.80180580E+00
  10   10   10     Cl   17  --   2.77006461E+02  1.90848734E+01  8.05069407E-01  7.49725417E+00
  11   11   11     Cl   17  --   2.42936191E+02  1.77506090E+01  8.23782164E-01  7.79431561E+00
  12   12   12     Cl   17  --   2.22259751E+02  1.70091132E+01  3.22938410E-01  7.52731230E+00
  13   13   13     Cl   17  --   2.44265408E+02  1.71943978E+01  2.02817565E+00  7.50173870E+00
  14   14   14     Cl   17  --   2.34687524E+02  1.76812132E+01 -8.91583438E-01  7.80930035E+00
  15   15   15     Cl   17  --   2.41482774E+02  1.74564858E+01 -5.33280411E-01  7.82730007E+00
  16   16   16     Cl   17  --   2.67592177E+02  1.71422643E+01 -1.17421285E+00  7.56127170E+00
  17   17   17     Cl   17  --   2.69462805E+02  1.75920233E+01  7.78457655E-01  7.81356095E+00
  18   18   18     Cl   17  --   2.35361697E+02  1.71774901E+01 -1.89959684E+00  7.49009817E+00
  19   19   19     Cl   17  --   2.34768968E+02  1.85542761E+01  2.07215119E+00  7.81152857E+00
  20   20   20     Cl   17  --   2.31884000E+02  1.76376776E+01 -1.00914471E+00  7.50234255E+00
  21   21   21     Cl   17  --   2.43933443E+02  1.73732287E+01  4.76025586E-01  7.50748424E+00
  22   22   22     Cl   17  --   3.18708813E+02  1.72504888E+01  5.81025961E-01  7.78729096E+00
  23   23   23     Cl   17  --   2.61062244E+02  1.68793606E+01  1.91625829E-01  7.48072075E+00
  24   24   24     Cl   17  --   2.36250493E+02  1.72917947E+01 -3.89442120E-01  7.50870037E+00
  25   25   25     Cl   17  --   2.53544911E+02  1.74409373E+01  1.54954747E+00  7.81033986E+00
  26   26   26     Cl   17  --   2.23214435E+02  1.77507613E+01 -3.36477011E-01  7.82299362E+00
  27   27   27     Cl   17  --   2.35469719E+02  1.76695358E+01 -1.01084745E+00  7.80013780E+00
  28   28   28     Cl   17  --   2.34382856E+02  1.72403376E+01  7.01081470E-03  7.50432358E+00
  29   29   29     Cl   17  --   2.43019911E+02  1.73511180E+01  5.62332695E-01  7.78921772E+00
  30   30   30     Cl   17  --   2.36515646E+02  1.80198951E+01 -8.66447863E-01  7.80497956E+00
  31   31   31     Cl   17  --   2.19327152E+02  1.75892593E+01  8.94287804E-01  7.83094532E+00
  32   32   32     Cl   17  --   2.63785427E+02  1.73074405E+01  1.09168186E+00  7.55000986E+00
  33   33   33     Cl   17  --   2.50688586E+02  1.77020689E+01  1.99364622E+00  7.80808563E+00
  34   34   34     Cl   17  --   2.61293924E+02  1.69090041E+01 -1.15907054E+00  7.48744720E+00
  35   35   35     Cl   17  --   2.48723235E+02  1.78210040E+01  4.42956213E-01  7.80927751E+00
  36   36   36     Cl   17  --   2.52816503E+02  1.83393281E+01 -5.32554702E+00  7.50096045E+00
  37   37   37     Cl   17  --   2.30824311E+02  1.70777985E+01 -3.03596341E-01  7.50912197E+00
  38   38   38     Cl   17  --   2.23478026E+02  1.78279671E+01  1.58220517E+00  7.52074516E+00
  39   39   39     Cl   17  --   2.71117963E+02  1.73698402E+01 -3.15032305E-01  7.78921654E+00
  40   40   40     Cl   17  --   2.29855806E+02  1.78014346E+01 -3.56876294E-01  7.51458127E+00
  41   41   41     Cl   17  --   2.31495346E+02  1.73574631E+01  7.28816858E-01  7.48690488E+00
  42   42   42     Cl   17  --   2.40259081E+02  1.79556089E+01  3.55870182E-02  7.78136123E+00
  43   43   43     Cl   17  --   2.77136612E+02  1.81284079E+01  5.58796141E-01  7.80455243E+00
  44   44   44     Cl   17  --   2.28933106E+02  1.78100835E+01 -4.68981344E-01  7.82189343E+00
  45   45   45     Ti   22  --   6.70778754E+01  1.93958169E+01 -7.09902517E-01  9.99391337E+00
  46   46   46     Ti   22  --   6.95816195E+01  1.96242935E+01 -2.04898041E-01  1.00772342E+01
  47   47   47     Ti   22  --   6.75915204E+01  1.95560302E+01  1.10088476E+00  1.00329746E+01
  48   48   48     Ti   22  --   6.95612146E+01  2.23767852E+01 -4.55505739E-01  1.00766395E+01
  49   49   49     Ti   22  --   6.95854621E+01  1.91293254E+01 -1.65315523E-01  1.00746177E+01
  50   50   50     Ti   22  --   6.59143576E+01  1.95674904E+01 -1.17219504E-01  9.99500098E+00
  51   51   51     Br   35  --   2.82797135E+02  3.40196314E+01 -2.23243581E-01  7.43517423E+00
  52   52   52     Br   35  --   2.62308979E+02  3.38775209E+01 -2.73802633E-01  7.45253383E+00
  53   53   53     Br   35  --   2.57103793E+02  3.39268499E+01  5.29879679E-01  7.43669090E+00
  54   54   54     Br   35  --   2.74633577E+02  4.07034130E+01 -1.55717778E+00  7.73334209E+00
  55   55   55     Br   35  --   2.90251643E+02  3.46846037E+01 -5.82105462E-01  7.45055362E+00
  56   56   56     Br   35  --   2.80945690E+02  3.41637986E+01 -7.78430879E-02  7.43935883E+00
  57   57   57     Br   35  --   2.62292381E+02  3.58468380E+01  7.99350496E-01  7.44272706E+00
  58   58   58     Br   35  --   2.64837533E+02  3.39510432E+01  5.08314638E-01  7.44896891E+00
------------------------------------------------------------------------------------------------
  Sum                            1.17601136E+04  1.11661656E+03 -7.87336862E-12  4.12000002E+02
```

critic2 took 29.9 s, reading the grids included, with 16 threads (AMD EPYC).

Then they were found with those settings in the hybrid HSE06.

```
       N       E                     dE             d eps       ncg     rms          rms(c)
DAV:   1    -0.304143690927E+03   -0.30414E+03   -0.65006E+00  1488   0.191E+01    0.115E+01
DAV:   2    -0.303911342226E+03    0.23235E+00   -0.78157E-01  1744   0.579E+00    0.135E+01
DAV:   3    -0.303935950476E+03   -0.24608E-01   -0.27534E-01  1800   0.302E+00    0.110E+01
DAV:   4    -0.303937031654E+03   -0.10812E-02   -0.36913E-02  1472   0.961E-01    0.843E+00
DAV:   5    -0.303928035039E+03    0.89966E-02   -0.51991E-03   896   0.759E-01    0.633E+00
DAV:   6    -0.303929554715E+03   -0.15197E-02   -0.20891E-02  1224   0.378E-01    0.475E+00
DAV:   7    -0.303928933857E+03    0.62086E-03   -0.92033E-04   656   0.391E-01    0.356E+00
DAV:   8    -0.303928865578E+03    0.68278E-04   -0.14241E-03   560   0.215E-01    0.266E+00
DAV:   9    -0.303928849873E+03    0.15706E-04   -0.72368E-04   528   0.270E-01    0.199E+00
DAV:  10    -0.303928850265E+03   -0.39177E-06   -0.70772E-04   528   0.172E-01    0.149E+00
DAV:  11    -0.303928878456E+03   -0.28192E-04   -0.51259E-04   528   0.242E-01    0.111E+00
DAV:  12    -0.303928909822E+03   -0.31365E-04   -0.43863E-04   528   0.147E-01    0.827E-01
DAV:  13    -0.303928940472E+03   -0.30651E-04   -0.35110E-04   528   0.193E-01    0.613E-01
DAV:  14    -0.303928965643E+03   -0.25170E-04   -0.27841E-04   528   0.122E-01
   1 F= -.30392897E+03 E0= -.30392897E+03  d E =-.167226E-51
```

```
* Integrated atomic properties
# Integrable properties 1 to 4
# Id   cp   ncp   Name  Z   mult     Volume            Pop             Lap          electrons
  1    1    1      Na   11  --   6.55327879E+01  1.01461707E+01  8.71178789E-01  6.11395186E+00
  2    2    2      Na   11  --   6.43915888E+01  1.00237523E+01 -2.74785404E-01  6.11715014E+00
  3    3    3      Al   13  --   3.26151774E+01  1.03710591E+01  1.40495012E-01  6.35644062E-01
  4    4    4      Al   13  --   3.51231020E+01  1.05172218E+01  7.00327417E-01  6.60939758E-01
  5    5    5      Al   13  --   3.33385326E+01  1.05083110E+01 -4.54348196E-01  6.32909423E-01
  6    6    6      Al   13  --   3.35067642E+01  1.03371326E+01 -1.77309228E-01  6.36965976E-01
  7    7    7      Al   13  --   3.34563881E+01  1.05302481E+01  8.74423533E-02  6.32738705E-01
  8    8    8      Al   13  --   3.35052961E+01  1.04010445E+01 -2.77263927E-01  6.33833141E-01
  9    9    9      Cl   17  --   2.30601413E+02  1.75359789E+01 -3.09132958E-01  7.79633860E+00
  10   10   10     Cl   17  --   2.77324238E+02  1.91009045E+01  8.85524074E-01  7.51312394E+00
  11   11   11     Cl   17  --   2.42591335E+02  1.77458391E+01  7.63102099E-01  7.78926927E+00
  12   12   12     Cl   17  --   2.22239811E+02  1.70237409E+01  3.00424440E-01  7.54220418E+00
  13   13   13     Cl   17  --   2.44361651E+02  1.72104373E+01  2.21150560E+00  7.51760818E+00
  14   14   14     Cl   17  --   2.34297281E+02  1.76756985E+01 -8.56653270E-01  7.80369459E+00
  15   15   15     Cl   17  --   2.41365747E+02  1.74486707E+01 -9.80002867E-01  7.81965605E+00
  16   16   16     Cl   17  --   2.67788300E+02  1.71541301E+01 -1.38048505E+00  7.57401564E+00
  17   17   17     Cl   17  --   2.69202541E+02  1.75868274E+01  7.97907229E-01  7.80877162E+00
  18   18   18     Cl   17  --   2.35350402E+02  1.71921529E+01 -1.92792683E+00  7.50574634E+00
  19   19   19     Cl   17  --   2.34601272E+02  1.85488155E+01  2.24913225E+00  7.80621111E+00
  20   20   20     Cl   17  --   2.31996891E+02  1.76523729E+01 -9.87344876E-01  7.51716711E+00
  21   21   21     Cl   17  --   2.44015831E+02  1.73889180E+01  4.98290667E-01  7.52280183E+00
  22   22   22     Cl   17  --   3.18329569E+02  1.72456479E+01  6.54165744E-01  7.78262393E+00
  23   23   23     Cl   17  --   2.61332203E+02  1.68942785E+01  1.59539892E-01  7.49653226E+00
  24   24   24     Cl   17  --   2.36481990E+02  1.73078192E+01 -3.85888241E-01  7.52461472E+00
  25   25   25     Cl   17  --   2.53288965E+02  1.74359208E+01  1.59504464E+00  7.80571702E+00
  26   26   26     Cl   17  --   2.22997651E+02  1.77429289E+01 -4.43585190E-01  7.81513491E+00
  27   27   27     Cl   17  --   2.35105331E+02  1.76636731E+01 -1.29480020E+00  7.79413575E+00
  28   28   28     Cl   17  --   2.34444739E+02  1.72555306E+01 -2.95644212E-01  7.51974975E+00
  29   29   29     Cl   17  --   2.42673879E+02  1.73461890E+01  5.39835992E-01  7.78387205E+00
  30   30   30     Cl   17  --   2.36179094E+02  1.80142516E+01 -8.70355232E-01  7.79932104E+00
  31   31   31     Cl   17  --   2.19059438E+02  1.75812140E+01  7.47851161E-01  7.82287777E+00
  32   32   32     Cl   17  --   2.64220634E+02  1.73208488E+01  1.01285435E+00  7.56340227E+00
  33   33   33     Cl   17  --   2.50295976E+02  1.76967361E+01  1.97919577E+00  7.80289381E+00
  34   34   34     Cl   17  --   2.61480274E+02  1.69252520E+01 -1.16999851E+00  7.50368512E+00
  35   35   35     Cl   17  --   2.48375369E+02  1.78155117E+01  4.45179836E-01  7.80411341E+00
  36   36   36     Cl   17  --   2.53000515E+02  1.83545584E+01 -5.36248684E+00  7.51620197E+00
  37   37   37     Cl   17  --   2.30889990E+02  1.70922689E+01 -3.27418966E-01  7.52336683E+00
  38   38   38     Cl   17  --   2.23438323E+02  1.78426336E+01  1.50373489E+00  7.53528494E+00
  39   39   39     Cl   17  --   2.70953405E+02  1.73653593E+01 -2.66337760E-01  7.78517636E+00
  40   40   40     Cl   17  --   2.30068069E+02  1.78158035E+01 -4.23276063E-01  7.52888907E+00
  41   41   41     Cl   17  --   2.31466527E+02  1.73732730E+01  8.14747961E-01  7.50257066E+00
  42   42   42     Cl   17  --   2.39899749E+02  1.79504821E+01  7.64850129E-02  7.77651698E+00
  43   43   43     Cl   17  --   2.76862462E+02  1.81228477E+01  6.68723041E-01  7.79914375E+00
  44   44   44     Cl   17  --   2.28749816E+02  1.78023234E+01 -5.11349575E-01  7.81438617E+00
  45   45   45     Ti   22  --   6.64904002E+01  1.93312478E+01 -6.22483527E-01  9.93131950E+00
  46   46   46     Ti   22  --   6.91055256E+01  1.95645578E+01 -2.82136564E-01  1.00170005E+01
  47   47   47     Ti   22  --   6.70935988E+01  1.94968481E+01  1.20604610E+00  9.97204361E+00
  48   48   48     Ti   22  --   6.90839163E+01  2.23177637E+01 -2.09211106E-01  1.00166488E+01
  49   49   49     Ti   22  --   6.91163424E+01  1.90707829E+01 -1.31897298E-01  1.00148237E+01
  50   50   50     Ti   22  --   6.53651719E+01  1.95032735E+01 -1.10448100E-01  9.93212501E+00
  51   51   51     Br   35  --   2.83115958E+02  3.40334005E+01 -2.97165557E-01  7.45021856E+00
  52   52   52     Br   35  --   2.62729013E+02  3.38917202E+01 -2.17110296E-01  7.46702298E+00
  53   53   53     Br   35  --   2.57318575E+02  3.39411900E+01  5.83064853E-01  7.45122338E+00
  54   54   54     Br   35  --   2.74319227E+02  4.06967222E+01 -1.71617128E+00  7.72643438E+00
  55   55   55     Br   35  --   2.90560533E+02  3.46994964E+01 -5.69582831E-01  7.46556359E+00
  56   56   56     Br   35  --   2.81313060E+02  3.41783310E+01 -2.83785389E-02  7.45409394E+00
  57   57   57     Br   35  --   2.62512880E+02  3.58608356E+01  1.05676207E+00  7.45672803E+00
  58   58   58     Br   35  --   2.65189049E+02  3.39656655E+01  6.12417266E-01  7.46380444E+00
------------------------------------------------------------------------------------------------
  Sum                            1.17601136E+04  1.11661661E+03  3.57680552E-12  4.12000002E+02
```

The error bar is the root of the sum of the squares of the two changes in each element's mean. It covers the settings and the choice between these two functionals, and not the choice of how to divide space.

| Element | First run (e) | Lighter settings (e) | HSE06 (e) | ± |
| --- | --- | --- | --- | --- |
| Na | +0.887 | +0.887 | +0.884 | 0.002 |
| Ti | +1.961 | +1.958 | +2.019 | 0.061 |
| Al | +2.386 | +2.381 | +2.361 | 0.020 |
| Br | -0.480 | -0.480 | -0.492 | 0.012 |
| Cl | -0.667 | -0.666 | -0.670 | 0.004 |

Hirshfeld's rule divides space otherwise. It shares the density at each point among the atoms in proportion to their free, neutral densities, and usually gives smaller charges. Here it was applied to the smooth valence density of the first run.

```
* Integrated atomic properties
# Integrable properties 1 to 4
# Id   cp   ncp   Name  Z   mult     Volume            Pop             Lap          electrons
  1    1    1      Na   11  --   1.79420303E+02  1.08176062E+01  1.62595434E+00  6.81475156E+00
  2    2    2      Na   11  --   1.77641240E+02  1.07937831E+01  1.60715913E+00  6.81843823E+00
  3    3    3      Al   13  --   1.86491337E+02  1.27801879E+01  3.22479593E+00  2.71848474E+00
  4    4    4      Al   13  --   1.79227088E+02  1.25913530E+01  3.11590006E+00  2.68814178E+00
  5    5    5      Al   13  --   1.83545086E+02  1.25531674E+01  3.21641524E+00  2.70289246E+00
  6    6    6      Al   13  --   2.27654063E+02  1.25727537E+01  3.20845233E+00  2.70731738E+00
  7    7    7      Al   13  --   1.81762996E+02  1.26081759E+01  3.20806862E+00  2.68527757E+00
  8    8    8      Al   13  --   1.88278605E+02  1.29613175E+01  3.22524016E+00  2.70116353E+00
  9    9    9      Cl   17  --   1.75858268E+02  1.67996484E+01 -1.12469501E+00  7.12013775E+00
  10   10   10     Cl   17  --   2.27984045E+02  1.70577406E+01 -6.81648906E-01  7.10849872E+00
  11   11   11     Cl   17  --   1.89525401E+02  1.81509642E+01 -9.99981714E-01  7.15148070E+00
  12   12   12     Cl   17  --   1.83349532E+02  1.71465251E+01 -7.75995188E-01  7.11052445E+00
  13   13   13     Cl   17  --   2.02364139E+02  1.70101833E+01 -7.10348491E-01  7.10456630E+00
  14   14   14     Cl   17  --   1.76886447E+02  1.74160427E+01 -1.11798278E+00  7.13732453E+00
  15   15   15     Cl   17  --   1.80094868E+02  1.77180155E+01 -1.37105505E+00  7.01449960E+00
  16   16   16     Cl   17  --   2.02476644E+02  1.70193339E+01 -8.82315935E-01  7.09545351E+00
  17   17   17     Cl   17  --   1.99753764E+02  1.71296768E+01 -1.12041756E+00  7.14400781E+00
  18   18   18     Cl   17  --   1.94586928E+02  1.76461935E+01 -7.09186812E-01  7.09344507E+00
  19   19   19     Cl   17  --   1.80356105E+02  1.69777238E+01 -1.10572505E+00  7.13639531E+00
  20   20   20     Cl   17  --   1.91704539E+02  1.69590884E+01 -7.22375135E-01  7.09979441E+00
  21   21   21     Cl   17  --   1.96435241E+02  1.69361982E+01 -7.32199199E-01  7.10388526E+00
  22   22   22     Cl   17  --   2.35666437E+02  1.69141034E+01 -9.31547857E-01  7.16601657E+00
  23   23   23     Cl   17  --   2.08152619E+02  1.67672138E+01 -7.07915614E-01  7.08233266E+00
  24   24   24     Cl   17  --   1.95257600E+02  1.68454497E+01 -7.21656746E-01  7.10998126E+00
  25   25   25     Cl   17  --   1.93054289E+02  1.68415194E+01 -1.10831092E+00  7.13656858E+00
  26   26   26     Cl   17  --   1.70588092E+02  1.68558685E+01 -1.36698596E+00  7.01365347E+00
  27   27   27     Cl   17  --   1.79105699E+02  1.71973694E+01 -1.11284008E+00  7.11914214E+00
  28   28   28     Cl   17  --   1.96388216E+02  1.68003607E+01 -6.66591295E-01  7.11496528E+00
  29   29   29     Cl   17  --   1.91215025E+02  1.69549743E+01 -9.77760821E-01  7.15108234E+00
  30   30   30     Cl   17  --   1.79733837E+02  1.69117560E+01 -1.10203809E+00  7.13649465E+00
  31   31   31     Cl   17  --   1.67297881E+02  1.71871194E+01 -1.37637517E+00  7.01237590E+00
  32   32   32     Cl   17  --   2.00546981E+02  1.67887169E+01 -8.80668390E-01  7.08924465E+00
  33   33   33     Cl   17  --   1.89758818E+02  1.71180319E+01 -1.09929536E+00  7.13872401E+00
  34   34   34     Cl   17  --   2.10854269E+02  1.67988197E+01 -7.12541915E-01  7.09058791E+00
  35   35   35     Cl   17  --   1.90413819E+02  1.72433626E+01 -1.08977091E+00  7.14180571E+00
  36   36   36     Cl   17  --   2.05299445E+02  1.68009283E+01 -7.27088168E-01  7.09614236E+00
  37   37   37     Cl   17  --   1.90847892E+02  1.69272295E+01 -7.23643255E-01  7.10563389E+00
  38   38   38     Cl   17  --   1.82363380E+02  1.68761922E+01 -7.81904395E-01  7.09735639E+00
  39   39   39     Cl   17  --   2.11261237E+02  1.69184982E+01 -9.60949756E-01  7.16093916E+00
  40   40   40     Cl   17  --   1.89442666E+02  1.69825785E+01 -7.29373194E-01  7.10988237E+00
  41   41   41     Cl   17  --   1.91036148E+02  1.68618548E+01 -7.17969669E-01  7.08888701E+00
  42   42   42     Cl   17  --   1.92151758E+02  1.68928553E+01 -9.39624077E-01  7.15056159E+00
  43   43   43     Cl   17  --   2.13522903E+02  1.69058519E+01 -1.06607267E+00  7.13845782E+00
  44   44   44     Cl   17  --   1.73993720E+02  1.70477726E+01 -1.35887160E+00  7.01785951E+00
  45   45   45     Ti   22  --   2.48376956E+02  2.13266261E+01  2.84629640E+00  1.15897881E+01
  46   46   46     Ti   22  --   2.18071241E+02  2.13137337E+01  2.68783551E+00  1.16144180E+01
  47   47   47     Ti   22  --   2.57615661E+02  2.15371854E+01  2.73650334E+00  1.15872087E+01
  48   48   48     Ti   22  --   2.27293330E+02  2.41379082E+01  2.64727271E+00  1.16157365E+01
  49   49   49     Ti   22  --   2.21550146E+02  2.25788261E+01  2.71562287E+00  1.16153509E+01
  50   50   50     Ti   22  --   2.54265801E+02  2.14610847E+01  2.81354734E+00  1.15798572E+01
  51   51   51     Br   35  --   2.41022732E+02  3.50772934E+01 -6.22553921E-01  7.05933952E+00
  52   52   52     Br   35  --   2.24865407E+02  3.42543796E+01 -6.20222870E-01  7.07969126E+00
  53   53   53     Br   35  --   2.23416214E+02  3.38798447E+01 -5.83959803E-01  7.07523746E+00
  54   54   54     Br   35  --   2.30205774E+02  3.54083450E+01 -7.78701004E-01  7.12852406E+00
  55   55   55     Br   35  --   2.52292821E+02  3.92421298E+01 -6.01083093E-01  7.08995113E+00
  56   56   56     Br   35  --   2.41098492E+02  3.38379046E+01 -5.71705704E-01  7.07671012E+00
  57   57   57     Br   35  --   2.27368351E+02  3.64465242E+01 -5.96706412E-01  7.07884475E+00
  58   58   58     Br   35  --   2.29321273E+02  3.52139229E+01 -5.90408436E-01  7.08416767E+00
------------------------------------------------------------------------------------------------
  Sum                            1.17601136E+04  1.12679981E+03 -3.23930105E-10  4.12000001E+02
```

critic2 took 61.3 s, reading the grids included, with 16 threads (AMD EPYC).

| Element | Valence | Mean N | Hirshfeld charge (e) | Bader charge (e) |
| --- | --- | --- | --- | --- |
| Na | 7 | 6.817 | +0.183 | +0.887 |
| Ti | 12 | 11.600 | +0.400 | +1.961 |
| Al | 3 | 2.701 | +0.299 | +2.386 |
| Br | 7 | 7.084 | -0.084 | -0.480 |
| Cl | 7 | 7.108 | -0.108 | -0.667 |

The nominal charges are oxidation states that were assumed with the composition, and not calculated, so they need not be this structure's. Against them the mean Bader charges are Na +0.89 for +1 (89%), Ti +1.96 for +4 (49%), Al +2.39 for +3 (80%), Br -0.48 for -1 (48%) and Cl -0.67 for -1 (67%).

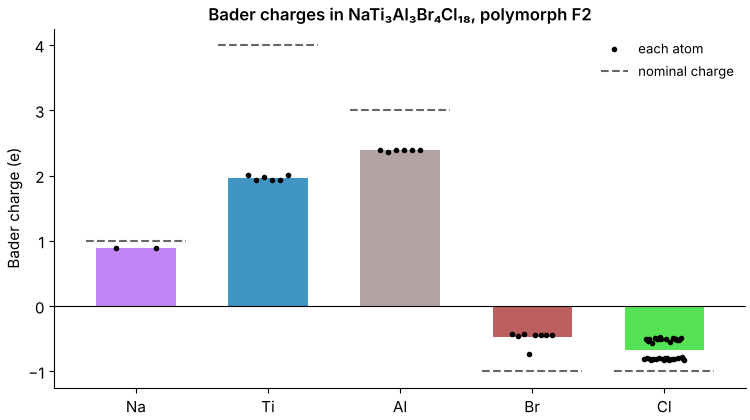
Ordering F2-799 (P1). The Bader charge of each atom (dots) and each element's mean (bars), with the assumed nominal charges (dashed).

Neighbours are pairs with no third atom in the sphere that they span, and within 1.2 times either atom's nearest distance, with each distance scaled by the two covalent radii. A contact with under a fifth of the density of the densest one between the same elements is left out, as is one whose line dips twice. Along each pair's straight line the density of all electrons was interpolated, and its least value found. That lies close to the bond critical point of an unbent bond. It is low where closed shells touch, and higher where electrons are shared. Its place divides the distance into two radii.

| Pair | Distance (Å) | In the cell | Least density (e/Å³) | First radius (Å) | Second radius (Å) |
| --- | --- | --- | --- | --- | --- |
| Ti3–Cl15 | 2.162 | 1 | 0.739 | 1.02 | 1.15 |
| Ti3–Cl10 | 2.165 | 1 | 0.734 | 1.02 | 1.15 |
| Ti6–Cl33 | 2.165 | 1 | 0.735 | 1.02 | 1.15 |
| Ti6–Cl26 | 2.166 | 1 | 0.733 | 1.02 | 1.15 |
| Ti2–Cl12 | 2.170 | 1 | 0.724 | 1.02 | 1.15 |
| Ti1–Cl5 | 2.172 | 1 | 0.722 | 1.02 | 1.15 |
| Ti1–Cl2 | 2.173 | 1 | 0.722 | 1.02 | 1.15 |
| Ti4–Cl20 | 2.173 | 1 | 0.720 | 1.02 | 1.15 |
| Ti5–Cl29 | 2.173 | 1 | 0.719 | 1.02 | 1.15 |
| Ti1–Cl13 | 2.174 | 1 | 0.719 | 1.02 | 1.15 |
| Ti5–Cl32 | 2.174 | 1 | 0.716 | 1.00 | 1.17 |
| Ti6–Cl28 | 2.175 | 1 | 0.719 | 1.00 | 1.17 |
| Ti1–Cl16 | 2.177 | 1 | 0.713 | 1.00 | 1.18 |
| Ti4–Cl30 | 2.177 | 1 | 0.712 | 1.00 | 1.18 |
| Ti2–Cl4 | 2.183 | 1 | 0.702 | 1.00 | 1.18 |
| Ti6–Cl24 | 2.197 | 1 | 0.681 | 1.01 | 1.19 |
| Ti3–Cl8 | 2.204 | 1 | 0.668 | 1.01 | 1.19 |
| Ti2–Br3 | 2.311 | 1 | 0.628 | 1.06 | 1.25 |
| Ti4–Br6 | 2.313 | 1 | 0.626 | 1.06 | 1.25 |
| Ti5–Br7 | 2.314 | 1 | 0.625 | 1.06 | 1.25 |
| Ti3–Br1 | 2.317 | 1 | 0.623 | 1.07 | 1.25 |
| Ti2–Br2 | 2.320 | 1 | 0.616 | 1.07 | 1.25 |
| Ti4–Br8 | 2.321 | 1 | 0.615 | 1.07 | 1.25 |
| Ti5–Br5 | 2.325 | 1 | 0.609 | 1.05 | 1.28 |
| Al2–Br4 | 2.226 | 1 | 0.498 | 0.82 | 1.40 |
| Al5–Cl34 | 2.075 | 1 | 0.560 | 0.79 | 1.29 |
| Al4–Cl14 | 2.084 | 1 | 0.548 | 0.79 | 1.29 |
| Al6–Cl21 | 2.084 | 1 | 0.548 | 0.79 | 1.29 |
| Al3–Cl3 | 2.085 | 1 | 0.546 | 0.79 | 1.29 |
| Al1–Cl31 | 2.090 | 1 | 0.541 | 0.79 | 1.30 |
| Al2–Cl19 | 2.108 | 1 | 0.517 | 0.80 | 1.31 |
| Al5–Cl1 | 2.108 | 1 | 0.517 | 0.80 | 1.31 |
| Al4–Cl35 | 2.121 | 1 | 0.504 | 0.81 | 1.32 |
| Al1–Cl11 | 2.122 | 1 | 0.502 | 0.81 | 1.32 |
| Al6–Cl22 | 2.123 | 1 | 0.499 | 0.81 | 1.32 |
| Al3–Cl6 | 2.124 | 1 | 0.497 | 0.81 | 1.32 |
| Al1–Cl17 | 2.126 | 1 | 0.499 | 0.81 | 1.32 |
| Al4–Cl27 | 2.131 | 1 | 0.492 | 0.81 | 1.32 |
| Al3–Cl25 | 2.132 | 1 | 0.489 | 0.81 | 1.32 |
| Al6–Cl9 | 2.134 | 1 | 0.488 | 0.81 | 1.32 |
| Al2–Cl23 | 2.236 | 1 | 0.385 | 0.83 | 1.41 |
| Al5–Cl7 | 2.236 | 1 | 0.386 | 0.83 | 1.41 |
| Al5–Cl36 | 2.240 | 1 | 0.382 | 0.83 | 1.41 |
| Al2–Cl18 | 2.246 | 1 | 0.377 | 0.83 | 1.41 |
| Al1–Cl23 | 2.290 | 1 | 0.333 | 0.85 | 1.44 |
| Al3–Cl18 | 2.293 | 1 | 0.334 | 0.85 | 1.44 |
| Al4–Cl7 | 2.303 | 1 | 0.323 | 0.85 | 1.45 |
| Al6–Cl36 | 2.308 | 1 | 0.322 | 0.85 | 1.45 |
| Na2–Cl6 | 2.725 | 1 | 0.092 | 1.12 | 1.61 |
| Na2–Cl25 | 2.725 | 1 | 0.095 | 1.12 | 1.61 |
| Na1–Cl22 | 2.756 | 1 | 0.087 | 1.13 | 1.63 |
| Na2–Cl27 | 2.766 | 1 | 0.090 | 1.13 | 1.63 |
| Na1–Cl19 | 2.797 | 1 | 0.077 | 1.15 | 1.65 |
| Na1–Cl9 | 2.797 | 1 | 0.080 | 1.15 | 1.65 |
| Na1–Cl11 | 2.817 | 1 | 0.080 | 1.15 | 1.66 |
| Na2–Cl35 | 2.817 | 1 | 0.081 | 1.15 | 1.66 |
| Na2–Cl1 | 2.821 | 1 | 0.073 | 1.16 | 1.66 |
| Na1–Cl17 | 2.861 | 1 | 0.073 | 1.14 | 1.72 |
| Na1–Cl8 | 2.862 | 1 | 0.066 | 1.17 | 1.69 |
| Na2–Cl24 | 2.944 | 1 | 0.054 | 1.21 | 1.74 |
| Na2–Al4 | 3.388 | 1 | 0.051 | 1.25 | 2.13 |
| Na1–Al1 | 3.466 | 1 | 0.047 | 1.28 | 2.18 |

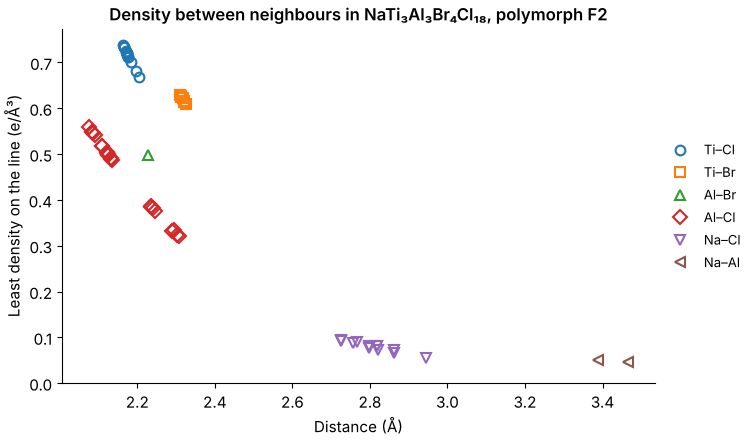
Ordering F2-799 (P1). The least electron density on the straight line between each pair of neighbours, against their distance.

This is the density in e/Å³ along the densest contact of each pair of elements, against the share of the way from the first atom to the second.

| Share | Ti–Cl, 2.16 Å | Ti–Br, 2.31 Å | Al–Br, 2.23 Å | Al–Cl, 2.08 Å | Na–Cl, 2.72 Å | Na–Al, 3.39 Å |
| --- | --- | --- | --- | --- | --- | --- |
| 0.15 | 11.1 | 10.3 | 13.7 | 17.2 | 7.17 | 3.29 |
| 0.20 | 7.84 | 7.01 | 4.36 | 5.97 | 2.46 | 0.873 |
| 0.25 | 4.75 | 3.9 | 1.47 | 2.1 | 0.851 | 0.249 |
| 0.30 | 2.58 | 2 | 0.674 | 0.903 | 0.314 | 0.0898 |
| 0.35 | 1.43 | 1.09 | 0.504 | 0.591 | 0.14 | 0.0537 |
| 0.40 | 0.913 | 0.726 | 0.519 | 0.571 | 0.096 | 0.053 |
| 0.45 | 0.747 | 0.629 | 0.596 | 0.658 | 0.109 | 0.0633 |
| 0.50 | 0.771 | 0.669 | 0.712 | 0.804 | 0.16 | 0.0793 |
| 0.55 | 0.915 | 0.797 | 0.868 | 1 | 0.255 | 0.0995 |
| 0.60 | 1.15 | 0.996 | 1.07 | 1.26 | 0.415 | 0.123 |
| 0.65 | 1.47 | 1.27 | 1.34 | 1.56 | 0.675 | 0.149 |
| 0.70 | 1.82 | 1.69 | 1.79 | 1.88 | 1.06 | 0.176 |
| 0.75 | 2.16 | 2.79 | 3.16 | 2.21 | 1.57 | 0.226 |
| 0.80 | 3.16 | 7.56 | 9.09 | 3.57 | 2.07 | 0.483 |
| 0.85 | 10.6 | 29.5 | 34.3 | 12.8 | 3.73 | 2.23 |

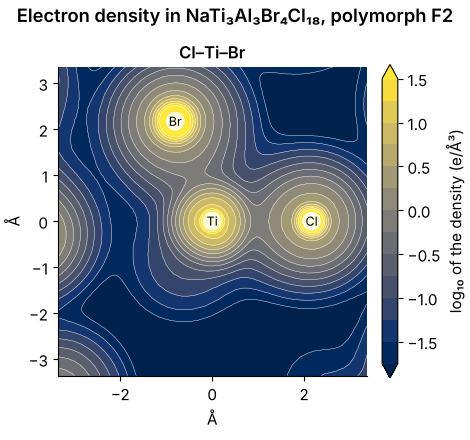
Ordering F2-799 (P1). The density of all electrons in a plane through Cl–Ti–Br, with contours a quarter of a decade apart. Atoms within 0.35 Å of a plane are labelled.

The electron localisation function, ELF, is near 1 where electrons pair, 0.5 in a uniform gas, and near 0 between closed shells. It was found from the smooth valence orbitals on a grid of 40×100×108 points, so it is only qualitative near a nucleus, and means nothing inside the cores. These are its values along the same lines.

| Share | Ti–Cl | Ti–Br | Al–Br | Al–Cl | Na–Cl | Na–Al |
| --- | --- | --- | --- | --- | --- | --- |
| 0.25 | 0.78 | 0.76 | 0.55 | 0.44 | 0.34 | 0.16 |
| 0.30 | 0.65 | 0.59 | 0.72 | 0.64 | 0.17 | 0.02 |
| 0.35 | 0.43 | 0.36 | 0.81 | 0.76 | 0.03 | 0.01 |
| 0.40 | 0.26 | 0.25 | 0.85 | 0.82 | 0.02 | 0.03 |
| 0.45 | 0.29 | 0.35 | 0.86 | 0.85 | 0.11 | 0.05 |
| 0.50 | 0.48 | 0.57 | 0.87 | 0.86 | 0.48 | 0.07 |
| 0.55 | 0.70 | 0.74 | 0.86 | 0.87 | 0.77 | 0.10 |
| 0.60 | 0.81 | 0.82 | 0.85 | 0.86 | 0.85 | 0.12 |
| 0.65 | 0.84 | 0.84 | 0.83 | 0.84 | 0.89 | 0.15 |
| 0.70 | 0.82 | 0.82 | 0.79 | 0.80 | 0.90 | 0.17 |
| 0.75 | 0.76 | 0.77 | 0.72 | 0.71 | 0.89 | 0.14 |

| Pair | Mean ELF where the density is least |
| --- | --- |
| Ti–Cl | 0.34 |
| Ti–Br | 0.38 |
| Al–Br | 0.83 |
| Al–Cl | 0.80 |
| Na–Cl | 0.02 |
| Na–Al | 0.02 |

Only the outer shell of Al counts in this ELF, which raises it beside that element even where a bond is ionic. A high value there doesn't show covalent bonding.

Its maxima above 0.6 that lie over 0.45 Å from every nucleus mark bonding pairs, lone pairs, or the closed outer shell of an anion or a cation. One this close to a heavy atom can lie inside its core. In a void with almost no density the function is unreliable. Those over 0.5 Å beyond the nearest atom's covalent radius aren't listed. This is the highest beside each site.

| Nearest site | ELF | Fractional position | Distance (Å) | Next nearest | Its distance (Å) |
| --- | --- | --- | --- | --- | --- |
| Cl36 | 0.92 | 0.750 0.020 0.926 | 0.79 | Al5 | 2.66 |
| Cl7 | 0.92 | 0.325 0.100 0.926 | 0.78 | Al5 | 2.67 |
| Cl18 | 0.92 | 0.775 0.500 0.426 | 0.78 | Al2 | 2.67 |
| Cl23 | 0.92 | 0.375 0.580 0.417 | 0.77 | Al2 | 2.56 |
| Br4 | 0.91 | 0.400 0.360 0.361 | 0.85 | Al2 | 2.65 |
| Cl22 | 0.91 | 0.450 0.120 0.731 | 0.80 | Al6 | 2.58 |
| Cl9 | 0.91 | 0.850 0.260 0.815 | 0.77 | Al6 | 2.57 |
| Cl25 | 0.91 | 0.900 0.740 0.324 | 0.74 | Al3 | 2.52 |
| Cl17 | 0.91 | 0.100 0.540 0.639 | 0.79 | Al1 | 2.54 |
| Cl6 | 0.91 | 0.475 0.620 0.231 | 0.78 | Al3 | 2.61 |
| Cl1 | 0.90 | 0.100 0.800 0.046 | 0.78 | Al5 | 2.52 |
| Cl27 | 0.90 | 0.700 0.930 0.111 | 0.78 | Al4 | 2.56 |
| Cl35 | 0.90 | 0.000 0.010 0.157 | 0.79 | Al4 | 2.57 |
| Cl11 | 0.90 | 0.725 0.390 0.620 | 0.79 | Al1 | 2.59 |
| Cl19 | 0.90 | 0.025 0.310 0.556 | 0.82 | Al2 | 2.57 |
| Cl34 | 0.90 | 0.325 0.970 0.806 | 0.79 | Al5 | 2.54 |
| Cl14 | 0.90 | 0.575 0.160 0.065 | 0.77 | Al4 | 2.56 |
| Cl21 | 0.90 | 0.975 0.060 0.676 | 0.80 | Al6 | 2.55 |
| Cl31 | 0.90 | 0.650 0.640 0.583 | 0.77 | Al1 | 2.50 |
| Cl3 | 0.90 | 0.975 0.590 0.148 | 0.78 | Al3 | 2.54 |
| Br1 | 0.90 | 0.850 0.460 0.787 | 0.83 | Ti3 | 2.85 |
| Br5 | 0.90 | 0.650 0.060 0.389 | 0.81 | Ti5 | 2.78 |
| Br2 | 0.90 | 0.725 0.740 0.056 | 0.80 | Ti2 | 2.79 |
| Br3 | 0.90 | 0.100 0.640 0.000 | 0.83 | Ti2 | 2.76 |
| Br6 | 0.90 | 0.400 0.710 0.759 | 0.84 | Ti4 | 2.79 |
| Br7 | 0.90 | 0.125 0.220 0.454 | 0.83 | Ti5 | 2.84 |
| Br8 | 0.90 | 0.900 0.880 0.815 | 0.82 | Ti4 | 2.84 |
| Cl24 | 0.90 | 0.600 0.850 0.315 | 0.75 | Ti6 | 2.61 |
| Cl8 | 0.90 | 0.275 0.280 0.898 | 0.78 | Ti3 | 2.58 |
| Cl28 | 0.90 | 0.975 0.790 0.481 | 0.78 | Ti6 | 2.70 |
| Cl2 | 0.90 | 0.950 0.190 0.139 | 0.77 | Ti1 | 2.65 |
| Cl30 | 0.90 | 0.025 0.980 0.574 | 0.79 | Ti4 | 2.70 |
| Cl26 | 0.90 | 0.125 0.020 0.324 | 0.77 | Ti6 | 2.69 |
| Cl10 | 0.90 | 0.175 0.550 0.815 | 0.80 | Ti3 | 2.67 |
| Cl33 | 0.90 | 0.625 0.820 0.537 | 0.77 | Ti6 | 2.70 |
| Cl15 | 0.90 | 0.700 0.340 0.009 | 0.79 | Ti3 | 2.65 |
| Cl13 | 0.90 | 0.950 0.450 0.056 | 0.79 | Ti1 | 2.65 |
| Cl4 | 0.90 | 0.750 0.640 0.870 | 0.77 | Ti2 | 2.71 |
| Cl20 | 0.90 | 0.925 0.690 0.648 | 0.80 | Ti4 | 2.68 |
| Cl5 | 0.90 | 0.400 0.220 0.269 | 0.78 | Ti1 | 2.64 |
| Cl16 | 0.90 | 0.875 0.390 0.278 | 0.79 | Ti1 | 2.64 |
| Cl12 | 0.90 | 0.450 0.490 0.148 | 0.76 | Ti2 | 2.69 |
| Cl32 | 0.90 | 0.725 0.270 0.481 | 0.79 | Ti5 | 2.70 |
| Cl29 | 0.90 | 0.425 0.990 0.648 | 0.77 | Ti5 | 2.72 |
| Al2 | 0.86 | 0.275 0.430 0.398 | 1.03 | Br4 | 1.20 |
| Ti1 | 0.86 | 0.100 0.330 0.194 | 0.50 | Cl5 | 2.00 |
| Ti3 | 0.86 | 0.525 0.390 0.880 | 0.53 | Cl8 | 2.01 |
| Ti5 | 0.86 | 0.500 0.100 0.500 | 0.51 | Cl29 | 2.05 |
| Ti4 | 0.86 | 0.075 0.840 0.694 | 0.53 | Cl30 | 1.99 |
| Ti6 | 0.86 | 0.300 0.870 0.444 | 0.47 | Cl33 | 2.02 |
| Ti2 | 0.86 | 0.525 0.660 0.981 | 0.50 | Br2 | 2.11 |

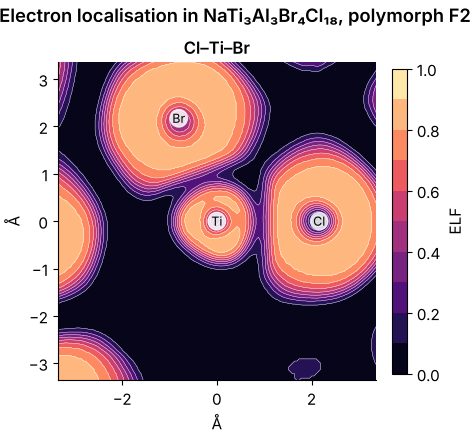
Ordering F2-799 (P1). The electron localisation function of the valence electrons in a plane through Cl–Ti–Br. Atoms within 0.35 Å of a plane are labelled, and values inside their cores mean nothing. Any specks or ragged edges where the density is low are numerical noise.

VASP averages an electron's electrostatic energy in the smooth density over a small sphere round each nucleus. Between atoms of one element, a lower energy tends to bind the core electrons more tightly. It isn't a core level, which also feels exchange and correlation, and the true shape of the atom's own shells inside its sphere. So calculated core levels can split by more or less. These are VASP's values in eV, with the atoms in order of atomic number.

```
 average (electrostatic) potential at core
       1 -52.7211       2 -52.6544       3 -82.7758       4 -83.2321       5 -82.8081
       6 -82.7142       7 -83.2021       8 -82.7862       9-152.8008      10-152.7674
      11-152.2085      12-152.8380      13-152.7683      14-152.6298      15-153.8902
      16-153.2088      17-152.6845      18-153.0428      19-152.6076      20-152.7702
      21-152.7933      22-152.1923      23-153.0445      24-152.7780      25-152.6290
      26-153.8751      27-152.7745      28-152.7939      29-152.1583      30-152.5828
      31-153.8823      32-153.1271      33-152.6927      34-152.9840      35-152.6023
      36-152.9939      37-152.6726      38-152.8089      39-152.3182      40-152.6899
      41-152.9627      42-152.3676      43-152.4996      44-153.8739      45-109.7073
      46-109.5916      47-109.9781      48-109.5860      49-109.4910      50-109.9665
      51 -69.4882      52 -69.2260      53 -69.2098      54 -68.7935      55 -69.1069
      56 -69.2056      57 -69.1005      58 -69.2047
```

| Site | Energy at the core (eV) | Below the element's mean (eV) | Madelung potential of the Bader charges (V) | Of the nominal charges (V) |
| --- | --- | --- | --- | --- |
| Na1 | -52.721 | +0.03 | -6.67 | -8.22 |
| Na2 | -52.654 | -0.03 | -6.86 | -8.72 |
| Ti1 | -109.707 | -0.01 | -16.04 | -30.79 |
| Ti2 | -109.592 | -0.13 | -14.55 | -29.31 |
| Ti3 | -109.978 | +0.26 | -14.51 | -28.72 |
| Ti4 | -109.586 | -0.13 | -14.74 | -29.50 |
| Ti5 | -109.491 | -0.23 | -14.70 | -29.34 |
| Ti6 | -109.966 | +0.25 | -15.12 | -29.16 |
| Al1 | -82.776 | -0.14 | -17.78 | -22.68 |
| Al2 | -83.232 | +0.31 | -16.93 | -21.97 |
| Al3 | -82.808 | -0.11 | -18.54 | -23.77 |
| Al4 | -82.714 | -0.21 | -18.11 | -23.36 |
| Al5 | -83.202 | +0.28 | -17.66 | -22.92 |
| Al6 | -82.786 | -0.13 | -18.58 | -23.73 |
| Br1 | -69.488 | +0.32 | +4.43 | +10.09 |
| Br2 | -69.226 | +0.06 | +4.50 | +9.84 |
| Br3 | -69.210 | +0.04 | +4.16 | +10.02 |
| Br4 | -68.793 | -0.37 | +7.32 | +9.12 |
| Br5 | -69.107 | -0.06 | +3.79 | +9.26 |
| Br6 | -69.206 | +0.04 | +4.03 | +9.91 |
| Br7 | -69.100 | -0.07 | +4.12 | +10.07 |
| Br8 | -69.205 | +0.04 | +4.09 | +9.50 |
| Cl1 | -152.801 | -0.04 | +9.66 | +10.99 |
| Cl2 | -152.767 | -0.07 | +4.37 | +9.75 |
| Cl3 | -152.208 | -0.63 | +8.52 | +10.38 |
| Cl4 | -152.838 | 0.00 | +5.25 | +11.20 |
| Cl5 | -152.768 | -0.07 | +4.52 | +10.14 |
| Cl6 | -152.630 | -0.21 | +9.32 | +10.91 |
| Cl7 | -153.890 | +1.05 | +12.23 | +14.52 |
| Cl8 | -153.209 | +0.37 | +6.62 | +12.66 |
| Cl9 | -152.685 | -0.16 | +9.32 | +11.03 |
| Cl10 | -153.043 | +0.20 | +5.15 | +11.37 |
| Cl11 | -152.608 | -0.23 | +10.12 | +11.88 |
| Cl12 | -152.770 | -0.07 | +4.86 | +11.23 |
| Cl13 | -152.793 | -0.05 | +5.14 | +11.45 |
| Cl14 | -152.192 | -0.65 | +8.06 | +9.74 |
| Cl15 | -153.044 | +0.20 | +5.17 | +11.97 |
| Cl16 | -152.778 | -0.06 | +4.80 | +10.22 |
| Cl17 | -152.629 | -0.21 | +9.46 | +11.16 |
| Cl18 | -153.875 | +1.03 | +12.08 | +14.40 |
| Cl19 | -152.774 | -0.07 | +9.76 | +11.64 |
| Cl20 | -152.794 | -0.05 | +4.24 | +9.71 |
| Cl21 | -152.158 | -0.68 | +8.29 | +10.29 |
| Cl22 | -152.583 | -0.26 | +9.11 | +10.85 |
| Cl23 | -153.882 | +1.04 | +12.58 | +15.19 |
| Cl24 | -153.127 | +0.29 | +6.42 | +12.23 |
| Cl25 | -152.693 | -0.15 | +9.02 | +10.57 |
| Cl26 | -152.984 | +0.14 | +5.19 | +11.23 |
| Cl27 | -152.602 | -0.24 | +9.56 | +10.85 |
| Cl28 | -152.994 | +0.15 | +5.35 | +11.74 |
| Cl29 | -152.673 | -0.17 | +4.99 | +11.51 |
| Cl30 | -152.809 | -0.03 | +5.63 | +12.53 |
| Cl31 | -152.318 | -0.52 | +8.37 | +10.17 |
| Cl32 | -152.690 | -0.15 | +5.33 | +11.33 |
| Cl33 | -152.963 | +0.12 | +5.31 | +11.97 |
| Cl34 | -152.368 | -0.47 | +8.51 | +9.97 |
| Cl35 | -152.500 | -0.34 | +9.15 | +10.67 |
| Cl36 | -153.874 | +1.03 | +11.80 | +13.79 |

The Madelung potentials are Ewald sums over point charges at the other nuclei. A higher one binds electrons more tightly, but it leaves out the atom's own charge and the shapes of its neighbours, so it need not follow small shifts. Their energy, E = ½ Σ qV, is -5.67 eV per atom with the Bader charges and -14.04 with the nominal ones.

### Ordering F2-251 (P1)

The cell has 58 atoms, and these vectors in Å, which fix the axes x, y and z and all fractional coordinates: a₁ = (6.4604, 0.0046, 0.0115); a₂ = (1.4676, 16.5729, 0.0694); a₃ = (0.9935, 7.6212, 16.2540). The density is that of r²SCAN+rVV10 in VASP at 600 eV, on a 3×1×1 mesh of k-points, and is tabulated on a grid of 108×288×300 points.

```
       N       E                     dE             d eps       ncg     rms          rms(c)
DAV:   1    -0.550078139376E+03   -0.55008E+03   -0.10680E+01  1800   0.180E+01    0.799E+00
DAV:   2    -0.549690226431E+03    0.38791E+00   -0.21582E+00  1920   0.165E+01    0.613E+00
DAV:   3    -0.549254827063E+03    0.43540E+00   -0.46741E-01  1784   0.106E+01    0.345E+00
DAV:   4    -0.549252901271E+03    0.19258E-02   -0.15214E-01  1920   0.273E+00    0.734E-01
DAV:   5    -0.549252158793E+03    0.74248E-03   -0.49131E-02  1872   0.183E+00    0.561E-01
DAV:   6    -0.549248067409E+03    0.40914E-02   -0.56559E-03  1864   0.771E-01    0.346E-01
DAV:   7    -0.549247856507E+03    0.21090E-03   -0.22703E-03  1936   0.172E-01    0.174E-01
DAV:   8    -0.549247811114E+03    0.45392E-04   -0.32176E-04  1600   0.983E-02    0.725E-02
DAV:   9    -0.549247783769E+03    0.27346E-04   -0.43366E-05  1032   0.720E-02    0.245E-02
DAV:  10    -0.549247778056E+03    0.57123E-05   -0.43610E-05   912   0.487E-02
   1 F= -.54924778E+03 E0= -.54924778E+03  d E =-.137638E-43
```

This is critic2's table, with the atoms in order of atomic number. Volumes are in bohr³, each of 0.14818 Å³. The last column has the valence electrons in each basin, and the columns cp, ncp and mult, which label the sites, aren't used. Nor are Pop and Lap, the sums of the whole density and its Laplacian, which the cusps spoil.

```
* Integrated atomic properties
# Integrable properties 1 to 4
# Id   cp   ncp   Name  Z   mult     Volume            Pop             Lap          electrons
  1    1    1      Na   11  --   6.48634553E+01  1.00426544E+01 -7.52992935E-01  6.11261005E+00
  2    2    2      Na   11  --   6.43902992E+01  1.01283144E+01  2.14924874E-01  6.11510797E+00
  3    3    3      Al   13  --   3.18607010E+01  1.05874915E+01  5.92032611E-01  6.11217943E-01
  4    4    4      Al   13  --   3.26610650E+01  1.06802773E+01  4.42926564E-01  6.08647544E-01
  5    5    5      Al   13  --   3.24873354E+01  1.04535693E+01  2.47235076E-01  6.09200449E-01
  6    6    6      Al   13  --   3.25096626E+01  1.06049533E+01 -6.58754861E-01  6.12689760E-01
  7    7    7      Al   13  --   3.26613543E+01  1.06213473E+01  4.43173400E-01  6.08722256E-01
  8    8    8      Al   13  --   3.25919341E+01  1.04207352E+01  1.44002342E-01  6.09838529E-01
  9    9    9      Cl   17  --   2.33035761E+02  1.93467393E+01 -1.87079842E+00  7.79964471E+00
  10   10   10     Cl   17  --   2.39492277E+02  1.75774210E+01 -7.97037303E-01  7.79181428E+00
  11   11   11     Cl   17  --   2.25238685E+02  1.72385741E+01  5.15633468E-01  7.52019236E+00
  12   12   12     Cl   17  --   2.44256966E+02  1.78698002E+01 -1.08174795E+00  7.50903828E+00
  13   13   13     Cl   17  --   2.36051249E+02  1.79529567E+01 -2.59409082E+00  7.80810760E+00
  14   14   14     Cl   17  --   2.39296516E+02  1.84176850E+01 -1.04289334E+00  7.82850097E+00
  15   15   15     Cl   17  --   2.62949290E+02  1.75632637E+01  1.62448487E-01  7.56449627E+00
  16   16   16     Cl   17  --   2.67155004E+02  1.81246016E+01  3.17786559E-01  7.81317751E+00
  17   17   17     Cl   17  --   2.35510348E+02  1.75531381E+01  1.27849557E-01  7.81197911E+00
  18   18   18     Cl   17  --   2.45062528E+02  1.73137491E+01 -1.06153347E+00  7.51508932E+00
  19   19   19     Cl   17  --   2.29071530E+02  1.71198197E+01  1.10631001E+00  7.49405621E+00
  20   20   20     Cl   17  --   3.15153360E+02  1.76716213E+01  1.27477806E+00  7.79218533E+00
  21   21   21     Cl   17  --   2.32082927E+02  1.74829122E+01  1.13316650E+00  7.50576983E+00
  22   22   22     Cl   17  --   2.26309601E+02  1.74550546E+01  7.46608010E-01  7.50337110E+00
  23   23   23     Cl   17  --   2.34985794E+02  1.79169907E+01 -9.73241971E-01  7.51278712E+00
  24   24   24     Cl   17  --   2.37998382E+02  1.75884700E+01  1.45276617E+00  7.77868201E+00
  25   25   25     Cl   17  --   2.53904543E+02  1.92933232E+01  1.53367870E+00  7.81184881E+00
  26   26   26     Cl   17  --   2.21152211E+02  1.77585825E+01  1.05002200E+00  7.82210373E+00
  27   27   27     Cl   17  --   2.33984385E+02  1.75685625E+01 -2.38450691E-01  7.79930788E+00
  28   28   28     Cl   17  --   2.40870451E+02  1.77242001E+01  6.89418687E-02  7.79149190E+00
  29   29   29     Cl   17  --   2.47397396E+02  1.73923325E+01 -2.78679424E-01  7.51035166E+00
  30   30   30     Cl   17  --   2.39849825E+02  1.73167118E+01 -2.23261455E-01  7.50872377E+00
  31   31   31     Cl   17  --   2.31648009E+02  1.75262651E+01  7.35618182E-01  7.80745694E+00
  32   32   32     Cl   17  --   2.19570274E+02  1.79760779E+01 -1.08651573E+00  7.83223435E+00
  33   33   33     Cl   17  --   2.65657973E+02  1.74888730E+01  5.96152580E-01  7.56138803E+00
  34   34   34     Cl   17  --   2.45709784E+02  1.89237524E+01 -1.16972105E+00  7.81092557E+00
  35   35   35     Cl   17  --   2.62557999E+02  1.74396004E+01 -1.31299916E+00  7.49365468E+00
  36   36   36     Cl   17  --   2.43965197E+02  1.77295973E+01  1.25523270E-01  7.80918909E+00
  37   37   37     Cl   17  --   2.23080276E+02  1.73222798E+01 -1.60963112E+00  7.51379721E+00
  38   38   38     Cl   17  --   2.72692769E+02  1.80481941E+01  5.61720987E-01  7.79434724E+00
  39   39   39     Cl   17  --   2.28844242E+02  1.74648673E+01  3.45190704E-01  7.50895516E+00
  40   40   40     Cl   17  --   2.30220395E+02  1.72758177E+01  4.64939169E-01  7.50753828E+00
  41   41   41     Cl   17  --   2.31752455E+02  1.71697753E+01 -5.80112998E-01  7.50846171E+00
  42   42   42     Cl   17  --   2.38743586E+02  1.76983731E+01  2.39724892E-01  7.78134754E+00
  43   43   43     Cl   17  --   2.69810313E+02  1.81485239E+01  4.91868603E-01  7.80812777E+00
  44   44   44     Cl   17  --   2.27181601E+02  1.75543653E+01  3.20188326E-01  7.82173143E+00
  45   45   45     Ti   22  --   6.97692000E+01  1.99376649E+01  4.24684884E-01  1.00727323E+01
  46   46   46     Ti   22  --   6.66090094E+01  1.95890521E+01 -3.16332485E-01  9.99153049E+00
  47   47   47     Ti   22  --   6.90620384E+01  1.97533793E+01  3.42641573E-01  1.00766924E+01
  48   48   48     Ti   22  --   6.80343535E+01  1.96961369E+01  2.26776509E-01  1.00335486E+01
  49   49   49     Ti   22  --   6.80526031E+01  2.00519899E+01 -8.01026836E-02  1.00322730E+01
  50   50   50     Ti   22  --   6.90058683E+01  1.96598930E+01  2.42655304E-02  1.00770299E+01
  51   51   51     Br   35  --   3.14117042E+02  3.50135329E+01  9.30065969E-01  7.43905326E+00
  52   52   52     Br   35  --   2.76496435E+02  3.42834261E+01 -2.65737125E+00  7.42803611E+00
  53   53   53     Br   35  --   2.71313071E+02  3.45403649E+01  5.84294229E-01  7.45038361E+00
  54   54   54     Br   35  --   3.03232960E+02  3.40493519E+01 -1.60930794E-01  7.41713664E+00
  55   55   55     Br   35  --   2.75193979E+02  3.40929166E+01  2.04754259E-02  7.43232955E+00
  56   56   56     Br   35  --   2.88642588E+02  3.48588930E+01  3.11524221E+00  7.44618644E+00
  57   57   57     Br   35  --   2.57518442E+02  3.40195738E+01  1.54913274E-02  7.43583246E+00
  58   58   58     Br   35  --   2.66430265E+02  3.40885015E+01 -5.91948722E-01  7.42732619E+00
------------------------------------------------------------------------------------------------
  Sum                            1.17197476E+04  1.11618689E+03 -1.88996596E-11  4.12000000E+02
```

critic2 took 39.3 s, reading the grids included, with 16 threads (Intel(R) Xeon(R) Processor @ 2.80GHz).

The basins hold 412.000 of the cell's 412 valence electrons, and fill 1736.69 of its 1736.69 Å³. An atom's charge is the valence count that the calculation gives it, less the electrons N in its basin. Its radius is that of a sphere of the basin's volume.

| Site | Atoms | Fractional position | Valence | N | Charge (e) | Volume (Å³) | Radius (Å) |
| --- | --- | --- | --- | --- | --- | --- | --- |
| Na1 | 1 | 0.262 0.317 0.702 | 7 | 6.113 | +0.887 | 9.61 | 1.32 |
| Na2 | 1 | 0.297 0.804 0.203 | 7 | 6.115 | +0.885 | 9.54 | 1.32 |
| Ti1 | 1 | 0.067 0.305 0.201 | 12 | 10.073 | +1.927 | 10.34 | 1.35 |
| Ti2 | 1 | 0.524 0.639 0.003 | 12 | 9.992 | +2.008 | 9.87 | 1.33 |
| Ti3 | 1 | 0.483 0.416 0.868 | 12 | 10.077 | +1.923 | 10.23 | 1.35 |
| Ti4 | 1 | 0.038 0.818 0.705 | 12 | 10.034 | +1.966 | 10.08 | 1.34 |
| Ti5 | 1 | 0.517 0.134 0.500 | 12 | 10.032 | +1.968 | 10.08 | 1.34 |
| Ti6 | 1 | 0.335 0.874 0.416 | 12 | 10.077 | +1.923 | 10.23 | 1.35 |
| Al1 | 1 | 0.446 0.520 0.571 | 3 | 0.611 | +2.389 | 4.72 | 1.04 |
| Al2 | 1 | 0.175 0.442 0.434 | 3 | 0.609 | +2.391 | 4.84 | 1.05 |
| Al3 | 1 | 0.849 0.623 0.265 | 3 | 0.609 | +2.391 | 4.81 | 1.05 |
| Al4 | 1 | 0.361 0.023 0.091 | 3 | 0.613 | +2.387 | 4.82 | 1.05 |
| Al5 | 1 | 0.138 0.953 0.940 | 3 | 0.609 | +2.391 | 4.84 | 1.05 |
| Al6 | 1 | 0.811 0.134 0.769 | 3 | 0.610 | +2.390 | 4.83 | 1.05 |
| Br1 | 1 | 0.924 0.192 0.182 | 7 | 7.439 | -0.439 | 46.55 | 2.23 |
| Br2 | 1 | 0.215 0.523 0.855 | 7 | 7.428 | -0.428 | 40.97 | 2.14 |
| Br3 | 1 | 0.068 0.432 0.077 | 7 | 7.450 | -0.450 | 40.20 | 2.13 |
| Br4 | 1 | 0.626 0.366 0.997 | 7 | 7.417 | -0.417 | 44.93 | 2.21 |
| Br5 | 1 | 0.894 0.703 0.690 | 7 | 7.432 | -0.432 | 40.78 | 2.14 |
| Br6 | 1 | 0.072 0.777 0.466 | 7 | 7.446 | -0.446 | 42.77 | 2.17 |
| Br7 | 1 | 0.513 0.016 0.629 | 7 | 7.436 | -0.436 | 38.16 | 2.09 |
| Br8 | 1 | 0.550 0.859 0.520 | 7 | 7.427 | -0.427 | 39.48 | 2.11 |
| Cl1 | 1 | 0.093 0.841 0.053 | 7 | 7.800 | -0.800 | 34.53 | 2.02 |
| Cl2 | 1 | 0.032 0.592 0.180 | 7 | 7.792 | -0.792 | 35.49 | 2.04 |
| Cl3 | 1 | 0.707 0.613 0.909 | 7 | 7.520 | -0.520 | 33.38 | 2.00 |
| Cl4 | 1 | 0.386 0.264 0.240 | 7 | 7.509 | -0.509 | 36.20 | 2.05 |
| Cl5 | 1 | 0.524 0.646 0.243 | 7 | 7.808 | -0.808 | 34.98 | 2.03 |
| Cl6 | 1 | 0.242 0.067 0.960 | 7 | 7.829 | -0.829 | 35.46 | 2.04 |
| Cl7 | 1 | 0.360 0.301 0.861 | 7 | 7.564 | -0.564 | 38.97 | 2.10 |
| Cl8 | 1 | 0.919 0.236 0.797 | 7 | 7.813 | -0.813 | 39.59 | 2.11 |
| Cl9 | 1 | 0.614 0.394 0.605 | 7 | 7.812 | -0.812 | 34.90 | 2.03 |
| Cl10 | 1 | 0.720 0.471 0.772 | 7 | 7.515 | -0.515 | 36.31 | 2.05 |
| Cl11 | 1 | 0.541 0.519 0.118 | 7 | 7.494 | -0.494 | 33.94 | 2.01 |
| Cl12 | 1 | 0.476 0.138 0.087 | 7 | 7.792 | -0.792 | 46.70 | 2.23 |
| Cl13 | 1 | 0.647 0.749 0.017 | 7 | 7.506 | -0.506 | 34.39 | 2.02 |
| Cl14 | 1 | 0.202 0.674 0.965 | 7 | 7.503 | -0.503 | 33.54 | 2.00 |
| Cl15 | 1 | 0.878 0.337 0.291 | 7 | 7.513 | -0.513 | 34.82 | 2.03 |
| Cl16 | 1 | 0.354 0.418 0.345 | 7 | 7.779 | -0.779 | 35.27 | 2.03 |
| Cl17 | 1 | 0.186 0.503 0.653 | 7 | 7.812 | -0.812 | 37.62 | 2.08 |
| Cl18 | 1 | 0.854 0.498 0.389 | 7 | 7.822 | -0.822 | 32.77 | 1.99 |
| Cl19 | 1 | 0.124 0.336 0.550 | 7 | 7.799 | -0.799 | 34.67 | 2.02 |
| Cl20 | 1 | 0.999 0.104 0.685 | 7 | 7.792 | -0.792 | 35.69 | 2.04 |
| Cl21 | 1 | 0.701 0.096 0.413 | 7 | 7.510 | -0.510 | 36.66 | 2.06 |
| Cl22 | 1 | 0.358 0.777 0.744 | 7 | 7.509 | -0.509 | 35.54 | 2.04 |
| Cl23 | 1 | 0.487 0.155 0.747 | 7 | 7.808 | -0.808 | 34.33 | 2.02 |
| Cl24 | 1 | 0.298 0.556 0.447 | 7 | 7.832 | -0.832 | 32.54 | 1.98 |
| Cl25 | 1 | 0.520 0.840 0.325 | 7 | 7.561 | -0.561 | 39.37 | 2.11 |
| Cl26 | 1 | 0.963 0.722 0.294 | 7 | 7.811 | -0.811 | 36.41 | 2.06 |
| Cl27 | 1 | 0.207 0.011 0.357 | 7 | 7.494 | -0.494 | 38.91 | 2.10 |
| Cl28 | 1 | 0.587 0.916 0.104 | 7 | 7.809 | -0.809 | 36.15 | 2.05 |
| Cl29 | 1 | 0.032 0.933 0.586 | 7 | 7.514 | -0.514 | 33.06 | 1.99 |
| Cl30 | 1 | 0.628 0.628 0.543 | 7 | 7.794 | -0.794 | 40.41 | 2.13 |
| Cl31 | 1 | 0.656 0.244 0.509 | 7 | 7.509 | -0.509 | 33.91 | 2.01 |
| Cl32 | 1 | 0.198 0.171 0.459 | 7 | 7.508 | -0.508 | 34.12 | 2.01 |
| Cl33 | 1 | 0.856 0.849 0.796 | 7 | 7.508 | -0.508 | 34.34 | 2.02 |
| Cl34 | 1 | 0.329 0.931 0.853 | 7 | 7.781 | -0.781 | 35.38 | 2.04 |
| Cl35 | 1 | 0.102 0.972 0.171 | 7 | 7.808 | -0.808 | 39.98 | 2.12 |
| Cl36 | 1 | 0.819 0.008 0.893 | 7 | 7.822 | -0.822 | 33.66 | 2.00 |

For an error bar the charges were found again in r²SCAN with lighter settings: 500 eV, a 2×1×1 mesh, a grid of 90×240×250 points and no rVV10.

```
* Integrated atomic properties
# Integrable properties 1 to 4
# Id   cp   ncp   Name  Z   mult     Volume            Pop             Lap          electrons
  1    1    1      Na   11  --   6.50049515E+01  9.97178006E+00  5.77608530E-01  6.11211172E+00
  2    2    2      Na   11  --   6.45388273E+01  1.00183529E+01 -2.73094078E-01  6.11466941E+00
  3    3    3      Al   13  --   3.20484804E+01  1.07964831E+01  7.81846145E-01  6.15601744E-01
  4    4    4      Al   13  --   3.28597295E+01  1.04415221E+01  5.41053557E-02  6.12836325E-01
  5    5    5      Al   13  --   3.27087085E+01  1.03249637E+01 -1.01766240E+00  6.13494478E-01
  6    6    6      Al   13  --   3.27043999E+01  1.03199142E+01 -6.59552190E-01  6.17081304E-01
  7    7    7      Al   13  --   3.28645540E+01  1.03813401E+01 -7.89605908E-01  6.12915689E-01
  8    8    8      Al   13  --   3.28050039E+01  1.06108718E+01 -1.44661618E+00  6.14000852E-01
  9    9    9      Cl   17  --   2.32925348E+02  1.74857329E+01 -1.48460675E+00  7.79823411E+00
  10   10   10     Cl   17  --   2.39410674E+02  1.87747560E+01  1.47143492E+00  7.79057008E+00
  11   11   11     Cl   17  --   2.25052440E+02  1.73833496E+01  1.00016583E+00  7.51890145E+00
  12   12   12     Cl   17  --   2.44297774E+02  1.73351903E+01  9.51291275E-01  7.50870588E+00
  13   13   13     Cl   17  --   2.35931422E+02  1.87424555E+01 -2.66497066E+00  7.80686765E+00
  14   14   14     Cl   17  --   2.39378287E+02  1.91709512E+01  6.44571486E-01  7.82712847E+00
  15   15   15     Cl   17  --   2.62989853E+02  1.71646945E+01  1.40931501E-01  7.56385722E+00
  16   16   16     Cl   17  --   2.67066191E+02  1.75277631E+01  2.25021949E+00  7.81224074E+00
  17   17   17     Cl   17  --   2.35457378E+02  1.78297682E+01  1.70397233E+00  7.81074002E+00
  18   18   18     Cl   17  --   2.44899449E+02  1.83922542E+01 -2.84735523E+00  7.51389581E+00
  19   19   19     Cl   17  --   2.28958821E+02  1.70391609E+01  2.05702482E-01  7.49276576E+00
  20   20   20     Cl   17  --   3.15042420E+02  1.80809537E+01  1.25757766E+00  7.79062981E+00
  21   21   21     Cl   17  --   2.32004288E+02  1.76585178E+01  1.86138492E+00  7.50498632E+00
  22   22   22     Cl   17  --   2.26286522E+02  1.78106480E+01  4.03751117E+00  7.50257191E+00
  23   23   23     Cl   17  --   2.34930408E+02  1.74337847E+01 -1.10984443E-01  7.51224797E+00
  24   24   24     Cl   17  --   2.37974318E+02  1.77020059E+01 -3.02718555E-01  7.77737314E+00
  25   25   25     Cl   17  --   2.53854229E+02  1.77718769E+01 -2.11438241E+00  7.81051915E+00
  26   26   26     Cl   17  --   2.21087488E+02  1.76162393E+01  5.08974613E-02  7.82052911E+00
  27   27   27     Cl   17  --   2.33864512E+02  1.75895099E+01 -1.65387303E+00  7.79788206E+00
  28   28   28     Cl   17  --   2.40746234E+02  1.83456577E+01 -6.46235791E-01  7.79006557E+00
  29   29   29     Cl   17  --   2.47353812E+02  1.79058103E+01  4.26185845E-01  7.50981091E+00
  30   30   30     Cl   17  --   2.39804762E+02  1.74022955E+01  1.58662507E-01  7.50791479E+00
  31   31   31     Cl   17  --   2.31518014E+02  1.87864295E+01 -1.67422940E+00  7.80622199E+00
  32   32   32     Cl   17  --   2.19584364E+02  1.76799326E+01 -8.64130864E-01  7.83075286E+00
  33   33   33     Cl   17  --   2.65731009E+02  1.75584029E+01  1.16926896E+00  7.56088231E+00
  34   34   34     Cl   17  --   2.45615930E+02  1.73860325E+01  9.78751404E-01  7.80983764E+00
  35   35   35     Cl   17  --   2.62574851E+02  1.70862055E+01 -1.07564073E+00  7.49279583E+00
  36   36   36     Cl   17  --   2.43842397E+02  1.99320021E+01 -6.55754937E-01  7.80791368E+00
  37   37   37     Cl   17  --   2.22926369E+02  1.73414175E+01  1.80644793E+00  7.51237398E+00
  38   38   38     Cl   17  --   2.72650801E+02  1.72475158E+01 -3.30922723E-01  7.79281206E+00
  39   39   39     Cl   17  --   2.28784682E+02  1.76927648E+01  5.74650905E-01  7.50856779E+00
  40   40   40     Cl   17  --   2.30240140E+02  1.84505513E+01  2.09884037E+00  7.50731155E+00
  41   41   41     Cl   17  --   2.31672732E+02  1.90775307E+01  7.13230457E-01  7.50758501E+00
  42   42   42     Cl   17  --   2.38674770E+02  1.72589899E+01  7.16543372E-02  7.77984677E+00
  43   43   43     Cl   17  --   2.69689226E+02  1.77398751E+01 -2.56826964E-01  7.80682119E+00
  44   44   44     Cl   17  --   2.27092451E+02  1.80887885E+01 -8.62126917E-01  7.82027483E+00
  45   45   45     Ti   22  --   6.98961412E+01  1.96834011E+01 -4.44497865E-01  1.00745235E+01
  46   46   46     Ti   22  --   6.67730221E+01  2.06596586E+01 -9.15748620E-01  9.99471829E+00
  47   47   47     Ti   22  --   6.91973287E+01  1.96949545E+01 -3.80464839E-01  1.00796099E+01
  48   48   48     Ti   22  --   6.81724346E+01  1.90384149E+01 -4.67563643E-01  1.00359338E+01
  49   49   49     Ti   22  --   6.81938147E+01  1.95826750E+01 -7.71409434E-01  1.00346123E+01
  50   50   50     Ti   22  --   6.91145275E+01  2.05579751E+01 -2.82897229E-02  1.00794783E+01
  51   51   51     Br   35  --   3.13984141E+02  3.47273143E+01  3.83492694E-03  7.43949487E+00
  52   52   52     Br   35  --   2.76473790E+02  3.38711426E+01  4.31096305E-01  7.42750958E+00
  53   53   53     Br   35  --   2.71332264E+02  3.50652006E+01 -1.07863286E+00  7.45078603E+00
  54   54   54     Br   35  --   3.03404689E+02  3.56858236E+01 -4.99857164E-01  7.41635451E+00
  55   55   55     Br   35  --   2.75215820E+02  3.38427380E+01  4.27806119E-01  7.43248710E+00
  56   56   56     Br   35  --   2.88481219E+02  3.38751886E+01 -1.44760950E-01  7.44587393E+00
  57   57   57     Br   35  --   2.57643002E+02  3.57919588E+01  4.70930390E-01  7.43641487E+00
  58   58   58     Br   35  --   2.66416349E+02  3.40731242E+01  1.41934251E-01  7.42705771E+00
------------------------------------------------------------------------------------------------
  Sum                            1.17197476E+04  1.12250461E+03 -1.03154429E-11  4.12000002E+02
```

critic2 took 18.2 s, reading the grids included, with 16 threads (AMD EPYC).

Then they were found with those settings in the hybrid HSE06.

```
       N       E                     dE             d eps       ncg     rms          rms(c)
DAV:   1    -0.304182708726E+03   -0.30418E+03   -0.65461E+00  1504   0.191E+01    0.114E+01
DAV:   2    -0.303949999312E+03    0.23271E+00   -0.78492E-01  1768   0.566E+00    0.136E+01
DAV:   3    -0.303975341841E+03   -0.25343E-01   -0.27111E-01  1824   0.302E+00    0.111E+01
DAV:   4    -0.303975477271E+03   -0.13543E-03   -0.36853E-02  1440   0.995E-01    0.841E+00
DAV:   5    -0.303966533810E+03    0.89435E-02   -0.61416E-03   904   0.755E-01    0.631E+00
DAV:   6    -0.303968023732E+03   -0.14899E-02   -0.19900E-02  1144   0.375E-01    0.472E+00
DAV:   7    -0.303967335113E+03    0.68862E-03   -0.11570E-03   656   0.406E-01    0.353E+00
DAV:   8    -0.303967259135E+03    0.75978E-04   -0.13853E-03   560   0.224E-01    0.265E+00
DAV:   9    -0.303967233488E+03    0.25647E-04   -0.75075E-04   528   0.272E-01    0.198E+00
DAV:  10    -0.303967230883E+03    0.26046E-05   -0.74470E-04   528   0.176E-01    0.148E+00
DAV:  11    -0.303967257522E+03   -0.26638E-04   -0.53530E-04   528   0.246E-01    0.111E+00
DAV:  12    -0.303967287779E+03   -0.30257E-04   -0.45994E-04   528   0.152E-01    0.825E-01
DAV:  13    -0.303967318037E+03   -0.30259E-04   -0.37012E-04   528   0.198E-01    0.614E-01
DAV:  14    -0.303967342884E+03   -0.24847E-04   -0.29449E-04   528   0.126E-01
   1 F= -.30396734E+03 E0= -.30396734E+03  d E =-.371389E-21
```

```
* Integrated atomic properties
# Integrable properties 1 to 4
# Id   cp   ncp   Name  Z   mult     Volume            Pop             Lap          electrons
  1    1    1      Na   11  --   6.53195589E+01  9.97437566E+00  6.51804687E-01  6.11438719E+00
  2    2    2      Na   11  --   6.48487454E+01  1.00210395E+01 -1.91875811E-01  6.11703799E+00
  3    3    3      Al   13  --   3.26372638E+01  1.08168254E+01  8.00411988E-01  6.35206833E-01
  4    4    4      Al   13  --   3.34668957E+01  1.04616350E+01  1.62064653E-01  6.32164449E-01
  5    5    5      Al   13  --   3.33206465E+01  1.03452771E+01 -9.51152049E-01  6.33048819E-01
  6    6    6      Al   13  --   3.33153627E+01  1.03403093E+01 -5.94185219E-01  6.36731110E-01
  7    7    7      Al   13  --   3.34741690E+01  1.04014854E+01 -7.28012978E-01  6.32292196E-01
  8    8    8      Al   13  --   3.34193514E+01  1.06312483E+01 -1.31400895E+00  6.33577179E-01
  9    9    9      Cl   17  --   2.32599449E+02  1.74799031E+01 -1.39979843E+00  7.79232932E+00
  10   10   10     Cl   17  --   2.39061271E+02  1.87697257E+01  1.45912676E+00  7.78540822E+00
  11   11   11     Cl   17  --   2.25094592E+02  1.73992176E+01  8.16309728E-01  7.53478307E+00
  12   12   12     Cl   17  --   2.44338318E+02  1.73496665E+01  9.58760059E-01  7.52351155E+00
  13   13   13     Cl   17  --   2.35543873E+02  1.87366666E+01 -2.94884385E+00  7.80108066E+00
  14   14   14     Cl   17  --   2.39261963E+02  1.91631870E+01  5.46558921E-01  7.81919417E+00
  15   15   15     Cl   17  --   2.63158674E+02  1.71770062E+01 -8.39826789E-02  7.57654490E+00
  16   16   16     Cl   17  --   2.66783824E+02  1.75225522E+01  2.08535724E+00  7.80703255E+00
  17   17   17     Cl   17  --   2.35313922E+02  1.78243368E+01  1.76161854E+00  7.80534536E+00
  18   18   18     Cl   17  --   2.45023020E+02  1.84066523E+01 -2.76250098E+00  7.52882800E+00
  19   19   19     Cl   17  --   2.29143648E+02  1.70555815E+01  3.80370981E-01  7.50894811E+00
  20   20   20     Cl   17  --   3.14617123E+02  1.80763787E+01  1.14821604E+00  7.78612214E+00
  21   21   21     Cl   17  --   2.32353566E+02  1.76743994E+01  1.55201969E+00  7.52072350E+00
  22   22   22     Cl   17  --   2.26481813E+02  1.78268767E+01  3.99876299E+00  7.51870522E+00
  23   23   23     Cl   17  --   2.35134706E+02  1.74481849E+01 -1.63616754E-01  7.52695790E+00
  24   24   24     Cl   17  --   2.37645442E+02  1.76967288E+01 -2.71634103E-01  7.77182611E+00
  25   25   25     Cl   17  --   2.53538493E+02  1.77666854E+01 -2.08058067E+00  7.80559405E+00
  26   26   26     Cl   17  --   2.20871790E+02  1.76083179E+01  5.45516350E-02  7.81245092E+00
  27   27   27     Cl   17  --   2.33501028E+02  1.75835314E+01 -1.62440722E+00  7.79166280E+00
  28   28   28     Cl   17  --   2.40404083E+02  1.83407126E+01 -6.68610604E-01  7.78478082E+00
  29   29   29     Cl   17  --   2.47430131E+02  1.79210496E+01  4.14610214E-01  7.52491119E+00
  30   30   30     Cl   17  --   2.39975408E+02  1.74175519E+01  2.01580819E-01  7.52380815E+00
  31   31   31     Cl   17  --   2.31154241E+02  1.87809343E+01 -1.56180907E+00  7.80047118E+00
  32   32   32     Cl   17  --   2.19334047E+02  1.76718703E+01 -1.00786016E+00  7.82260689E+00
  33   33   33     Cl   17  --   2.66114055E+02  1.75709455E+01  1.16717559E+00  7.57370417E+00
  34   34   34     Cl   17  --   2.45208983E+02  1.73807071E+01  8.42462564E-01  7.80459626E+00
  35   35   35     Cl   17  --   2.62753589E+02  1.71010420E+01 -1.06989578E+00  7.50801885E+00
  36   36   36     Cl   17  --   2.43527243E+02  1.99263722E+01 -4.95886453E-01  7.80231481E+00
  37   37   37     Cl   17  --   2.22906414E+02  1.73565564E+01  1.80740749E+00  7.52792476E+00
  38   38   38     Cl   17  --   2.72487954E+02  1.72430672E+01 -3.67081525E-01  7.78879602E+00
  39   39   39     Cl   17  --   2.29042567E+02  1.77075341E+01  4.39532322E-01  7.52317305E+00
  40   40   40     Cl   17  --   2.30390215E+02  1.84654873E+01  2.06019573E+00  7.52202310E+00
  41   41   41     Cl   17  --   2.31932210E+02  1.90926226E+01  6.16896437E-01  7.52326550E+00
  42   42   42     Cl   17  --   2.38345404E+02  1.72537204E+01  3.16178649E-02  7.77465000E+00
  43   43   43     Cl   17  --   2.69353899E+02  1.77343548E+01 -3.02746063E-01  7.80122868E+00
  44   44   44     Cl   17  --   2.26886764E+02  1.80809907E+01 -7.68044232E-01  7.81229054E+00
  45   45   45     Ti   22  --   6.94373665E+01  1.96259640E+01 -4.79760576E-01  1.00152109E+01
  46   46   46     Ti   22  --   6.61835813E+01  2.05936166E+01 -5.88912654E-01  9.93149994E+00
  47   47   47     Ti   22  --   6.87266710E+01  1.96344229E+01 -2.03913348E-01  1.00193946E+01
  48   48   48     Ti   22  --   6.76527868E+01  1.89770521E+01 -4.73295679E-01  9.97467119E+00
  49   49   49     Ti   22  --   6.76764585E+01  1.95216426E+01 -6.41301630E-01  9.97352506E+00
  50   50   50     Ti   22  --   6.86681726E+01  2.04994407E+01 -2.31150449E-02  1.00197761E+01
  51   51   51     Br   35  --   3.14428500E+02  3.47418177E+01  5.22513197E-02  7.45449983E+00
  52   52   52     Br   35  --   2.76667873E+02  3.38859676E+01  3.82129985E-01  7.44291705E+00
  53   53   53     Br   35  --   2.71373471E+02  3.50791329E+01 -1.07225864E+00  7.46508337E+00
  54   54   54     Br   35  --   3.03813010E+02  3.57005689E+01 -3.94888394E-01  7.43161858E+00
  55   55   55     Br   35  --   2.75558231E+02  3.38587586E+01  4.62417049E-01  7.44917585E+00
  56   56   56     Br   35  --   2.88659112E+02  3.38887117E+01 -1.41971598E-01  7.45994512E+00
  57   57   57     Br   35  --   2.57914248E+02  3.58069404E+01  4.24391367E-01  7.45106216E+00
  58   58   58     Br   35  --   2.66472362E+02  3.40871475E+01  9.73484896E-02  7.44156368E+00
------------------------------------------------------------------------------------------------
  Sum                            1.17197476E+04  1.12250450E+03  1.94161215E-11  4.12000002E+02
```

The error bar is the root of the sum of the squares of the two changes in each element's mean. It covers the settings and the choice between these two functionals, and not the choice of how to divide space.

| Element | First run (e) | Lighter settings (e) | HSE06 (e) | ± |
| --- | --- | --- | --- | --- |
| Na | +0.886 | +0.887 | +0.884 | 0.002 |
| Ti | +1.953 | +1.950 | +2.011 | 0.061 |
| Al | +2.390 | +2.386 | +2.366 | 0.020 |
| Br | -0.435 | -0.435 | -0.449 | 0.015 |
| Cl | -0.676 | -0.675 | -0.679 | 0.004 |

Hirshfeld's rule divides space otherwise. It shares the density at each point among the atoms in proportion to their free, neutral densities, and usually gives smaller charges. Here it was applied to the smooth valence density of the first run.

```
* Integrated atomic properties
# Integrable properties 1 to 4
# Id   cp   ncp   Name  Z   mult     Volume            Pop             Lap          electrons
  1    1    1      Na   11  --   1.77662070E+02  1.07516618E+01  1.62656703E+00  6.81514171E+00
  2    2    2      Na   11  --   1.77723194E+02  1.08359113E+01  1.60626963E+00  6.81590007E+00
  3    3    3      Al   13  --   1.88235409E+02  1.26757117E+01  3.23258360E+00  2.71723310E+00
  4    4    4      Al   13  --   1.78163827E+02  1.27378796E+01  3.22190408E+00  2.68247446E+00
  5    5    5      Al   13  --   1.83419478E+02  1.25286224E+01  3.22461788E+00  2.70161022E+00
  6    6    6      Al   13  --   2.20393842E+02  1.26837451E+01  3.21597614E+00  2.70935273E+00
  7    7    7      Al   13  --   1.82289869E+02  1.26798976E+01  3.22940916E+00  2.68330752E+00
  8    8    8      Al   13  --   1.86375398E+02  1.24957799E+01  3.22067995E+00  2.70197110E+00
  9    9    9      Cl   17  --   1.77824122E+02  1.86711282E+01 -1.11605730E+00  7.11966066E+00
  10   10   10     Cl   17  --   1.87338795E+02  1.69402446E+01 -9.86508721E-01  7.14922770E+00
  11   11   11     Cl   17  --   1.85094746E+02  1.68216855E+01 -7.61734820E-01  7.10904417E+00
  12   12   12     Cl   17  --   2.01251824E+02  1.74621693E+01 -7.19802763E-01  7.10709951E+00
  13   13   13     Cl   17  --   1.76721476E+02  1.72829073E+01 -1.11340414E+00  7.13411844E+00
  14   14   14     Cl   17  --   1.79351993E+02  1.76074957E+01 -1.37324988E+00  7.01385429E+00
  15   15   15     Cl   17  --   2.01288489E+02  1.70899485E+01 -8.86498392E-01  7.09714171E+00
  16   16   16     Cl   17  --   1.98854185E+02  1.74570087E+01 -1.11593643E+00  7.14179087E+00
  17   17   17     Cl   17  --   1.80682150E+02  1.68797625E+01 -1.10652222E+00  7.13481857E+00
  18   18   18     Cl   17  --   1.96928322E+02  1.68881428E+01 -7.76210522E-01  7.09523645E+00
  19   19   19     Cl   17  --   1.90990057E+02  1.67144373E+01 -7.11284456E-01  7.09452165E+00
  20   20   20     Cl   17  --   2.34387537E+02  1.70533220E+01 -9.44563621E-01  7.16818370E+00
  21   21   21     Cl   17  --   1.90309947E+02  1.70721074E+01 -7.34880350E-01  7.10088061E+00
  22   22   22     Cl   17  --   1.87508041E+02  1.70463823E+01 -7.26839766E-01  7.10053475E+00
  23   23   23     Cl   17  --   1.94191763E+02  1.75109040E+01 -7.19386542E-01  7.11236493E+00
  24   24   24     Cl   17  --   1.90308094E+02  1.69603516E+01 -9.37321544E-01  7.14479083E+00
  25   25   25     Cl   17  --   1.93265292E+02  1.86214289E+01 -1.11066949E+00  7.13624365E+00
  26   26   26     Cl   17  --   1.69043762E+02  1.69525470E+01 -1.36296521E+00  7.01166093E+00
  27   27   27     Cl   17  --   1.77830079E+02  1.68901474E+01 -1.10976256E+00  7.11650017E+00
  28   28   28     Cl   17  --   1.89278670E+02  1.70894097E+01 -9.82657266E-01  7.15128901E+00
  29   29   29     Cl   17  --   2.05377756E+02  1.69900709E+01 -7.06979752E-01  7.11373787E+00
  30   30   30     Cl   17  --   1.96119628E+02  1.69072890E+01 -7.28246757E-01  7.10505374E+00
  31   31   31     Cl   17  --   1.76313381E+02  1.68608322E+01 -1.10181253E+00  7.13799177E+00
  32   32   32     Cl   17  --   1.66816767E+02  1.71615124E+01 -1.38529178E+00  7.01306770E+00
  33   33   33     Cl   17  --   2.01412726E+02  1.70170205E+01 -8.98818972E-01  7.09544325E+00
  34   34   34     Cl   17  --   1.85594988E+02  1.82558170E+01 -1.10905687E+00  7.13910143E+00
  35   35   35     Cl   17  --   2.11522234E+02  1.70340805E+01 -7.15306508E-01  7.09388745E+00
  36   36   36     Cl   17  --   1.87798639E+02  1.70647032E+01 -1.08216890E+00  7.14081821E+00
  37   37   37     Cl   17  --   1.83286129E+02  1.68980243E+01 -7.77637463E-01  7.09532450E+00
  38   38   38     Cl   17  --   2.10467565E+02  1.74240471E+01 -9.71598497E-01  7.16472277E+00
  39   39   39     Cl   17  --   1.88921879E+02  1.70581946E+01 -7.18878341E-01  7.10807724E+00
  40   40   40     Cl   17  --   1.90106403E+02  1.68661913E+01 -7.22591419E-01  7.10368360E+00
  41   41   41     Cl   17  --   1.91621309E+02  1.67622644E+01 -7.21778044E-01  7.10670479E+00
  42   42   42     Cl   17  --   1.90113336E+02  1.70723194E+01 -9.38890388E-01  7.14956367E+00
  43   43   43     Cl   17  --   2.08052911E+02  1.74815606E+01 -1.08454769E+00  7.13740145E+00
  44   44   44     Cl   17  --   1.72810404E+02  1.67535897E+01 -1.34862321E+00  7.01660124E+00
  45   45   45     Ti   22  --   2.39464929E+02  2.15220723E+01  2.70220528E+00  1.16150951E+01
  46   46   46     Ti   22  --   2.21754672E+02  2.12124213E+01  2.84304151E+00  1.15911449E+01
  47   47   47     Ti   22  --   2.54087453E+02  2.13210610E+01  2.65243701E+00  1.16016847E+01
  48   48   48     Ti   22  --   2.26943163E+02  2.13014217E+01  2.75737538E+00  1.16056444E+01
  49   49   49     Ti   22  --   2.23104509E+02  2.16561422E+01  2.77351654E+00  1.16035672E+01
  50   50   50     Ti   22  --   2.52466702E+02  2.12292238E+01  2.66143629E+00  1.16040733E+01
  51   51   51     Br   35  --   2.73328849E+02  3.46448651E+01 -5.58046607E-01  7.08571558E+00
  52   52   52     Br   35  --   2.38319082E+02  3.39072694E+01 -5.82671633E-01  7.06770828E+00
  53   53   53     Br   35  --   2.31124632E+02  3.41576906E+01 -6.04082643E-01  7.08332723E+00
  54   54   54     Br   35  --   2.55848371E+02  3.36730835E+01 -5.89589480E-01  7.05684825E+00
  55   55   55     Br   35  --   2.41411061E+02  3.37291949E+01 -5.41084824E-01  7.08399780E+00
  56   56   56     Br   35  --   2.45555821E+02  3.44709722E+01 -6.15627397E-01  7.07387240E+00
  57   57   57     Br   35  --   2.23865178E+02  3.36422101E+01 -5.75603282E-01  7.07434826E+00
  58   58   58     Br   35  --   2.29424654E+02  3.37110062E+01 -5.92830489E-01  7.06583891E+00
------------------------------------------------------------------------------------------------
  Sum                            1.17197476E+04  1.11618689E+03 -1.52690860E-10  4.12000000E+02
```

critic2 took 67.4 s, reading the grids included, with 16 threads (Intel(R) Xeon(R) Processor @ 2.80GHz).

| Element | Valence | Mean N | Hirshfeld charge (e) | Bader charge (e) |
| --- | --- | --- | --- | --- |
| Na | 7 | 6.816 | +0.184 | +0.886 |
| Ti | 12 | 11.604 | +0.396 | +1.953 |
| Al | 3 | 2.699 | +0.301 | +2.390 |
| Br | 7 | 7.074 | -0.074 | -0.435 |
| Cl | 7 | 7.110 | -0.110 | -0.676 |

The nominal charges are oxidation states that were assumed with the composition, and not calculated, so they need not be this structure's. Against them the mean Bader charges are Na +0.89 for +1 (89%), Ti +1.95 for +4 (49%), Al +2.39 for +3 (80%), Br -0.43 for -1 (43%) and Cl -0.68 for -1 (68%).

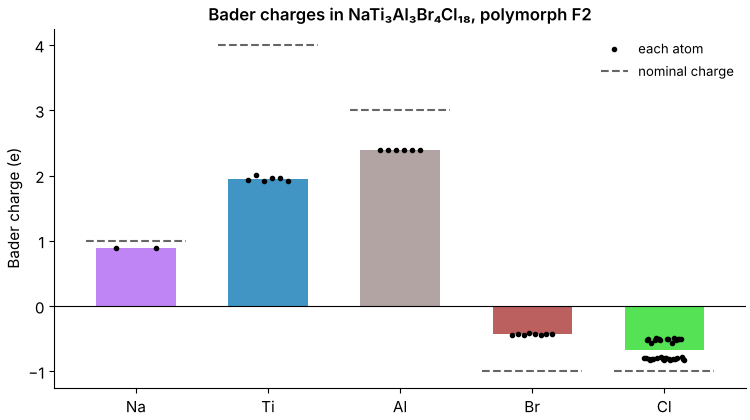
Ordering F2-251 (P1). The Bader charge of each atom (dots) and each element's mean (bars), with the assumed nominal charges (dashed).

Neighbours are pairs with no third atom in the sphere that they span, and within 1.2 times either atom's nearest distance, with each distance scaled by the two covalent radii. A contact with under a fifth of the density of the densest one between the same elements is left out, as is one whose line dips twice. Along each pair's straight line the density of all electrons was interpolated, and its least value found. That lies close to the bond critical point of an unbent bond. It is low where closed shells touch, and higher where electrons are shared. Its place divides the distance into two radii.

| Pair | Distance (Å) | In the cell | Least density (e/Å³) | First radius (Å) | Second radius (Å) |
| --- | --- | --- | --- | --- | --- |
| Ti6–Cl27 | 2.166 | 1 | 0.733 | 1.02 | 1.15 |
| Ti2–Cl11 | 2.168 | 1 | 0.728 | 1.02 | 1.15 |
| Ti1–Cl4 | 2.172 | 1 | 0.721 | 1.02 | 1.15 |
| Ti2–Cl14 | 2.172 | 1 | 0.720 | 1.02 | 1.15 |
| Ti4–Cl22 | 2.172 | 1 | 0.721 | 1.02 | 1.15 |
| Ti2–Cl13 | 2.173 | 1 | 0.719 | 1.00 | 1.17 |
| Ti5–Cl32 | 2.173 | 1 | 0.719 | 1.02 | 1.15 |
| Ti4–Cl29 | 2.174 | 1 | 0.718 | 1.02 | 1.15 |
| Ti5–Cl31 | 2.174 | 1 | 0.717 | 1.00 | 1.17 |
| Ti3–Cl10 | 2.175 | 1 | 0.716 | 1.00 | 1.17 |
| Ti4–Cl33 | 2.176 | 1 | 0.714 | 1.00 | 1.18 |
| Ti5–Cl21 | 2.177 | 1 | 0.713 | 1.00 | 1.18 |
| Ti1–Cl15 | 2.178 | 1 | 0.711 | 1.00 | 1.18 |
| Ti2–Cl3 | 2.179 | 1 | 0.708 | 1.00 | 1.18 |
| Ti6–Cl25 | 2.200 | 1 | 0.675 | 1.01 | 1.19 |
| Ti3–Cl7 | 2.203 | 1 | 0.669 | 1.01 | 1.19 |
| Ti3–Br4 | 2.304 | 1 | 0.639 | 1.06 | 1.24 |
| Ti6–Br8 | 2.308 | 1 | 0.633 | 1.06 | 1.25 |
| Ti3–Br2 | 2.310 | 1 | 0.631 | 1.06 | 1.25 |
| Ti5–Br7 | 2.315 | 1 | 0.623 | 1.06 | 1.25 |
| Ti1–Br3 | 2.318 | 1 | 0.619 | 1.07 | 1.25 |
| Ti6–Br6 | 2.319 | 1 | 0.619 | 1.07 | 1.25 |
| Ti1–Br1 | 2.320 | 1 | 0.617 | 1.07 | 1.25 |
| Ti4–Br5 | 2.320 | 1 | 0.618 | 1.07 | 1.25 |
| Al2–Cl16 | 2.074 | 1 | 0.562 | 0.79 | 1.29 |
| Al5–Cl34 | 2.076 | 1 | 0.558 | 0.79 | 1.29 |
| Al3–Cl2 | 2.083 | 1 | 0.549 | 0.79 | 1.29 |
| Al4–Cl12 | 2.084 | 1 | 0.547 | 0.79 | 1.29 |
| Al6–Cl20 | 2.085 | 1 | 0.546 | 0.79 | 1.29 |
| Al1–Cl30 | 2.090 | 1 | 0.541 | 0.79 | 1.30 |
| Al2–Cl19 | 2.105 | 1 | 0.520 | 0.80 | 1.31 |
| Al5–Cl1 | 2.107 | 1 | 0.519 | 0.80 | 1.31 |
| Al1–Cl9 | 2.121 | 1 | 0.503 | 0.81 | 1.32 |
| Al3–Cl5 | 2.123 | 1 | 0.498 | 0.81 | 1.32 |
| Al4–Cl35 | 2.123 | 1 | 0.502 | 0.81 | 1.32 |
| Al6–Cl23 | 2.123 | 1 | 0.500 | 0.81 | 1.32 |
| Al1–Cl17 | 2.126 | 1 | 0.499 | 0.81 | 1.32 |
| Al3–Cl26 | 2.130 | 1 | 0.491 | 0.81 | 1.32 |
| Al4–Cl28 | 2.131 | 1 | 0.493 | 0.81 | 1.32 |
| Al6–Cl8 | 2.134 | 1 | 0.488 | 0.81 | 1.32 |
| Al2–Cl24 | 2.236 | 1 | 0.385 | 0.83 | 1.41 |
| Al5–Cl6 | 2.238 | 1 | 0.385 | 0.83 | 1.41 |
| Al5–Cl36 | 2.241 | 1 | 0.381 | 0.83 | 1.41 |
| Al2–Cl18 | 2.242 | 1 | 0.380 | 0.83 | 1.41 |
| Al1–Cl24 | 2.292 | 1 | 0.331 | 0.85 | 1.44 |
| Al3–Cl18 | 2.296 | 1 | 0.332 | 0.85 | 1.45 |
| Al4–Cl6 | 2.298 | 1 | 0.327 | 0.85 | 1.45 |
| Al6–Cl36 | 2.304 | 1 | 0.325 | 0.85 | 1.45 |
| Na2–Cl5 | 2.715 | 1 | 0.095 | 1.11 | 1.60 |
| Na2–Cl26 | 2.717 | 1 | 0.097 | 1.11 | 1.60 |
| Na2–Cl28 | 2.752 | 1 | 0.093 | 1.13 | 1.62 |
| Na1–Cl23 | 2.753 | 1 | 0.087 | 1.13 | 1.62 |
| Na1–Cl8 | 2.787 | 1 | 0.083 | 1.14 | 1.64 |
| Na1–Cl19 | 2.805 | 1 | 0.076 | 1.15 | 1.65 |
| Na2–Cl35 | 2.805 | 1 | 0.083 | 1.15 | 1.65 |
| Na1–Cl9 | 2.826 | 1 | 0.079 | 1.16 | 1.67 |
| Na1–Cl17 | 2.838 | 1 | 0.077 | 1.14 | 1.70 |
| Na1–Cl7 | 2.858 | 1 | 0.067 | 1.17 | 1.69 |
| Na2–Cl1 | 2.859 | 1 | 0.067 | 1.17 | 1.69 |
| Na2–Cl25 | 2.992 | 1 | 0.049 | 1.23 | 1.77 |
| Na2–Al4 | 3.371 | 1 | 0.052 | 1.28 | 2.09 |
| Na1–Al1 | 3.451 | 1 | 0.048 | 1.28 | 2.17 |

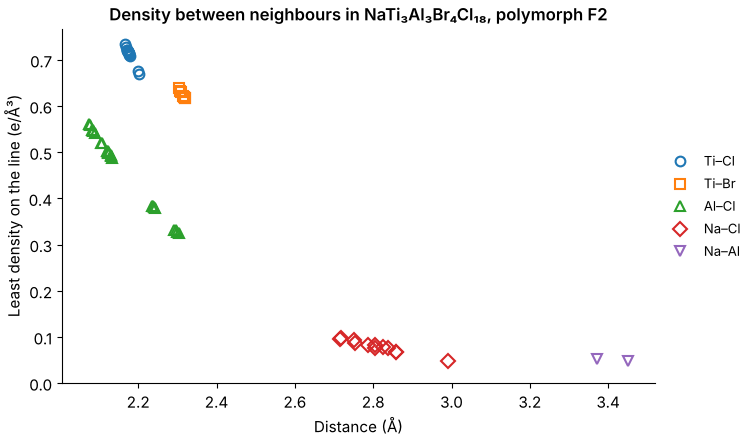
Ordering F2-251 (P1). The least electron density on the straight line between each pair of neighbours, against their distance.

This is the density in e/Å³ along the densest contact of each pair of elements, against the share of the way from the first atom to the second.

| Share | Ti–Cl, 2.17 Å | Ti–Br, 2.30 Å | Al–Cl, 2.07 Å | Na–Cl, 2.72 Å | Na–Al, 3.37 Å |
| --- | --- | --- | --- | --- | --- |
| 0.15 | 11.2 | 10.4 | 17.2 | 7.24 | 3.36 |
| 0.20 | 7.84 | 7.04 | 5.98 | 2.5 | 0.896 |
| 0.25 | 4.74 | 3.94 | 2.11 | 0.865 | 0.257 |
| 0.30 | 2.57 | 2.03 | 0.906 | 0.32 | 0.0927 |
| 0.35 | 1.42 | 1.11 | 0.593 | 0.143 | 0.0551 |
| 0.40 | 0.906 | 0.74 | 0.572 | 0.0977 | 0.054 |
| 0.45 | 0.741 | 0.64 | 0.659 | 0.111 | 0.0643 |
| 0.50 | 0.766 | 0.679 | 0.806 | 0.163 | 0.0804 |
| 0.55 | 0.909 | 0.806 | 1 | 0.258 | 0.101 |
| 0.60 | 1.15 | 1 | 1.26 | 0.42 | 0.124 |
| 0.65 | 1.46 | 1.28 | 1.56 | 0.682 | 0.15 |
| 0.70 | 1.81 | 1.7 | 1.88 | 1.07 | 0.178 |
| 0.75 | 2.16 | 2.81 | 2.21 | 1.58 | 0.228 |
| 0.80 | 3.14 | 7.66 | 3.58 | 2.08 | 0.495 |
| 0.85 | 10.5 | 29.8 | 12.9 | 3.77 | 2.29 |

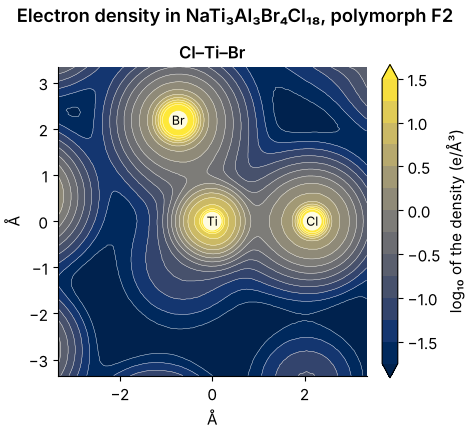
Ordering F2-251 (P1). The density of all electrons in a plane through Cl–Ti–Br, with contours a quarter of a decade apart. Atoms within 0.35 Å of a plane are labelled.

The electron localisation function, ELF, is near 1 where electrons pair, 0.5 in a uniform gas, and near 0 between closed shells. It was found from the smooth valence orbitals on a grid of 40×100×108 points, so it is only qualitative near a nucleus, and means nothing inside the cores. These are its values along the same lines.

| Share | Ti–Cl | Ti–Br | Al–Cl | Na–Cl | Na–Al |
| --- | --- | --- | --- | --- | --- |
| 0.25 | 0.78 | 0.76 | 0.43 | 0.34 | 0.16 |
| 0.30 | 0.65 | 0.59 | 0.64 | 0.17 | 0.02 |
| 0.35 | 0.43 | 0.36 | 0.76 | 0.03 | 0.01 |
| 0.40 | 0.26 | 0.26 | 0.82 | 0.02 | 0.03 |
| 0.45 | 0.29 | 0.35 | 0.85 | 0.11 | 0.05 |
| 0.50 | 0.48 | 0.57 | 0.86 | 0.48 | 0.07 |
| 0.55 | 0.70 | 0.74 | 0.87 | 0.77 | 0.10 |
| 0.60 | 0.81 | 0.82 | 0.86 | 0.85 | 0.13 |
| 0.65 | 0.84 | 0.83 | 0.84 | 0.89 | 0.16 |
| 0.70 | 0.82 | 0.82 | 0.80 | 0.90 | 0.17 |
| 0.75 | 0.76 | 0.77 | 0.71 | 0.89 | 0.14 |

| Pair | Mean ELF where the density is least |
| --- | --- |
| Ti–Cl | 0.33 |
| Ti–Br | 0.39 |
| Al–Cl | 0.80 |
| Na–Cl | 0.02 |
| Na–Al | 0.02 |

Only the outer shell of Al counts in this ELF, which raises it beside that element even where a bond is ionic. A high value there doesn't show covalent bonding.

Its maxima above 0.6 that lie over 0.45 Å from every nucleus mark bonding pairs, lone pairs, or the closed outer shell of an anion or a cation. One this close to a heavy atom can lie inside its core. In a void with almost no density the function is unreliable. Those over 0.5 Å beyond the nearest atom's covalent radius aren't listed. This is the highest beside each site.

| Nearest site | ELF | Fractional position | Distance (Å) | Next nearest | Its distance (Å) |
| --- | --- | --- | --- | --- | --- |
| Cl36 | 0.92 | 0.750 0.020 0.926 | 0.80 | Al5 | 2.63 |
| Cl24 | 0.92 | 0.350 0.590 0.407 | 0.77 | Al2 | 2.65 |
| Cl6 | 0.92 | 0.325 0.090 0.926 | 0.78 | Al5 | 2.59 |
| Cl18 | 0.92 | 0.775 0.510 0.417 | 0.77 | Al3 | 2.60 |
| Cl23 | 0.91 | 0.450 0.130 0.722 | 0.79 | Al6 | 2.54 |
| Cl5 | 0.91 | 0.475 0.610 0.231 | 0.81 | Al3 | 2.57 |
| Cl26 | 0.91 | 0.875 0.750 0.306 | 0.78 | Al3 | 2.54 |
| Cl17 | 0.91 | 0.100 0.540 0.639 | 0.75 | Al1 | 2.55 |
| Cl8 | 0.91 | 0.850 0.250 0.824 | 0.75 | Al6 | 2.55 |
| Cl19 | 0.91 | 0.150 0.290 0.546 | 0.79 | Al2 | 2.48 |
| Cl35 | 0.90 | 0.075 0.990 0.204 | 0.77 | Al4 | 2.58 |
| Cl1 | 0.90 | 0.975 0.830 0.065 | 0.80 | Al5 | 2.54 |
| Cl28 | 0.90 | 0.700 0.930 0.102 | 0.77 | Al4 | 2.53 |
| Cl9 | 0.90 | 0.725 0.390 0.620 | 0.77 | Al1 | 2.56 |
| Cl12 | 0.90 | 0.400 0.180 0.074 | 0.77 | Al4 | 2.54 |
| Cl16 | 0.90 | 0.375 0.460 0.306 | 0.77 | Al2 | 2.49 |
| Cl2 | 0.90 | 0.000 0.550 0.176 | 0.79 | Al3 | 2.51 |
| Cl34 | 0.90 | 0.300 0.960 0.806 | 0.80 | Al5 | 2.54 |
| Cl20 | 0.90 | 0.975 0.060 0.685 | 0.76 | Al6 | 2.47 |
| Cl30 | 0.90 | 0.625 0.650 0.574 | 0.79 | Al1 | 2.56 |
| Br4 | 0.90 | 0.550 0.350 0.037 | 0.81 | Ti3 | 2.79 |
| Br6 | 0.90 | 0.950 0.790 0.454 | 0.82 | Ti6 | 2.86 |
| Br1 | 0.90 | 0.000 0.170 0.157 | 0.82 | Ti1 | 2.76 |
| Br8 | 0.90 | 0.575 0.810 0.556 | 0.81 | Ti6 | 2.78 |
| Br3 | 0.90 | 0.975 0.470 0.065 | 0.80 | Ti1 | 2.82 |
| Br5 | 0.90 | 0.975 0.670 0.676 | 0.83 | Ti4 | 2.80 |
| Br7 | 0.90 | 0.575 0.020 0.667 | 0.84 | Ti5 | 2.80 |
| Br2 | 0.90 | 0.225 0.570 0.815 | 0.81 | Ti3 | 2.75 |
| Cl25 | 0.90 | 0.625 0.860 0.306 | 0.78 | Ti6 | 2.71 |
| Cl7 | 0.90 | 0.325 0.260 0.898 | 0.76 | Ti3 | 2.70 |
| Cl29 | 0.90 | 0.050 0.980 0.583 | 0.77 | Ti4 | 2.65 |
| Cl21 | 0.90 | 0.675 0.060 0.398 | 0.79 | Ti5 | 2.72 |
| Cl10 | 0.90 | 0.825 0.450 0.769 | 0.75 | Ti3 | 2.70 |
| Cl11 | 0.90 | 0.475 0.510 0.157 | 0.77 | Ti2 | 2.70 |
| Cl27 | 0.90 | 0.250 0.050 0.361 | 0.76 | Ti6 | 2.67 |
| Cl33 | 0.90 | 0.875 0.890 0.806 | 0.79 | Ti4 | 2.69 |
| Cl14 | 0.90 | 0.125 0.700 0.981 | 0.77 | Ti2 | 2.67 |
| Cl4 | 0.90 | 0.425 0.220 0.278 | 0.79 | Ti1 | 2.71 |
| Cl32 | 0.90 | 0.100 0.160 0.491 | 0.80 | Ti5 | 2.70 |
| Cl15 | 0.90 | 0.925 0.360 0.315 | 0.78 | Ti1 | 2.66 |
| Cl3 | 0.90 | 0.750 0.650 0.870 | 0.76 | Ti2 | 2.66 |
| Cl31 | 0.90 | 0.675 0.290 0.472 | 0.78 | Ti5 | 2.70 |
| Cl22 | 0.90 | 0.400 0.770 0.787 | 0.79 | Ti4 | 2.71 |
| Cl13 | 0.90 | 0.700 0.790 0.981 | 0.80 | Ti2 | 2.73 |
| Ti2 | 0.86 | 0.600 0.630 0.009 | 0.51 | Cl3 | 2.02 |
| Ti1 | 0.86 | 0.100 0.330 0.204 | 0.50 | Cl4 | 2.05 |
| Ti5 | 0.86 | 0.525 0.160 0.472 | 0.50 | Cl31 | 2.04 |
| Ti4 | 0.86 | 0.050 0.790 0.731 | 0.50 | Cl22 | 2.00 |
| Ti3 | 0.86 | 0.525 0.440 0.870 | 0.51 | Cl10 | 2.01 |
| Ti6 | 0.86 | 0.400 0.890 0.407 | 0.50 | Cl25 | 2.07 |

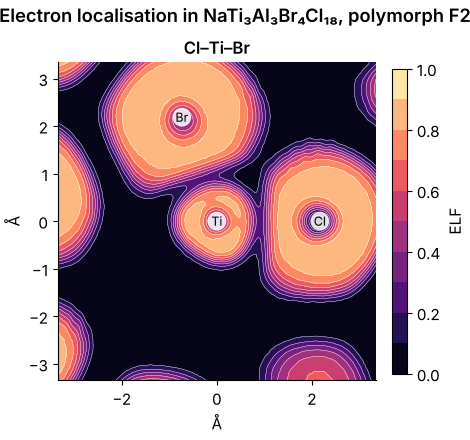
Ordering F2-251 (P1). The electron localisation function of the valence electrons in a plane through Cl–Ti–Br. Atoms within 0.35 Å of a plane are labelled, and values inside their cores mean nothing. Any specks or ragged edges where the density is low are numerical noise.

VASP averages an electron's electrostatic energy in the smooth density over a small sphere round each nucleus. Between atoms of one element, a lower energy tends to bind the core electrons more tightly. It isn't a core level, which also feels exchange and correlation, and the true shape of the atom's own shells inside its sphere. So calculated core levels can split by more or less. These are VASP's values in eV, with the atoms in order of atomic number.

```
 average (electrostatic) potential at core
       1 -52.6821       2 -52.6256       3 -82.7677       4 -83.1696       5 -82.7850
       6 -82.6850       7 -83.1568       8 -82.7545       9-152.7210      10-152.1848
      11-152.8631      12-152.6766      13-152.6221      14-153.8483      15-153.1414
      16-152.6529      17-152.5890      18-153.0362      19-152.7937      20-152.1707
      21-152.8226      22-152.8149      23-152.6785      24-152.3275      25-152.6254
      26-153.8700      27-152.7602      28-152.1439      29-152.6823      30-152.8384
      31-152.5446      32-153.8690      33-153.0342      34-152.6748      35-152.8881
      36-152.5613      37-152.8436      38-152.3092      39-152.6783      40-152.6718
      41-152.8272      42-152.3352      43-152.4845      44-153.8260      45-109.4970
      46-109.7400      47-109.8462      48-109.6928      49-109.5382      50-109.7451
      51 -69.0893      52 -69.4044      53 -69.1302      54 -69.4085      55 -69.2593
      56 -69.3412      57 -69.0818      58 -69.3093
```

| Site | Energy at the core (eV) | Below the element's mean (eV) | Madelung potential of the Bader charges (V) | Of the nominal charges (V) |
| --- | --- | --- | --- | --- |
| Na1 | -52.682 | +0.03 | -6.69 | -8.15 |
| Na2 | -52.626 | -0.03 | -6.83 | -8.45 |
| Ti1 | -109.497 | -0.18 | -15.02 | -29.90 |
| Ti2 | -109.740 | +0.06 | -15.63 | -30.38 |
| Ti3 | -109.846 | +0.17 | -13.95 | -28.53 |
| Ti4 | -109.693 | +0.02 | -15.21 | -30.26 |
| Ti5 | -109.538 | -0.14 | -15.19 | -29.61 |
| Ti6 | -109.745 | +0.07 | -14.11 | -28.43 |
| Al1 | -82.768 | -0.12 | -17.83 | -22.80 |
| Al2 | -83.170 | +0.28 | -17.57 | -22.36 |
| Al3 | -82.785 | -0.10 | -18.59 | -23.72 |
| Al4 | -82.685 | -0.20 | -18.06 | -23.14 |
| Al5 | -83.157 | +0.27 | -17.73 | -22.81 |
| Al6 | -82.754 | -0.13 | -18.61 | -23.73 |
| Br1 | -69.089 | -0.16 | +3.41 | +8.77 |
| Br2 | -69.404 | +0.15 | +4.18 | +9.80 |
| Br3 | -69.130 | -0.12 | +4.16 | +9.91 |
| Br4 | -69.409 | +0.16 | +4.23 | +10.38 |
| Br5 | -69.259 | +0.01 | +3.35 | +8.02 |
| Br6 | -69.341 | +0.09 | +4.32 | +10.23 |
| Br7 | -69.082 | -0.17 | +3.97 | +9.95 |
| Br8 | -69.309 | +0.06 | +4.35 | +10.57 |
| Cl1 | -152.721 | -0.07 | +9.50 | +11.13 |
| Cl2 | -152.185 | -0.60 | +8.40 | +10.33 |
| Cl3 | -152.863 | +0.07 | +5.22 | +10.58 |
| Cl4 | -152.677 | -0.11 | +4.63 | +10.81 |
| Cl5 | -152.622 | -0.17 | +9.28 | +11.05 |
| Cl6 | -153.848 | +1.06 | +12.24 | +14.63 |
| Cl7 | -153.141 | +0.35 | +6.60 | +12.73 |
| Cl8 | -152.653 | -0.14 | +9.29 | +11.14 |
| Cl9 | -152.589 | -0.20 | +10.06 | +11.90 |
| Cl10 | -153.036 | +0.25 | +5.56 | +11.41 |
| Cl11 | -152.794 | 0.00 | +4.90 | +10.91 |
| Cl12 | -152.171 | -0.62 | +8.17 | +9.80 |
| Cl13 | -152.823 | +0.03 | +5.35 | +11.00 |
| Cl14 | -152.815 | +0.03 | +5.10 | +10.82 |
| Cl15 | -152.679 | -0.11 | +4.81 | +10.86 |
| Cl16 | -152.327 | -0.46 | +8.47 | +10.55 |
| Cl17 | -152.625 | -0.16 | +9.48 | +11.08 |
| Cl18 | -153.870 | +1.08 | +12.00 | +14.38 |
| Cl19 | -152.760 | -0.03 | +9.68 | +11.64 |
| Cl20 | -152.144 | -0.65 | +8.26 | +10.18 |
| Cl21 | -152.682 | -0.11 | +4.82 | +10.86 |
| Cl22 | -152.838 | +0.05 | +5.03 | +10.65 |
| Cl23 | -152.545 | -0.24 | +9.12 | +10.83 |
| Cl24 | -153.869 | +1.08 | +12.54 | +15.06 |
| Cl25 | -153.034 | +0.24 | +6.39 | +12.46 |
| Cl26 | -152.675 | -0.11 | +9.03 | +10.61 |
| Cl27 | -152.888 | +0.10 | +5.16 | +11.74 |
| Cl28 | -152.561 | -0.23 | +9.58 | +11.14 |
| Cl29 | -152.844 | +0.05 | +5.58 | +12.01 |
| Cl30 | -152.309 | -0.48 | +8.39 | +9.89 |
| Cl31 | -152.678 | -0.11 | +5.27 | +11.39 |
| Cl32 | -152.672 | -0.12 | +5.10 | +11.55 |
| Cl33 | -152.827 | +0.04 | +5.00 | +10.56 |
| Cl34 | -152.335 | -0.45 | +8.38 | +10.00 |
| Cl35 | -152.484 | -0.30 | +9.25 | +11.01 |
| Cl36 | -153.826 | +1.04 | +11.72 | +13.88 |

The Madelung potentials are Ewald sums over point charges at the other nuclei. A higher one binds electrons more tightly, but it leaves out the atom's own charge and the shapes of its neighbours, so it need not follow small shifts. Their energy, E = ½ Σ qV, is -5.68 eV per atom with the Bader charges and -14.04 with the nominal ones.

### Means over the orderings

The weights are scaled to add to one: 0.370, 0.323 and 0.307. The spread is the weighted standard deviation.

| Element | Bader charge (e) | Spread between orderings (e) | Volume (Å³) |
| --- | --- | --- | --- |
| Na | +0.887 | 0.000 | 9.58 |
| Ti | +1.956 | 0.004 | 10.11 |
| Al | +2.389 | 0.002 | 4.82 |
| Br | -0.451 | 0.020 | 40.98 |
| Cl | -0.673 | 0.004 | 36.13 |

| Pair | Distance (Å) | Least density (e/Å³) | Orderings that have it |
| --- | --- | --- | --- |
| Ti–Cl | 2.176 | 0.714 | F2-411 (P1), F2-799 (P1) and F2-251 (P1) |
| Ti–Br | 2.316 | 0.622 | F2-411 (P1), F2-799 (P1) and F2-251 (P1) |
| Al–Cl | 2.163 | 0.463 | F2-411 (P1), F2-799 (P1) and F2-251 (P1) |
| Na–Cl | 2.810 | 0.079 | F2-411 (P1), F2-799 (P1) and F2-251 (P1) |
| Na–Al | 3.419 | 0.049 | F2-411 (P1), F2-799 (P1) and F2-251 (P1) |
| Al–Br | 2.226 | 0.498 | F2-799 (P1) |

## Inelastic neutron scattering of polymorph F2

The phonons here are calculated in the learned interatomic potential that was used for the structure search.

A neutron that creates a phonon loses that phonon's energy, so the scattering at each momentum transfer Q maps the spectrum. For one mode of angular frequency ω and eigenvector e, the strength is |Σ b·exp(−Q·U·Q/2)·(Q·e)/√m|²·(n + 1)·ħ/(2ω). Σ runs over the primitive cell's N atoms, b is the natural element's coherent scattering length in pymatgen's table, U the atom's mean square displacement, m its mass and n the mode's occupation. The dynamical matrix is taken at Q with the atoms' positions in its phases, so e already holds the phase factor through which the atoms interfere. S(Q, E) is the sum of the strengths in an energy bin, averaged over the directions of Q, and divided by N and by the bin's width. Modes under 0.1 THz are left out.

Polymorph F2 is an ensemble of orderings. This covers ordering F2-411 (P1, 58 atoms), ordering F2-799 (P1, 58 atoms), ordering F2-251 (P1, 58 atoms) and ordering F2-568 (P1, 58 atoms), which stand for 26%, 23%, 22% and 18% of its weight at 300 K, each for itself and for any uncalculated orderings that are assigned to it.

### Ordering F2-411

The phonons are the learned potential's, from a supercell of 1276 atoms. In each of 40 shells of Q, 0.25 1/Å thick, 100 vectors were drawn at random. The table gives S(Q, E) in thousandths of fm² per meV and atom, averaged over ranges of Q in 1/Å. Empty rows are skipped. Below the optical modes the scattering comes from few of the vectors, and is the least sure. Warming fills the low modes, but its thermal factor also weakens every one-phonon line, so the warm spectrum can lie under the cold one at high energies.

| Energy (meV) | 20 K, Q 0 to 2 | 20 K, Q 2 to 4 | 20 K, Q 4 to 6 | 20 K, Q 6 to 8 | 20 K, Q 8 to 10 | 300 K, Q 2 to 10 |
| --- | --- | --- | --- | --- | --- | --- |
| 0.0 to 2.0 | 13.9 | 113.2 | 371.3 | 729.0 | 877.7 | 689.5 |
| 2.0 to 3.9 | 47.9 | 413.3 | 902.0 | 1509.1 | 1927.6 | 1178.6 |
| 3.9 to 5.9 | 48.8 | 393.2 | 931.4 | 1490.9 | 1924.6 | 900.2 |
| 5.9 to 7.8 | 36.3 | 276.2 | 683.2 | 1113.6 | 1421.8 | 542.7 |
| 7.8 to 9.8 | 15.4 | 115.0 | 261.6 | 442.1 | 588.3 | 193.7 |
| 9.8 to 11.7 | 10.6 | 75.4 | 185.7 | 303.0 | 404.6 | 114.6 |
| 11.7 to 13.7 | 17.5 | 111.7 | 270.8 | 444.7 | 582.1 | 123.9 |
| 13.7 to 15.7 | 19.6 | 108.3 | 270.9 | 440.6 | 587.9 | 112.7 |
| 15.7 to 17.6 | 13.3 | 72.4 | 181.6 | 297.3 | 390.2 | 74.8 |
| 17.6 to 19.6 | 3.6 | 25.6 | 60.6 | 109.0 | 140.1 | 28.0 |
| 19.6 to 21.5 | 4.0 | 29.8 | 72.7 | 119.8 | 160.6 | 29.3 |
| 21.5 to 23.5 | 2.8 | 21.0 | 45.8 | 78.8 | 111.7 | 20.4 |
| 23.5 to 25.4 | 3.0 | 21.2 | 48.8 | 86.0 | 123.1 | 21.8 |
| 25.4 to 27.4 | 0.6 | 2.7 | 6.0 | 10.7 | 15.1 | 2.5 |
| 35.2 to 37.2 | 0.7 | 3.4 | 8.9 | 15.0 | 20.1 | 2.3 |
| 37.2 to 39.1 | 1.3 | 6.0 | 16.0 | 27.1 | 37.6 | 5.9 |
| 39.1 to 41.1 | 2.6 | 12.1 | 31.0 | 53.6 | 77.8 | 9.8 |
| 41.1 to 43.1 | 0.6 | 3.0 | 7.5 | 12.9 | 18.8 | 2.7 |
| 43.1 to 45.0 | 0.6 | 2.9 | 7.5 | 12.6 | 19.0 | 2.8 |
| 45.0 to 47.0 | 0.8 | 3.6 | 10.5 | 17.6 | 22.2 | 3.4 |
| 48.9 to 50.9 | 0.8 | 4.6 | 12.0 | 18.6 | 27.1 | 3.4 |
| 50.9 to 52.9 | 0.2 | 1.1 | 2.6 | 4.3 | 6.6 | 0.9 |
| 52.9 to 54.8 | 0.4 | 2.3 | 6.0 | 9.8 | 13.2 | 1.8 |
| 54.8 to 56.8 | 0.7 | 5.8 | 13.1 | 23.1 | 31.5 | 3.5 |
| 56.8 to 58.7 | 0.2 | 1.5 | 3.2 | 5.7 | 7.2 | 0.8 |
| 58.7 to 60.7 | 0.3 | 3.7 | 7.7 | 13.2 | 19.0 | 2.0 |
| 60.7 to 62.6 | 0.9 | 8.6 | 19.9 | 33.7 | 47.6 | 5.5 |
| 62.6 to 64.6 | 0.3 | 2.8 | 5.8 | 10.0 | 14.0 | 1.5 |
| 64.6 to 66.6 | 0.7 | 3.1 | 9.5 | 13.9 | 19.2 | 2.4 |
| 66.6 to 68.5 | 0.1 | 0.4 | 1.2 | 1.9 | 2.2 | 0.3 |
| 70.5 to 72.4 | 0.4 | 1.6 | 4.7 | 6.9 | 9.5 | 1.3 |
| 72.4 to 74.4 | 0.5 | 2.1 | 7.2 | 10.3 | 13.2 | 1.7 |
| 74.4 to 76.3 | 0.2 | 0.8 | 2.3 | 3.6 | 4.8 | 0.7 |

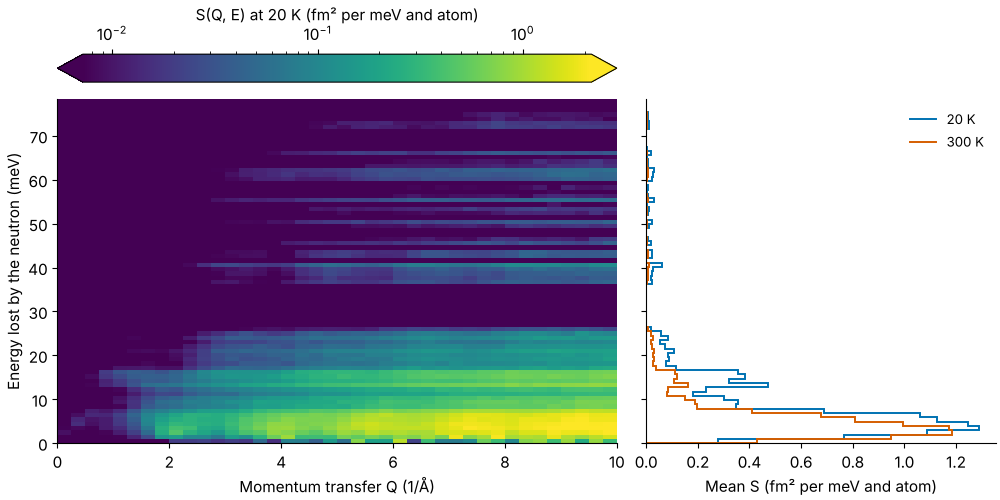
The coherent one-phonon scattering by a powder of ordering F2-411 at 20 K (left, on a logarithmic scale), and its mean over Q from 2 to 10 1/Å at two temperatures (right). The speckle comes from sampling 100 vectors in each shell of Q.

These are the peaks of the mean spectrum at 20 K. A peak is a bin, 0.98 meV wide, that stands over three combined standard errors above the dip between it and any higher one. The search starts after the first bin that lies wholly above 0.1 THz, and at most the ten highest are listed.

| Energy (meV) | THz | S (fm² per meV and atom) | Standard error of S over ten batches of directions |
| --- | --- | --- | --- |
| 3.4 | 0.83 | 1.2896 | ±0.0177 |
| 13.2 | 3.19 | 0.4735 | ±0.0040 |
| 15.2 | 3.67 | 0.3816 | ±0.0030 |
| 21.0 | 5.09 | 0.1057 | ±0.0016 |
| 24.0 | 5.80 | 0.0827 | ±0.0009 |
| 36.7 | 8.87 | 0.0237 | ±0.0003 |
| 40.6 | 9.82 | 0.0592 | ±0.0006 |
| 50.4 | 12.19 | 0.0220 | ±0.0003 |
| 55.3 | 13.37 | 0.0297 | ±0.0003 |
| 62.2 | 15.03 | 0.0284 | ±0.0005 |

### Ordering F2-799

The phonons are the learned potential's, from a supercell of 1276 atoms. In each of 40 shells of Q, 0.25 1/Å thick, 100 vectors were drawn at random. The table gives S(Q, E) in thousandths of fm² per meV and atom, averaged over ranges of Q in 1/Å. Empty rows are skipped. Below the optical modes the scattering comes from few of the vectors, and is the least sure. Warming fills the low modes, but its thermal factor also weakens every one-phonon line, so the warm spectrum can lie under the cold one at high energies.

| Energy (meV) | 20 K, Q 0 to 2 | 20 K, Q 2 to 4 | 20 K, Q 4 to 6 | 20 K, Q 6 to 8 | 20 K, Q 8 to 10 | 300 K, Q 2 to 10 |
| --- | --- | --- | --- | --- | --- | --- |
| 0.0 to 1.9 | 9.7 | 94.2 | 365.5 | 661.3 | 717.7 | 674.1 |
| 1.9 to 3.9 | 56.7 | 487.7 | 1072.9 | 1734.8 | 2184.7 | 1258.1 |
| 3.9 to 5.8 | 51.0 | 408.9 | 974.3 | 1562.6 | 1993.3 | 863.0 |
| 5.8 to 7.8 | 36.2 | 268.9 | 665.1 | 1065.3 | 1357.0 | 492.2 |
| 7.8 to 9.7 | 14.6 | 110.5 | 248.3 | 422.5 | 560.0 | 169.3 |
| 9.7 to 11.6 | 11.4 | 78.7 | 193.6 | 316.2 | 415.3 | 112.9 |
| 11.6 to 13.6 | 12.3 | 84.1 | 196.4 | 334.7 | 431.5 | 97.0 |
| 13.6 to 15.5 | 21.8 | 124.3 | 307.4 | 493.6 | 654.9 | 124.6 |
| 15.5 to 17.5 | 14.8 | 77.8 | 194.1 | 312.4 | 407.4 | 67.0 |
| 17.5 to 19.4 | 4.5 | 29.3 | 69.1 | 122.4 | 153.6 | 28.1 |
| 19.4 to 21.3 | 4.0 | 29.3 | 71.4 | 116.9 | 156.7 | 26.8 |
| 21.3 to 23.3 | 2.9 | 21.5 | 48.0 | 80.2 | 114.2 | 19.6 |
| 23.3 to 25.2 | 3.0 | 21.5 | 48.9 | 86.6 | 121.8 | 20.5 |
| 25.2 to 27.2 | 0.6 | 2.7 | 6.1 | 10.8 | 14.8 | 2.4 |
| 34.9 to 36.9 | 1.6 | 7.9 | 20.7 | 35.6 | 50.9 | 7.2 |
| 36.9 to 38.8 | 0.6 | 2.7 | 7.2 | 12.6 | 17.0 | 2.5 |
| 38.8 to 40.7 | 1.3 | 6.0 | 15.9 | 28.2 | 41.3 | 5.2 |
| 40.7 to 42.7 | 0.8 | 4.0 | 9.9 | 15.9 | 24.1 | 3.2 |
| 42.7 to 44.6 | 0.6 | 3.0 | 7.3 | 12.8 | 18.9 | 2.6 |
| 44.6 to 46.6 | 0.8 | 3.6 | 10.6 | 17.5 | 22.1 | 3.2 |
| 46.6 to 48.5 | 1.2 | 5.5 | 13.4 | 22.7 | 30.4 | 2.6 |
| 48.5 to 50.4 | 0.8 | 5.1 | 13.0 | 20.2 | 29.1 | 3.7 |
| 52.4 to 54.3 | 0.5 | 2.8 | 7.3 | 11.7 | 16.2 | 2.2 |
| 54.3 to 56.3 | 0.2 | 1.2 | 2.7 | 5.1 | 7.1 | 0.7 |
| 56.3 to 58.2 | 0.6 | 4.6 | 10.4 | 18.9 | 26.4 | 3.1 |
| 58.2 to 60.1 | 0.2 | 2.6 | 5.5 | 9.3 | 12.4 | 1.3 |
| 60.1 to 62.1 | 0.6 | 6.5 | 14.3 | 25.3 | 34.6 | 3.6 |
| 62.1 to 64.0 | 0.6 | 6.1 | 13.1 | 21.9 | 31.2 | 2.9 |
| 64.0 to 66.0 | 0.3 | 1.6 | 4.2 | 6.5 | 9.3 | 1.0 |
| 66.0 to 67.9 | 0.5 | 2.0 | 6.8 | 9.9 | 12.5 | 1.5 |
| 67.9 to 69.8 | 0.2 | 0.7 | 2.3 | 3.6 | 4.8 | 0.7 |
| 69.8 to 71.8 | 0.1 | 0.7 | 1.7 | 2.5 | 3.6 | 0.4 |
| 71.8 to 73.7 | 0.6 | 2.4 | 7.8 | 11.1 | 14.4 | 1.7 |
| 73.7 to 75.7 | 0.2 | 0.7 | 2.3 | 3.6 | 4.6 | 0.5 |

These are the peaks of the mean spectrum at 20 K. A peak is a bin, 0.97 meV wide, that stands over three combined standard errors above the dip between it and any higher one. The search starts after the first bin that lies wholly above 0.1 THz, and at most the ten highest are listed.

| Energy (meV) | THz | S (fm² per meV and atom) | Standard error of S over ten batches of directions |
| --- | --- | --- | --- |
| 3.4 | 0.82 | 1.3993 | ±0.0171 |
| 15.0 | 3.64 | 0.4577 | ±0.0030 |
| 17.0 | 4.10 | 0.2847 | ±0.0024 |
| 20.9 | 5.04 | 0.1028 | ±0.0018 |
| 23.8 | 5.75 | 0.0836 | ±0.0005 |
| 36.4 | 8.80 | 0.0524 | ±0.0010 |
| 40.3 | 9.73 | 0.0265 | ±0.0004 |
| 46.1 | 11.14 | 0.0266 | ±0.0007 |
| 48.0 | 11.61 | 0.0360 | ±0.0005 |
| 61.6 | 14.89 | 0.0263 | ±0.0004 |

### Ordering F2-251

The phonons are the learned potential's, from a supercell of 1276 atoms. In each of 40 shells of Q, 0.25 1/Å thick, 100 vectors were drawn at random. The table gives S(Q, E) in thousandths of fm² per meV and atom, averaged over ranges of Q in 1/Å. Empty rows are skipped. Below the optical modes the scattering comes from few of the vectors, and is the least sure. Warming fills the low modes, but its thermal factor also weakens every one-phonon line, so the warm spectrum can lie under the cold one at high energies.

| Energy (meV) | 20 K, Q 0 to 2 | 20 K, Q 2 to 4 | 20 K, Q 4 to 6 | 20 K, Q 6 to 8 | 20 K, Q 8 to 10 | 300 K, Q 2 to 10 |
| --- | --- | --- | --- | --- | --- | --- |
| 0.0 to 2.0 | 15.1 | 131.1 | 398.7 | 842.0 | 937.8 | 748.0 |
| 2.0 to 3.9 | 48.3 | 423.2 | 918.5 | 1492.2 | 1929.1 | 1150.2 |
| 3.9 to 5.9 | 46.4 | 373.8 | 877.4 | 1425.5 | 1833.6 | 854.8 |
| 5.9 to 7.8 | 36.7 | 278.6 | 686.7 | 1112.0 | 1412.7 | 547.1 |
| 7.8 to 9.8 | 17.3 | 126.6 | 292.4 | 500.6 | 659.6 | 212.8 |
| 9.8 to 11.7 | 11.4 | 80.5 | 195.1 | 323.4 | 428.7 | 117.4 |
| 11.7 to 13.7 | 14.8 | 97.0 | 232.6 | 376.5 | 499.9 | 104.5 |
| 13.7 to 15.7 | 21.6 | 119.6 | 295.9 | 483.3 | 642.2 | 120.9 |
| 15.7 to 17.6 | 12.8 | 68.5 | 175.3 | 286.9 | 372.3 | 73.6 |
| 17.6 to 19.6 | 3.6 | 25.2 | 59.8 | 107.7 | 138.3 | 27.7 |
| 19.6 to 21.5 | 4.0 | 29.6 | 72.6 | 120.1 | 161.1 | 29.1 |
| 21.5 to 23.5 | 2.8 | 21.1 | 46.4 | 78.8 | 112.7 | 20.4 |
| 23.5 to 25.4 | 3.0 | 21.3 | 48.8 | 86.2 | 122.5 | 21.7 |
| 25.4 to 27.4 | 0.6 | 2.5 | 5.7 | 10.3 | 14.1 | 2.3 |
| 35.2 to 37.2 | 1.1 | 5.2 | 13.6 | 22.7 | 30.5 | 3.3 |
| 37.2 to 39.1 | 1.2 | 5.6 | 14.4 | 25.2 | 35.1 | 5.4 |
| 39.1 to 41.1 | 1.9 | 8.8 | 22.9 | 39.4 | 57.5 | 7.6 |
| 41.1 to 43.0 | 0.6 | 2.9 | 7.5 | 12.9 | 18.9 | 2.7 |
| 43.0 to 45.0 | 0.6 | 2.9 | 7.5 | 12.6 | 19.1 | 2.8 |
| 45.0 to 47.0 | 0.8 | 3.6 | 10.4 | 17.7 | 22.1 | 3.4 |
| 47.0 to 48.9 | 0.6 | 2.8 | 6.9 | 11.8 | 16.8 | 2.0 |
| 48.9 to 50.9 | 0.8 | 5.1 | 12.9 | 20.0 | 29.3 | 3.6 |
| 50.9 to 52.8 | 0.2 | 0.9 | 2.3 | 3.4 | 5.5 | 0.7 |
| 52.8 to 54.8 | 0.4 | 2.3 | 6.1 | 10.1 | 13.2 | 1.9 |
| 54.8 to 56.7 | 0.5 | 4.5 | 10.0 | 18.3 | 24.3 | 2.7 |
| 56.7 to 58.7 | 0.2 | 1.7 | 3.5 | 6.1 | 8.9 | 0.9 |
| 58.7 to 60.6 | 0.2 | 2.6 | 5.6 | 9.6 | 13.2 | 1.3 |
| 60.6 to 62.6 | 0.9 | 9.2 | 20.9 | 34.7 | 48.7 | 5.7 |
| 62.6 to 64.6 | 0.3 | 3.2 | 7.0 | 12.4 | 17.5 | 1.9 |
| 64.6 to 66.5 | 0.6 | 2.8 | 8.4 | 12.2 | 17.4 | 2.1 |
| 66.5 to 68.5 | 0.2 | 0.7 | 2.2 | 3.5 | 3.9 | 0.6 |
| 70.4 to 72.4 | 0.4 | 1.6 | 4.8 | 6.9 | 9.4 | 1.3 |
| 72.4 to 74.3 | 0.5 | 2.1 | 7.1 | 10.3 | 13.0 | 1.6 |
| 74.3 to 76.3 | 0.2 | 0.8 | 2.4 | 3.6 | 4.9 | 0.7 |

These are the peaks of the mean spectrum at 20 K. A peak is a bin, 0.98 meV wide, that stands over three combined standard errors above the dip between it and any higher one. The search starts after the first bin that lies wholly above 0.1 THz, and at most the ten highest are listed.

| Energy (meV) | THz | S (fm² per meV and atom) | Standard error of S over ten batches of directions |
| --- | --- | --- | --- |
| 3.4 | 0.83 | 1.2872 | ±0.0149 |
| 9.3 | 2.25 | 0.4181 | ±0.0053 |
| 15.2 | 3.67 | 0.4051 | ±0.0033 |
| 21.0 | 5.09 | 0.1074 | ±0.0017 |
| 24.0 | 5.79 | 0.0831 | ±0.0007 |
| 36.7 | 8.87 | 0.0360 | ±0.0003 |
| 40.6 | 9.82 | 0.0347 | ±0.0004 |
| 42.6 | 10.29 | 0.0211 | ±0.0004 |
| 50.4 | 12.18 | 0.0297 | ±0.0005 |
| 61.1 | 14.78 | 0.0299 | ±0.0004 |

### Ordering F2-568

The phonons are the learned potential's, from a supercell of 1276 atoms. In each of 40 shells of Q, 0.25 1/Å thick, 100 vectors were drawn at random. The table gives S(Q, E) in thousandths of fm² per meV and atom, averaged over ranges of Q in 1/Å. Empty rows are skipped. Below the optical modes the scattering comes from few of the vectors, and is the least sure. Warming fills the low modes, but its thermal factor also weakens every one-phonon line, so the warm spectrum can lie under the cold one at high energies.

| Energy (meV) | 20 K, Q 0 to 2 | 20 K, Q 2 to 4 | 20 K, Q 4 to 6 | 20 K, Q 6 to 8 | 20 K, Q 8 to 10 | 300 K, Q 2 to 10 |
| --- | --- | --- | --- | --- | --- | --- |
| 0.0 to 2.0 | 14.2 | 130.9 | 418.5 | 735.7 | 772.0 | 721.0 |
| 2.0 to 3.9 | 60.2 | 497.4 | 1082.3 | 1736.0 | 2219.2 | 1228.7 |
| 3.9 to 5.9 | 48.9 | 392.3 | 926.2 | 1493.0 | 1894.4 | 834.1 |
| 5.9 to 7.8 | 33.1 | 248.4 | 629.8 | 999.5 | 1278.4 | 480.1 |
| 7.8 to 9.8 | 15.2 | 112.8 | 253.6 | 432.7 | 570.1 | 179.0 |
| 9.8 to 11.7 | 10.5 | 74.3 | 178.4 | 289.5 | 388.3 | 104.0 |
| 11.7 to 13.7 | 16.4 | 108.3 | 252.4 | 418.9 | 540.2 | 108.9 |
| 13.7 to 15.6 | 20.5 | 113.3 | 281.9 | 453.1 | 600.0 | 110.6 |
| 15.6 to 17.6 | 13.8 | 75.5 | 188.8 | 310.4 | 398.3 | 73.0 |
| 17.6 to 19.5 | 3.4 | 24.3 | 56.6 | 101.3 | 130.7 | 25.0 |
| 19.5 to 21.5 | 3.8 | 28.5 | 69.7 | 114.5 | 150.1 | 26.2 |
| 21.5 to 23.4 | 3.2 | 23.2 | 52.1 | 87.5 | 124.5 | 21.5 |
| 23.4 to 25.4 | 3.0 | 21.4 | 48.7 | 86.3 | 121.6 | 20.8 |
| 25.4 to 27.3 | 0.6 | 2.4 | 5.7 | 10.1 | 13.8 | 2.0 |
| 35.1 to 37.1 | 0.7 | 3.4 | 8.7 | 14.5 | 19.8 | 2.1 |
| 37.1 to 39.0 | 1.2 | 5.6 | 14.4 | 25.1 | 34.6 | 5.2 |
| 39.0 to 41.0 | 1.9 | 8.8 | 22.8 | 38.9 | 56.7 | 7.1 |
| 41.0 to 42.9 | 1.4 | 6.6 | 17.2 | 29.5 | 41.2 | 5.1 |
| 42.9 to 44.9 | 0.6 | 3.0 | 7.5 | 12.5 | 19.1 | 2.7 |
| 44.9 to 46.8 | 0.7 | 3.6 | 10.4 | 17.2 | 22.1 | 3.1 |
| 46.8 to 48.8 | 0.1 | 0.6 | 1.3 | 2.1 | 3.0 | 0.3 |
| 48.8 to 50.8 | 0.8 | 4.2 | 11.0 | 17.1 | 23.8 | 2.9 |
| 50.8 to 52.7 | 0.1 | 0.7 | 1.6 | 2.5 | 3.7 | 0.5 |
| 52.7 to 54.7 | 0.6 | 3.4 | 8.4 | 14.2 | 19.9 | 2.5 |
| 54.7 to 56.6 | 0.5 | 3.9 | 8.6 | 15.4 | 21.2 | 2.2 |
| 56.6 to 58.6 | 0.3 | 2.6 | 5.5 | 9.6 | 13.5 | 1.2 |
| 58.6 to 60.5 | 0.1 | 1.3 | 2.7 | 4.9 | 6.6 | 0.6 |
| 60.5 to 62.5 | 1.0 | 9.5 | 22.0 | 36.6 | 50.5 | 5.6 |
| 62.5 to 64.4 | 0.4 | 3.9 | 8.3 | 14.6 | 20.8 | 2.0 |
| 64.4 to 66.4 | 0.5 | 2.5 | 7.4 | 10.6 | 14.9 | 1.7 |
| 66.4 to 68.3 | 0.3 | 1.0 | 3.1 | 5.0 | 6.0 | 0.8 |
| 70.3 to 72.2 | 0.4 | 1.7 | 4.8 | 6.7 | 9.4 | 1.2 |
| 72.2 to 74.2 | 0.5 | 2.0 | 6.6 | 9.4 | 11.5 | 1.4 |
| 74.2 to 76.1 | 0.2 | 1.0 | 2.8 | 4.5 | 6.1 | 0.8 |

These are the peaks of the mean spectrum at 20 K. A peak is a bin, 0.98 meV wide, that stands over three combined standard errors above the dip between it and any higher one. The search starts after the first bin that lies wholly above 0.1 THz, and at most the ten highest are listed.

| Energy (meV) | THz | S (fm² per meV and atom) | Standard error of S over ten batches of directions |
| --- | --- | --- | --- |
| 3.4 | 0.83 | 1.4558 | ±0.0141 |
| 9.3 | 2.24 | 0.3612 | ±0.0055 |
| 13.2 | 3.19 | 0.4297 | ±0.0026 |
| 15.1 | 3.66 | 0.3918 | ±0.0030 |
| 21.0 | 5.07 | 0.0981 | ±0.0010 |
| 23.9 | 5.78 | 0.0821 | ±0.0006 |
| 38.6 | 9.32 | 0.0399 | ±0.0009 |
| 40.5 | 9.79 | 0.0351 | ±0.0006 |
| 50.3 | 12.15 | 0.0238 | ±0.0004 |
| 61.0 | 14.75 | 0.0299 | ±0.0006 |

### Limits

As a test, six supercells were drawn from the harmonic phonons' own distribution of displacements, with zero-point motion. This is the rms force that the harmonic constants miss in them, as a share of the whole, at the first of 100, 300 and 600 K where it passes 40%. The test's supercell is smaller than the phonons', and has harmonic constants of its own. A large share need not shift an element's mean frequency much.

| T (K) | All atoms of ordering F2-411 | Na | Al | Ti | Cl | Br |
| --- | --- | --- | --- | --- | --- | --- |
| 300 | 46% | 54% | 28% | 38% | 50% | 69% |

| T (K) | All atoms of ordering F2-799 | Na | Al | Ti | Cl | Br |
| --- | --- | --- | --- | --- | --- | --- |
| 300 | 46% | 52% | 32% | 39% | 52% | 51% |

| T (K) | All atoms of ordering F2-251 | Na | Al | Ti | Cl | Br |
| --- | --- | --- | --- | --- | --- | --- |
| 300 | 46% | 49% | 28% | 37% | 51% | 64% |

| T (K) | All atoms of ordering F2-568 | Na | Al | Ti | Cl | Br |
| --- | --- | --- | --- | --- | --- | --- |
| 300 | 47% | 55% | 30% | 37% | 52% | 63% |

The bars cover the sampling alone. Incoherent scattering, absorption, scattering by several phonons and the modes' widths are left out, as is which Q and E an instrument can reach. With the force constants interpolated between the supercell's own wave vectors, ordering F2-799 has imaginary modes down to 0.12i THz, which are left out of any sum that meets them. At q = (−1/18, 2/9, −1/9) in the conventional cell's reciprocal axes, interpolation gives 0.12i THz, and a supercell that holds that wave vector gives 0.27 THz. So that mode is an artefact of the interpolation. With the force constants interpolated between the supercell's own wave vectors, ordering F2-568 has imaginary modes down to 0.13i THz, which are left out of any sum that meets them. At q = (−1/18, 2/9, −1/9) in the conventional cell's reciprocal axes, interpolation gives 0.13i THz, and a supercell that holds that wave vector gives 0.26 THz. So that mode is an artefact of the interpolation. In ordering F2-411 46% of the rms force at 300 K isn't harmonic, so its values at that temperature and above are rough. In ordering F2-799 46% of the rms force at 300 K isn't harmonic, so its values at that temperature and above are rough. In ordering F2-251 46% of the rms force at 300 K isn't harmonic, so its values at that temperature and above are rough. In ordering F2-568 47% of the rms force at 300 K isn't harmonic, so its values at that temperature and above are rough. No separate long-range electric term is added to the phonons, so the splitting of longitudinal from transverse optical modes is missing at Γ and rough near it.

## Powder patterns and thermal motion of polymorph F2

DFT here is VASP in r²SCAN+rVV10.

The phonons here are calculated in the learned interatomic potential that was used for the structure search.

A powder pattern is how a laboratory would recognise the phase. The lines' places follow from the cell by Bragg's law, λ = 2d sin θ, and their strengths from the structure factor F = Σ f·exp(−2π² g·U·g)·exp(2πi g·r), summed over the atoms. Here g is the reciprocal vector of length 1/d, r an atom's place, U its tensor of mean square displacements, and f its scattering strength. For X-rays f starts at the atomic number and falls with sin θ/λ, and for neutrons it's a fixed length, which doesn't grow with the atomic number. Both come from standard tables for neutral, natural atoms. The wavelength is set to λ = 1.5406 Å (copper Kα₁) throughout.

Polymorph F2 is an ensemble of orderings. Patterns were simulated for ordering F2-411 (P1, 58 atoms), ordering F2-799 (P1, 58 atoms), ordering F2-251 (P1, 58 atoms) and ordering F2-568 (P1, 58 atoms), which stand for 26%, 23%, 22% and 18% of its weight at 300 K, each for itself and for any uncalculated orderings that are assigned to it. The drawn pattern is their sum with those weights. Each is a periodic ordering, so disorder within a crystal isn't included.

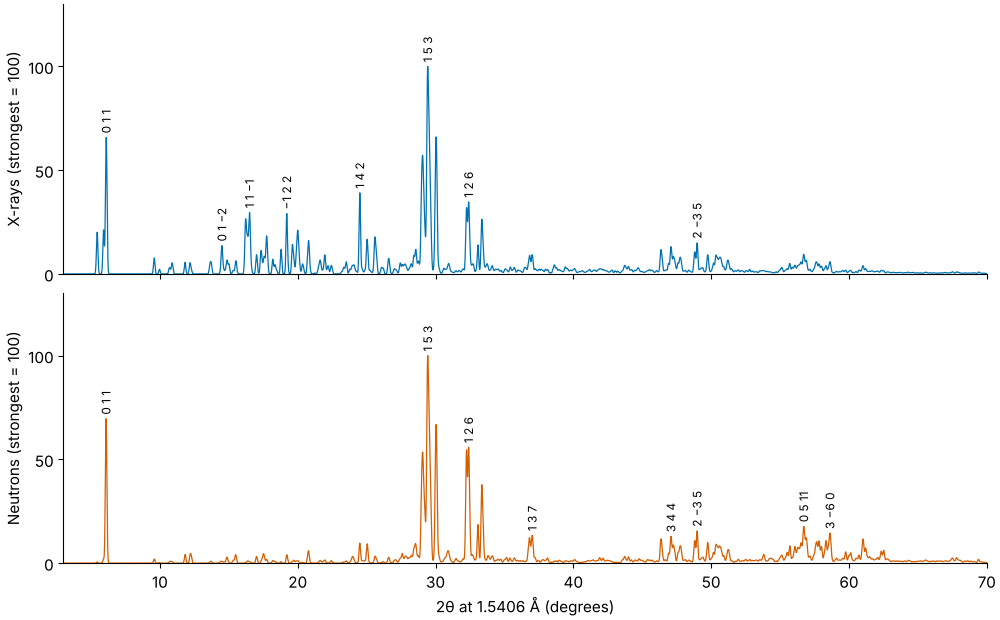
The calculated powder pattern of ordering F2-411, ordering F2-799, ordering F2-251 and ordering F2-568, added by their weights as separate crystallites, for X-rays (top) and neutrons (bottom). Lines are given a full width of 0.12°, and some strong peaks are labelled, in the conventional cell of ordering F2-411, by the reflection that adds the most at their top.

### Ordering F2-411

DFT's static cell, in P1, has a = 6.488, b = 16.587 and c = 17.913 Å, with α = 64.6°, β = 86.7° and γ = 84.8°. No thermal expansion could be calculated for it, so that cell is used, and a warm sample's lines would shift.

#### Thermal motion

An atom of mass m has U = Σ E·e·e*/(m·ω²), averaged over the mesh's wave vectors and summed over the branches, where E is a mode's energy with its zero-point part and e the atom's part of its eigenvector. These come from the learned potential's harmonic phonons, on a mesh of 12×6×4. A finite mesh misses a little of the longest waves' motion. At 300 K the distinct sites have the following, in Å², with B = 8π²U for the mean.

| Element and Wyckoff letter | x | y | z | Least U | Middle | Greatest | Mean U | B |
| --- | --- | --- | --- | --- | --- | --- | --- | --- |
| Na a | 0.2646 | 0.3201 | 0.7048 | 0.0363 | 0.0561 | 0.0632 | 0.0519 | 4.10 |
| Al a | 0.4536 | 0.5223 | 0.5723 | 0.0309 | 0.0367 | 0.0414 | 0.0363 | 2.87 |
| Al a | 0.1759 | 0.4420 | 0.4367 | 0.0266 | 0.0320 | 0.0372 | 0.0319 | 2.52 |
| Al a | 0.8510 | 0.6206 | 0.2665 | 0.0271 | 0.0293 | 0.0448 | 0.0337 | 2.66 |
| Ti a | 0.0584 | 0.3097 | 0.1945 | 0.0331 | 0.0415 | 0.0492 | 0.0413 | 3.26 |
| Ti a | 0.5178 | 0.6292 | 0.0045 | 0.0309 | 0.0327 | 0.0353 | 0.0330 | 2.60 |
| Ti a | 0.4677 | 0.4177 | 0.8778 | 0.0307 | 0.0392 | 0.0502 | 0.0400 | 3.16 |
| Cl a | 0.0940 | 0.8413 | 0.0510 | 0.0277 | 0.0421 | 0.0581 | 0.0426 | 3.37 |
| Br a | 0.9161 | 0.1950 | 0.1783 | 0.0475 | 0.0716 | 0.1055 | 0.0748 | 5.91 |
| Cl a | 0.0302 | 0.5881 | 0.1816 | 0.0308 | 0.0469 | 0.0935 | 0.0570 | 4.50 |
| Cl a | 0.7057 | 0.6031 | 0.9112 | 0.0341 | 0.0530 | 0.0567 | 0.0479 | 3.78 |
| Cl a | 0.3764 | 0.2685 | 0.2339 | 0.0345 | 0.0755 | 0.1148 | 0.0749 | 5.91 |
| Cl a | 0.5272 | 0.6435 | 0.2463 | 0.0274 | 0.0408 | 0.0589 | 0.0424 | 3.34 |
| Cl a | 0.2386 | 0.0682 | 0.9590 | 0.0284 | 0.0329 | 0.1123 | 0.0579 | 4.57 |
| Cl a | 0.3483 | 0.3035 | 0.8662 | 0.0311 | 0.0522 | 0.1360 | 0.0731 | 5.77 |
| Cl a | 0.9194 | 0.2365 | 0.7962 | 0.0319 | 0.0543 | 0.0671 | 0.0511 | 4.04 |
| Cl a | 0.2181 | 0.5197 | 0.8602 | 0.0484 | 0.0572 | 0.0901 | 0.0652 | 5.15 |
| Cl a | 0.6147 | 0.3948 | 0.6066 | 0.0326 | 0.0456 | 0.0688 | 0.0490 | 3.87 |
| Br a | 0.7273 | 0.4740 | 0.7786 | 0.0421 | 0.0604 | 0.1048 | 0.0691 | 5.46 |
| Cl a | 0.5346 | 0.5110 | 0.1214 | 0.0350 | 0.0565 | 0.0660 | 0.0525 | 4.14 |
| Cl a | 0.0543 | 0.4272 | 0.0763 | 0.0420 | 0.0638 | 0.0965 | 0.0674 | 5.33 |
| Cl a | 0.4673 | 0.1400 | 0.0869 | 0.0295 | 0.0768 | 0.1632 | 0.0898 | 7.09 |
| Br a | 0.6469 | 0.7484 | 0.0172 | 0.0357 | 0.0495 | 0.0616 | 0.0489 | 3.86 |
| Cl a | 0.1981 | 0.6650 | 0.9663 | 0.0325 | 0.0506 | 0.0736 | 0.0523 | 4.13 |
| Cl a | 0.5911 | 0.3685 | 0.0003 | 0.0369 | 0.0510 | 0.1155 | 0.0678 | 5.35 |
| Cl a | 0.8740 | 0.3402 | 0.2858 | 0.0432 | 0.0644 | 0.0774 | 0.0617 | 4.87 |
| Cl a | 0.3522 | 0.4176 | 0.3472 | 0.0349 | 0.0451 | 0.0619 | 0.0473 | 3.74 |
| Cl a | 0.1987 | 0.5086 | 0.6560 | 0.0318 | 0.0604 | 0.0924 | 0.0615 | 4.86 |
| Cl a | 0.8556 | 0.4974 | 0.3917 | 0.0280 | 0.0306 | 0.0636 | 0.0407 | 3.22 |
| Na a | 0.3014 | 0.8029 | 0.1998 | 0.0353 | 0.0526 | 0.0767 | 0.0549 | 4.33 |
| Al a | 0.3577 | 0.0242 | 0.0903 | 0.0303 | 0.0362 | 0.0606 | 0.0424 | 3.35 |
| Al a | 0.1368 | 0.9542 | 0.9383 | 0.0283 | 0.0292 | 0.0446 | 0.0340 | 2.69 |
| Al a | 0.8093 | 0.1356 | 0.7678 | 0.0273 | 0.0312 | 0.0431 | 0.0339 | 2.67 |
| Ti a | 0.0389 | 0.8113 | 0.7058 | 0.0294 | 0.0359 | 0.0434 | 0.0362 | 2.86 |
| Ti a | 0.5159 | 0.1391 | 0.4969 | 0.0308 | 0.0374 | 0.0410 | 0.0364 | 2.87 |
| Ti a | 0.3444 | 0.8726 | 0.4143 | 0.0323 | 0.0366 | 0.0891 | 0.0527 | 4.16 |
| Cl a | 0.1259 | 0.3361 | 0.5534 | 0.0274 | 0.0430 | 0.0561 | 0.0422 | 3.33 |
| Cl a | 0.9074 | 0.7029 | 0.6914 | 0.0394 | 0.0698 | 0.0734 | 0.0609 | 4.81 |
| Cl a | 0.9953 | 0.1047 | 0.6835 | 0.0364 | 0.0482 | 0.0780 | 0.0542 | 4.28 |
| Cl a | 0.6975 | 0.1020 | 0.4088 | 0.0396 | 0.0575 | 0.0823 | 0.0598 | 4.72 |
| Br a | 0.3802 | 0.7678 | 0.7441 | 0.0300 | 0.0518 | 0.1172 | 0.0663 | 5.24 |
| Cl a | 0.4859 | 0.1573 | 0.7470 | 0.0278 | 0.0403 | 0.0653 | 0.0444 | 3.51 |
| Cl a | 0.2984 | 0.5572 | 0.4493 | 0.0295 | 0.0362 | 0.0798 | 0.0485 | 3.83 |
| Cl a | 0.5252 | 0.8383 | 0.3230 | 0.0350 | 0.0622 | 0.1733 | 0.0902 | 7.12 |
| Cl a | 0.9690 | 0.7214 | 0.2924 | 0.0381 | 0.0526 | 0.0662 | 0.0523 | 4.13 |
| Cl a | 0.2119 | 0.0095 | 0.3546 | 0.0437 | 0.0719 | 0.2001 | 0.1053 | 8.31 |
| Cl a | 0.5875 | 0.9192 | 0.1021 | 0.0377 | 0.0537 | 0.0724 | 0.0546 | 4.31 |
| Br a | 0.0872 | 0.7731 | 0.4688 | 0.0449 | 0.0575 | 0.1753 | 0.0926 | 7.31 |
| Br a | 0.5135 | 0.0190 | 0.6259 | 0.0385 | 0.0467 | 0.0539 | 0.0464 | 3.66 |
| Br a | 0.0315 | 0.9362 | 0.5797 | 0.0339 | 0.0450 | 0.0563 | 0.0451 | 3.56 |
| Cl a | 0.6420 | 0.6283 | 0.5413 | 0.0303 | 0.0709 | 0.1411 | 0.0808 | 6.38 |
| Cl a | 0.6569 | 0.2475 | 0.5077 | 0.0388 | 0.0507 | 0.0819 | 0.0571 | 4.51 |
| Cl a | 0.1974 | 0.1765 | 0.4567 | 0.0333 | 0.0663 | 0.0726 | 0.0574 | 4.53 |
| Br a | 0.5637 | 0.8617 | 0.5157 | 0.0358 | 0.0481 | 0.0687 | 0.0509 | 4.02 |
| Cl a | 0.8612 | 0.8439 | 0.7973 | 0.0397 | 0.0602 | 0.0762 | 0.0587 | 4.64 |
| Cl a | 0.3264 | 0.9333 | 0.8499 | 0.0409 | 0.0502 | 0.0617 | 0.0509 | 4.02 |
| Cl a | 0.1017 | 0.9713 | 0.1707 | 0.0383 | 0.0590 | 0.0675 | 0.0549 | 4.34 |
| Cl a | 0.8178 | 0.0090 | 0.8914 | 0.0301 | 0.0326 | 0.0591 | 0.0406 | 3.21 |

| T (K) | Mean U of Na | Mean U of Al | Mean U of Ti | Mean U of Cl | Mean U of Br |
| --- | --- | --- | --- | --- | --- |
| 0 | 0.0072 | 0.0039 | 0.0033 | 0.0059 | 0.0044 |
| 100 | 0.0192 | 0.0127 | 0.0139 | 0.0205 | 0.0210 |
| 200 | 0.0361 | 0.0239 | 0.0268 | 0.0395 | 0.0413 |
| 300 | 0.0534 | 0.0354 | 0.0399 | 0.0588 | 0.0618 |
| 400 | 0.0708 | 0.0469 | 0.0531 | 0.0781 | 0.0822 |
| 600 | 0.1059 | 0.0701 | 0.0794 | 0.1169 | 0.1233 |
| 900 | 0.1586 | 0.1049 | 0.1190 | 0.1753 | 0.1848 |

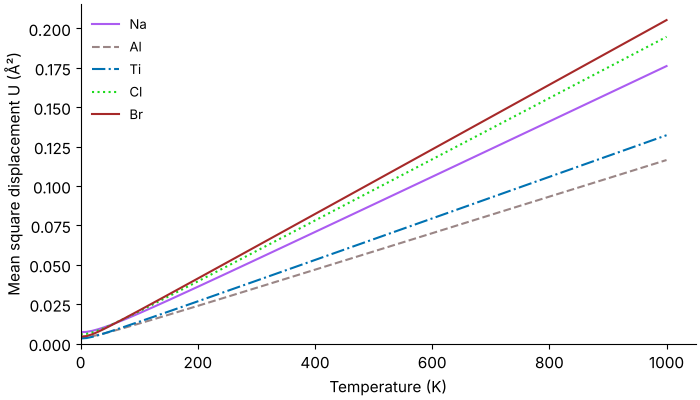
The harmonic mean square displacement along one direction in ordering F2-411, averaged over directions and over each element's atoms. What remains at 0 K is zero-point motion.

#### The strongest X-ray line, worked through

For 1 5 3, d = 3.0333 Å, so 2θ = 29.42° and sin θ/λ = 0.1648 per Å. Each element's sum is over its atoms in the calculated cell of 58, and holds their phases and thermal factors.

| Element | f (electrons) | Sum, real part | Imaginary part |
| --- | --- | --- | --- |
| Na | 8.82 | 1.638 | −0.559 |
| Al | 9.76 | −0.035 | −5.457 |
| Ti | 17.15 | 1.033 | 0.619 |
| Cl | 13.10 | −28.353 | 5.685 |
| Br | 29.38 | −6.331 | 2.809 |

Adding f times each sum gives |F| = 537.0 electrons. The line's strength is |F|² times the number of equivalent reflections, 2, times the Lorentz and polarisation factor (1 + cos²2θ)/(sin²θ·cos θ) = 28.2. Neutrons have the same form without the factor 1 + cos²2θ.

#### Lines

From 2θ = 3.1° to 70°, 293 distinct reflections reach 1% of the strongest for X-rays or for neutrons. These are the 150 strongest. Reflections that overlap are listed apart.

| h k l | d (Å) | 2θ (°) | Equivalents | X-ray F (electrons) | X-ray strength (strongest = 100) | Neutron F (fm) | Neutron strength (strongest = 100) |
| --- | --- | --- | --- | --- | --- | --- | --- |
| 0 0 1 | 16.1751 | 5.46 | 2 | 62.0 | 41.5 | 4.3 | 0.5 |
| 0 1 0 | 14.9413 | 5.91 | 2 | 62.8 | 36.4 | 14.7 | 5.0 |
| 0 1 1 | 14.4769 | 6.10 | 2 | 73.8 | 47.1 | 57.5 | 72.8 |
| 0 1 −1 | 9.1934 | 9.61 | 2 | 37.2 | 4.8 | 14.1 | 1.8 |
| 0 1 2 | 8.8709 | 9.96 | 2 | 29.5 | 2.8 | 3.0 | 0.1 |
| 0 0 2 | 8.0876 | 10.93 | 2 | 41.6 | 4.6 | 7.4 | 0.4 |
| 0 2 0 | 7.4706 | 11.84 | 2 | 51.3 | 6.0 | 26.8 | 4.2 |
| 0 2 2 | 7.2384 | 12.22 | 2 | 41.9 | 3.8 | 32.7 | 5.9 |
| 1 0 0 | 6.4602 | 13.70 | 2 | 73.3 | 9.1 | 18.4 | 1.5 |
| 0 1 −2 | 6.1053 | 14.50 | 2 | 124.1 | 23.3 | 3.3 | 0.0 |
| 1 1 1 | 6.1048 | 14.50 | 2 | 42.3 | 2.7 | 12.6 | 0.6 |
| 1 1 0 | 6.0929 | 14.53 | 2 | 53.0 | 4.2 | 9.0 | 0.3 |
| 1 0 −1 | 5.9570 | 14.86 | 2 | 68.6 | 6.8 | 17.7 | 1.2 |
| 0 1 3 | 5.9456 | 14.89 | 2 | 70.4 | 7.1 | 33.4 | 4.2 |
| 0 2 −1 | 5.8925 | 15.02 | 2 | 89.3 | 11.2 | 8.6 | 0.3 |
| −1 1 1 | 5.7135 | 15.50 | 2 | 48.3 | 3.1 | 39.8 | 5.5 |
| 0 3 1 | 5.4598 | 16.22 | 2 | 163.5 | 32.1 | 7.8 | 0.2 |
| 1 1 2 | 5.3939 | 16.42 | 2 | 62.8 | 4.6 | 6.9 | 0.1 |
| 0 0 3 | 5.3917 | 16.43 | 2 | 75.9 | 6.7 | 11.9 | 0.4 |
| 0 3 2 | 5.3899 | 16.43 | 2 | 54.5 | 3.5 | 4.3 | 0.1 |
| 1 1 −1 | 5.3694 | 16.50 | 2 | 149.4 | 25.9 | 10.4 | 0.3 |
| 1 2 1 | 5.3273 | 16.63 | 2 | 54.8 | 3.4 | 6.0 | 0.1 |
| 1 −1 1 | 5.2058 | 17.02 | 2 | 118.5 | 15.3 | 37.2 | 4.0 |
| 1 0 2 | 5.0994 | 17.38 | 2 | 99.5 | 10.3 | 4.6 | 0.1 |
| 1 2 0 | 5.0721 | 17.47 | 2 | 27.1 | 0.8 | 36.1 | 3.6 |
| 1 2 2 | 5.0478 | 17.56 | 2 | 67.2 | 4.6 | 33.7 | 3.1 |
| 1 0 −2 | 4.9973 | 17.73 | 2 | 128.8 | 16.6 | 32.2 | 2.7 |
| 0 3 0 | 4.9804 | 17.79 | 2 | 68.9 | 4.7 | 8.3 | 0.2 |
| −1 2 1 | 4.8769 | 18.18 | 2 | 83.7 | 6.6 | 21.9 | 1.2 |
| 0 3 3 | 4.8256 | 18.37 | 2 | 87.4 | 7.1 | 18.2 | 0.8 |
| 1 −2 0 | 4.7200 | 18.79 | 2 | 123.3 | 13.5 | 15.9 | 0.6 |
| −1 2 2 | 4.6201 | 19.20 | 2 | 180.4 | 27.6 | 24.8 | 1.4 |
| 0 2 −2 | 4.5967 | 19.29 | 2 | 67.1 | 3.8 | 26.7 | 1.6 |
| 0 1 −3 | 4.4961 | 19.73 | 2 | 117.9 | 11.2 | 27.2 | 1.6 |
| 0 2 4 | 4.4354 | 20.00 | 2 | 188.6 | 27.7 | 19.9 | 0.8 |
| 1 2 3 | 4.4325 | 20.02 | 2 | 64.9 | 3.3 | 9.3 | 0.2 |
| 1 −1 2 | 4.4066 | 20.13 | 2 | 59.2 | 2.7 | 4.8 | 0.0 |
| 0 1 4 | 4.4060 | 20.14 | 2 | 104.8 | 8.4 | 12.6 | 0.3 |
| 1 3 1 | 4.3602 | 20.35 | 2 | 57.0 | 2.4 | 13.9 | 0.4 |
| −1 1 3 | 4.2662 | 20.80 | 2 | 154.7 | 17.2 | 58.4 | 6.6 |
| 0 4 2 | 4.1268 | 21.52 | 2 | 76.8 | 4.0 | 15.9 | 0.5 |
| 0 3 4 | 4.1132 | 21.59 | 2 | 69.2 | 3.2 | 7.1 | 0.1 |
| −1 2 3 | 4.1067 | 21.62 | 2 | 58.9 | 2.3 | 25.2 | 1.1 |
| 0 0 4 | 4.0438 | 21.96 | 2 | 71.6 | 3.3 | 23.8 | 1.0 |
| 1 3 3 | 4.0422 | 21.97 | 2 | 110.8 | 7.9 | 18.7 | 0.6 |
| 0 4 1 | 4.0366 | 22.00 | 2 | 85.3 | 4.7 | 13.9 | 0.3 |
| −1 3 1 | 4.0027 | 22.19 | 2 | 103.4 | 6.7 | 7.6 | 0.1 |
| −1 3 2 | 3.9625 | 22.42 | 2 | 78.7 | 3.8 | 28.6 | 1.4 |
| 0 4 3 | 3.9619 | 22.42 | 2 | 65.4 | 2.6 | 10.1 | 0.2 |
| 1 2 −2 | 3.8049 | 23.36 | 2 | 70.3 | 2.8 | 18.8 | 0.5 |
| 1 2 4 | 3.7743 | 23.55 | 2 | 107.3 | 6.4 | 27.7 | 1.2 |
| −1 3 3 | 3.7112 | 23.96 | 2 | 100.9 | 5.5 | 39.8 | 2.3 |
| 0 2 −3 | 3.6886 | 24.11 | 2 | 67.4 | 2.4 | 16.8 | 0.4 |
| 1 −2 2 | 3.6885 | 24.11 | 2 | 82.5 | 3.6 | 11.0 | 0.2 |
| 1 4 2 | 3.6305 | 24.50 | 2 | 251.2 | 32.3 | 81.6 | 9.4 |
| 1 3 4 | 3.6045 | 24.68 | 2 | 95.4 | 4.6 | 19.8 | 0.5 |
| −1 2 4 | 3.5492 | 25.07 | 2 | 164.3 | 13.2 | 84.5 | 9.7 |
| 0 1 −4 | 3.5410 | 25.13 | 2 | 88.8 | 3.8 | 18.2 | 0.4 |
| 1 −3 1 | 3.4752 | 25.61 | 2 | 131.6 | 8.1 | 39.7 | 2.0 |
| 1 0 4 | 3.4601 | 25.73 | 2 | 171.0 | 13.5 | 51.0 | 3.4 |
| 1 0 −4 | 3.3961 | 26.22 | 2 | 121.4 | 6.5 | 29.7 | 1.1 |
| −1 3 4 | 3.3489 | 26.60 | 2 | 130.8 | 7.4 | 47.1 | 2.7 |
| −1 4 1 | 3.3015 | 26.99 | 2 | 88.1 | 3.2 | 14.7 | 0.3 |
| −1 4 3 | 3.2466 | 27.45 | 2 | 155.7 | 9.8 | 29.1 | 1.0 |
| 1 2 −3 | 3.2335 | 27.56 | 2 | 50.2 | 1.0 | 58.6 | 3.9 |
| 2 0 0 | 3.2301 | 27.59 | 2 | 129.3 | 6.7 | 25.8 | 0.7 |
| 2 1 1 | 3.2139 | 27.74 | 2 | 87.3 | 3.0 | 5.4 | 0.0 |
| 1 3 −2 | 3.2103 | 27.77 | 2 | 37.9 | 0.6 | 50.4 | 2.8 |
| 2 1 0 | 3.2056 | 27.81 | 2 | 138.3 | 7.5 | 53.5 | 3.2 |
| 1 3 5 | 3.1563 | 28.25 | 2 | 123.9 | 5.8 | 52.1 | 2.9 |
| 2 0 −1 | 3.1550 | 28.26 | 2 | 73.6 | 2.0 | 53.8 | 3.1 |
| 1 −4 0 | 3.1366 | 28.43 | 2 | 132.7 | 6.6 | 63.0 | 4.2 |
| 1 1 5 | 3.1181 | 28.61 | 2 | 189.4 | 13.2 | 100.3 | 10.6 |
| 2 2 1 | 3.1051 | 28.73 | 2 | 59.1 | 1.3 | 51.9 | 2.8 |
| 1 1 −4 | 3.1039 | 28.74 | 2 | 102.3 | 3.8 | 50.9 | 2.7 |
| 2 1 2 | 3.1015 | 28.76 | 2 | 79.1 | 2.3 | 5.5 | 0.0 |
| −2 1 1 | 3.0947 | 28.83 | 2 | 98.0 | 3.5 | 42.9 | 1.9 |
| 0 3 −3 | 3.0645 | 29.12 | 2 | 428.0 | 65.0 | 232.0 | 54.9 |
| −1 2 5 | 3.0553 | 29.21 | 2 | 91.1 | 2.9 | 41.5 | 1.7 |
| 0 2 −4 | 3.0526 | 29.23 | 2 | 347.2 | 42.4 | 217.3 | 47.8 |
| 1 4 −1 | 3.0435 | 29.32 | 2 | 82.9 | 2.4 | 35.0 | 1.2 |
| 1 5 3 | 3.0333 | 29.42 | 2 | 537.0 | 100.0 | 316.3 | 100.0 |
| 2 0 2 | 3.0214 | 29.54 | 2 | 422.5 | 61.4 | 235.7 | 55.1 |
| 2 −1 1 | 3.0166 | 29.59 | 2 | 339.1 | 39.4 | 211.5 | 44.2 |
| 1 4 5 | 2.9803 | 29.96 | 2 | 125.7 | 5.3 | 18.6 | 0.3 |
| 2 0 −2 | 2.9785 | 29.98 | 2 | 100.1 | 3.3 | 23.9 | 0.6 |
| −2 1 2 | 2.9729 | 30.03 | 2 | 88.6 | 2.6 | 36.7 | 1.3 |
| −1 3 5 | 2.9699 | 30.06 | 2 | 503.6 | 84.0 | 299.3 | 85.9 |
| 0 4 −2 | 2.9463 | 30.31 | 2 | 80.6 | 2.1 | 58.2 | 3.2 |
| 0 5 5 | 2.8954 | 30.86 | 2 | 8.9 | 0.0 | 53.7 | 2.6 |
| 2 −2 0 | 2.8894 | 30.92 | 2 | 107.4 | 3.6 | 63.5 | 3.7 |
| −1 5 3 | 2.8160 | 31.75 | 2 | 93.4 | 2.6 | 12.5 | 0.1 |
| −1 5 1 | 2.7731 | 32.25 | 2 | 352.9 | 35.4 | 275.0 | 63.6 |
| 1 2 6 | 2.7553 | 32.47 | 2 | 367.2 | 37.8 | 272.1 | 61.5 |
| 1 5 5 | 2.7344 | 32.72 | 2 | 57.7 | 0.9 | 58.9 | 2.8 |
| 1 4 −2 | 2.7324 | 32.75 | 2 | 111.2 | 3.4 | 32.5 | 0.9 |
| 0 6 2 | 2.7299 | 32.78 | 2 | 115.8 | 3.7 | 32.5 | 0.9 |
| 2 2 −2 | 2.6847 | 33.35 | 2 | 437.7 | 50.7 | 291.1 | 67.0 |
| 1 1 −5 | 2.6526 | 33.76 | 2 | 161.4 | 6.7 | 13.8 | 0.1 |
| 2 3 −1 | 2.6505 | 33.79 | 2 | 48.8 | 0.6 | 78.3 | 4.7 |
| 2 1 −3 | 2.6290 | 34.08 | 2 | 29.0 | 0.2 | 62.5 | 3.0 |
| 2 −1 3 | 2.6177 | 34.23 | 2 | 95.5 | 2.3 | 30.2 | 0.7 |
| −1 1 6 | 2.5929 | 34.56 | 2 | 136.1 | 4.5 | 25.9 | 0.5 |
| 2 4 0 | 2.5360 | 35.37 | 2 | 87.1 | 1.8 | 72.1 | 3.7 |
| 1 6 1 | 2.5123 | 35.71 | 2 | 110.9 | 2.8 | 21.2 | 0.3 |
| −1 6 2 | 2.4400 | 36.81 | 2 | 222.5 | 10.6 | 153.1 | 15.5 |
| 1 3 7 | 2.4244 | 37.05 | 2 | 212.9 | 9.5 | 163.7 | 17.4 |
| 0 6 6 | 2.4128 | 37.24 | 2 | 87.0 | 1.6 | 68.9 | 3.1 |
| 1 6 6 | 2.3292 | 38.62 | 2 | 159.3 | 4.9 | 14.7 | 0.1 |
| 0 4 −4 | 2.2984 | 39.16 | 2 | 108.4 | 2.2 | 46.8 | 1.3 |
| 0 7 5 | 2.2852 | 39.40 | 2 | 110.4 | 2.2 | 38.2 | 0.8 |
| 0 2 −6 | 2.2480 | 40.08 | 2 | 139.9 | 3.5 | 35.8 | 0.7 |
| −1 7 3 | 2.1545 | 41.90 | 2 | 122.8 | 2.4 | 54.7 | 1.6 |
| 0 7 7 | 2.0681 | 43.74 | 2 | 179.2 | 4.7 | 108.9 | 5.7 |
| 3 −2 0 | 2.0303 | 44.59 | 2 | 137.7 | 2.6 | 24.8 | 0.3 |
| 2 −5 1 | 2.0263 | 44.69 | 2 | 129.8 | 2.3 | 4.1 | 0.0 |
| 1 7 −1 | 1.9542 | 46.43 | 2 | 330.2 | 13.9 | 183.1 | 14.6 |
| 3 4 4 | 1.9274 | 47.11 | 2 | 350.5 | 15.1 | 182.6 | 14.2 |
| 1 0 −8 | 1.9183 | 47.35 | 2 | 357.7 | 15.6 | 198.5 | 16.6 |
| −3 3 3 | 1.9045 | 47.71 | 2 | 350.0 | 14.6 | 196.5 | 16.1 |
| 2 −3 5 | 1.8579 | 48.99 | 2 | 478.3 | 25.7 | 261.7 | 27.3 |
| −3 3 4 | 1.8473 | 49.29 | 2 | 142.2 | 2.2 | 79.7 | 2.5 |
| 1 8 0 | 1.8300 | 49.79 | 2 | 304.1 | 10.0 | 172.5 | 11.5 |
| 0 8 8 | 1.8096 | 50.39 | 2 | 381.0 | 15.3 | 213.8 | 17.4 |
| 3 5 5 | 1.8065 | 50.48 | 2 | 297.1 | 9.3 | 165.9 | 10.4 |
| −1 1 9 | 1.7922 | 50.91 | 2 | 276.0 | 7.9 | 163.3 | 10.0 |
| −3 4 4 | 1.7823 | 51.21 | 2 | 276.2 | 7.8 | 144.7 | 7.7 |
| 1 9 1 | 1.7027 | 53.79 | 2 | 108.9 | 1.1 | 98.9 | 3.3 |
| 3 6 6 | 1.6826 | 54.49 | 2 | 82.1 | 0.6 | 88.6 | 2.6 |
| 3 0 −6 | 1.6658 | 55.09 | 2 | 153.4 | 2.0 | 98.2 | 3.2 |
| 0 10 4 | 1.6487 | 55.71 | 2 | 271.3 | 6.2 | 199.3 | 12.8 |
| 3 1 7 | 1.6443 | 55.87 | 2 | 172.4 | 2.5 | 62.8 | 1.3 |
| 2 7 9 | 1.6344 | 56.24 | 2 | 280.9 | 6.5 | 199.6 | 12.7 |
| −2 8 6 | 1.6233 | 56.66 | 2 | 296.3 | 7.1 | 191.2 | 11.5 |
| 0 5 11 | 1.6216 | 56.72 | 2 | 304.5 | 7.5 | 192.5 | 11.6 |
| 2 5 −5 | 1.6210 | 56.74 | 2 | 180.1 | 2.6 | 144.8 | 6.6 |
| −2 5 9 | 1.6206 | 56.76 | 2 | 88.1 | 0.6 | 92.6 | 2.7 |
| 3 7 1 | 1.6191 | 56.82 | 2 | 285.0 | 6.5 | 195.4 | 12.0 |
| 2 4 −6 | 1.6168 | 56.91 | 2 | 226.2 | 4.1 | 152.5 | 7.3 |
| 4 2 0 | 1.6028 | 57.45 | 2 | 189.7 | 2.8 | 147.9 | 6.7 |
| 4 1 −1 | 1.5997 | 57.57 | 2 | 237.6 | 4.4 | 145.1 | 6.5 |
| 1 −8 2 | 1.5938 | 57.80 | 2 | 252.6 | 4.9 | 203.5 | 12.6 |
| −3 1 7 | 1.5900 | 57.95 | 2 | 254.8 | 5.0 | 184.4 | 10.3 |
| 1 0 10 | 1.5768 | 58.49 | 2 | 229.0 | 3.9 | 195.5 | 11.4 |
| 3 2 8 | 1.5749 | 58.56 | 2 | 250.0 | 4.7 | 201.1 | 12.1 |
| 3 −6 0 | 1.5733 | 58.63 | 2 | 248.3 | 4.6 | 193.2 | 11.1 |
| 0 5 −7 | 1.5379 | 60.12 | 2 | 200.2 | 2.8 | 191.6 | 10.5 |
| 4 −1 3 | 1.5178 | 61.00 | 2 | 212.7 | 3.1 | 187.4 | 9.9 |
| 2 10 6 | 1.5166 | 61.05 | 2 | 202.8 | 2.8 | 197.2 | 10.9 |
| −2 6 10 | 1.4850 | 62.49 | 2 | 184.6 | 2.2 | 181.3 | 8.9 |

### Ordering F2-799

DFT's static cell, in P1, has a = 6.526, b = 16.500 and c = 17.927 Å, with α = 65.1°, β = 86.8° and γ = 84.6°. No thermal expansion could be calculated for it, so that cell is used, and a warm sample's lines would shift.

#### Thermal motion

An atom of mass m has U = Σ E·e·e*/(m·ω²), averaged over the mesh's wave vectors and summed over the branches, where E is a mode's energy with its zero-point part and e the atom's part of its eigenvector. These come from the learned potential's harmonic phonons, on a mesh of 12×6×4. A finite mesh misses a little of the longest waves' motion. At 300 K the distinct sites have the following, in Å², with B = 8π²U for the mean.

| Element and Wyckoff letter | x | y | z | Least U | Middle | Greatest | Mean U | B |
| --- | --- | --- | --- | --- | --- | --- | --- | --- |
| Na a | 0.2746 | 0.3178 | 0.7039 | 0.0376 | 0.0588 | 0.0640 | 0.0535 | 4.22 |
| Al a | 0.4482 | 0.5236 | 0.5740 | 0.0315 | 0.0358 | 0.0487 | 0.0387 | 3.06 |
| Al a | 0.1752 | 0.4454 | 0.4378 | 0.0279 | 0.0323 | 0.0373 | 0.0325 | 2.57 |
| Al a | 0.8522 | 0.6263 | 0.2684 | 0.0297 | 0.0304 | 0.0491 | 0.0364 | 2.88 |
| Ti a | 0.0597 | 0.3075 | 0.1912 | 0.0378 | 0.0454 | 0.0501 | 0.0444 | 3.51 |
| Ti a | 0.5241 | 0.6301 | 0.0052 | 0.0293 | 0.0334 | 0.0346 | 0.0324 | 2.56 |
| Ti a | 0.4709 | 0.4172 | 0.8766 | 0.0301 | 0.0400 | 0.0561 | 0.0421 | 3.32 |
| Cl a | 0.0962 | 0.8450 | 0.0514 | 0.0287 | 0.0419 | 0.0609 | 0.0438 | 3.46 |
| Cl a | 0.9238 | 0.2000 | 0.1765 | 0.0496 | 0.0955 | 0.1238 | 0.0896 | 7.08 |
| Cl a | 0.0325 | 0.5943 | 0.1834 | 0.0324 | 0.0469 | 0.1135 | 0.0643 | 5.07 |
| Cl a | 0.7043 | 0.6044 | 0.9100 | 0.0344 | 0.0474 | 0.0592 | 0.0470 | 3.71 |
| Cl a | 0.3760 | 0.2654 | 0.2304 | 0.0388 | 0.0708 | 0.1204 | 0.0766 | 6.05 |
| Cl a | 0.5307 | 0.6493 | 0.2471 | 0.0300 | 0.0426 | 0.0600 | 0.0442 | 3.49 |
| Cl a | 0.2500 | 0.0702 | 0.9594 | 0.0282 | 0.0344 | 0.1236 | 0.0621 | 4.90 |
| Cl a | 0.3590 | 0.3013 | 0.8649 | 0.0305 | 0.0518 | 0.1387 | 0.0737 | 5.82 |
| Cl a | 0.9251 | 0.2390 | 0.7922 | 0.0339 | 0.0593 | 0.0719 | 0.0550 | 4.34 |
| Cl a | 0.2175 | 0.5178 | 0.8592 | 0.0517 | 0.0582 | 0.0941 | 0.0680 | 5.37 |
| Cl a | 0.6123 | 0.3970 | 0.6032 | 0.0349 | 0.0477 | 0.0737 | 0.0521 | 4.11 |
| Br a | 0.7261 | 0.4745 | 0.7776 | 0.0437 | 0.0613 | 0.1038 | 0.0696 | 5.50 |
| Cl a | 0.5415 | 0.5116 | 0.1209 | 0.0341 | 0.0615 | 0.0719 | 0.0559 | 4.41 |
| Cl a | 0.0571 | 0.4248 | 0.0742 | 0.0451 | 0.0698 | 0.1156 | 0.0768 | 6.07 |
| Cl a | 0.4719 | 0.1439 | 0.0874 | 0.0294 | 0.0786 | 0.1848 | 0.0976 | 7.71 |
| Br a | 0.6507 | 0.7502 | 0.0181 | 0.0328 | 0.0506 | 0.0570 | 0.0468 | 3.69 |
| Br a | 0.1853 | 0.6685 | 0.9649 | 0.0312 | 0.0476 | 0.0645 | 0.0478 | 3.77 |
| Cl a | 0.5948 | 0.3699 | 0.9984 | 0.0374 | 0.0517 | 0.1244 | 0.0712 | 5.62 |
| Cl a | 0.8793 | 0.3404 | 0.2820 | 0.0456 | 0.0629 | 0.0893 | 0.0659 | 5.21 |
| Br a | 0.3671 | 0.4156 | 0.3444 | 0.0357 | 0.0439 | 0.0584 | 0.0460 | 3.63 |
| Cl a | 0.1968 | 0.5061 | 0.6586 | 0.0327 | 0.0653 | 0.1029 | 0.0670 | 5.29 |
| Cl a | 0.8571 | 0.5021 | 0.3916 | 0.0295 | 0.0319 | 0.0633 | 0.0415 | 3.28 |
| Na a | 0.2937 | 0.8072 | 0.1997 | 0.0365 | 0.0543 | 0.0714 | 0.0541 | 4.27 |
| Al a | 0.3617 | 0.0278 | 0.0911 | 0.0302 | 0.0382 | 0.0699 | 0.0461 | 3.64 |
| Al a | 0.1428 | 0.9564 | 0.9391 | 0.0290 | 0.0303 | 0.0466 | 0.0353 | 2.79 |
| Al a | 0.8184 | 0.1352 | 0.7668 | 0.0303 | 0.0323 | 0.0460 | 0.0362 | 2.86 |
| Ti a | 0.0343 | 0.8129 | 0.6966 | 0.0315 | 0.0343 | 0.0423 | 0.0360 | 2.84 |
| Ti a | 0.5175 | 0.1276 | 0.5033 | 0.0305 | 0.0374 | 0.0413 | 0.0364 | 2.88 |
| Ti a | 0.3322 | 0.8660 | 0.4223 | 0.0317 | 0.0509 | 0.0801 | 0.0542 | 4.28 |
| Cl a | 0.1204 | 0.3400 | 0.5535 | 0.0287 | 0.0446 | 0.0552 | 0.0428 | 3.38 |
| Cl a | 0.8956 | 0.7042 | 0.6850 | 0.0387 | 0.0738 | 0.0821 | 0.0648 | 5.12 |
| Cl a | 0.0063 | 0.1001 | 0.6853 | 0.0374 | 0.0509 | 0.0871 | 0.0585 | 4.62 |
| Br a | 0.7012 | 0.0934 | 0.4040 | 0.0398 | 0.0594 | 0.0651 | 0.0548 | 4.32 |
| Br a | 0.3716 | 0.7659 | 0.7369 | 0.0327 | 0.0533 | 0.1242 | 0.0701 | 5.53 |
| Cl a | 0.4973 | 0.1549 | 0.7446 | 0.0305 | 0.0431 | 0.0701 | 0.0479 | 3.78 |
| Cl a | 0.2923 | 0.5616 | 0.4511 | 0.0315 | 0.0337 | 0.0886 | 0.0513 | 4.05 |
| Cl a | 0.5028 | 0.8276 | 0.3314 | 0.0344 | 0.0643 | 0.1443 | 0.0810 | 6.39 |
| Cl a | 0.9687 | 0.7269 | 0.2959 | 0.0387 | 0.0564 | 0.0717 | 0.0556 | 4.39 |
| Cl a | 0.2046 | 0.0032 | 0.3582 | 0.0494 | 0.0671 | 0.1646 | 0.0937 | 7.40 |
| Cl a | 0.5880 | 0.9202 | 0.1067 | 0.0425 | 0.0578 | 0.0753 | 0.0585 | 4.62 |
| Cl a | 0.0890 | 0.7756 | 0.4748 | 0.0542 | 0.0702 | 0.1908 | 0.1051 | 8.30 |
| Cl a | 0.5174 | 0.0118 | 0.6214 | 0.0371 | 0.0613 | 0.0735 | 0.0573 | 4.52 |
| Cl a | 0.0307 | 0.9299 | 0.5790 | 0.0345 | 0.0544 | 0.0749 | 0.0546 | 4.31 |
| Cl a | 0.6300 | 0.6307 | 0.5461 | 0.0316 | 0.0681 | 0.1609 | 0.0869 | 6.86 |
| Cl a | 0.6538 | 0.2364 | 0.5158 | 0.0383 | 0.0495 | 0.0806 | 0.0561 | 4.43 |
| Br a | 0.1808 | 0.1698 | 0.4603 | 0.0320 | 0.0560 | 0.0611 | 0.0497 | 3.93 |
| Cl a | 0.5445 | 0.8590 | 0.5137 | 0.0424 | 0.0583 | 0.0789 | 0.0599 | 4.73 |
| Br a | 0.8518 | 0.8498 | 0.7943 | 0.0400 | 0.0552 | 0.0595 | 0.0516 | 4.07 |
| Cl a | 0.3299 | 0.9332 | 0.8515 | 0.0422 | 0.0504 | 0.0644 | 0.0524 | 4.13 |
| Cl a | 0.1029 | 0.9785 | 0.1688 | 0.0413 | 0.0626 | 0.0763 | 0.0601 | 4.74 |
| Cl a | 0.8256 | 0.0129 | 0.8927 | 0.0310 | 0.0362 | 0.0553 | 0.0408 | 3.22 |

| T (K) | Mean U of Na | Mean U of Al | Mean U of Ti | Mean U of Cl | Mean U of Br |
| --- | --- | --- | --- | --- | --- |
| 0 | 0.0072 | 0.0039 | 0.0033 | 0.0061 | 0.0042 |
| 100 | 0.0194 | 0.0134 | 0.0142 | 0.0220 | 0.0186 |
| 200 | 0.0363 | 0.0254 | 0.0275 | 0.0425 | 0.0365 |
| 300 | 0.0538 | 0.0375 | 0.0409 | 0.0633 | 0.0545 |
| 400 | 0.0714 | 0.0498 | 0.0544 | 0.0842 | 0.0726 |
| 600 | 0.1067 | 0.0744 | 0.0815 | 0.1261 | 0.1088 |
| 900 | 0.1598 | 0.1113 | 0.1221 | 0.1890 | 0.1632 |

#### The strongest X-ray line, worked through

For 0 1 1, d = 14.3938 Å, so 2θ = 6.14° and sin θ/λ = 0.0347 per Å. Each element's sum is over its atoms in the calculated cell of 58, and holds their phases and thermal factors.

| Element | f (electrons) | Sum, real part | Imaginary part |
| --- | --- | --- | --- |
| Na | 10.78 | 1.978 | 0.179 |
| Al | 12.72 | 4.673 | −1.213 |
| Ti | 21.58 | −3.834 | 0.396 |
| Cl | 16.76 | 3.785 | 1.444 |
| Br | 34.65 | −3.780 | −3.239 |

Adding f times each sum gives |F| = 116.1 electrons. The line's strength is |F|² times the number of equivalent reflections, 2, times the Lorentz and polarisation factor (1 + cos²2θ)/(sin²θ·cos θ) = 695.3. Neutrons have the same form without the factor 1 + cos²2θ.

#### Lines

From 2θ = 3.1° to 70°, 285 distinct reflections reach 1% of the strongest for X-rays or for neutrons. These are the 150 strongest. Reflections that overlap are listed apart.

| h k l | d (Å) | 2θ (°) | Equivalents | X-ray F (electrons) | X-ray strength (strongest = 100) | Neutron F (fm) | Neutron strength (strongest = 100) |
| --- | --- | --- | --- | --- | --- | --- | --- |
| 0 0 1 | 16.2565 | 5.43 | 2 | 38.3 | 13.9 | 5.1 | 0.8 |
| 0 1 0 | 14.9187 | 5.92 | 2 | 46.5 | 17.3 | 4.3 | 0.5 |
| 0 1 1 | 14.3938 | 6.14 | 2 | 116.1 | 100.0 | 48.8 | 54.6 |
| 0 1 −1 | 9.2343 | 9.57 | 2 | 59.6 | 10.8 | 15.4 | 2.3 |
| 0 1 2 | 8.8637 | 9.97 | 2 | 40.5 | 4.6 | 7.2 | 0.4 |
| 0 2 1 | 8.2046 | 10.77 | 2 | 29.9 | 2.1 | 16.0 | 1.9 |
| 0 0 2 | 8.1282 | 10.88 | 2 | 58.3 | 8.0 | 14.1 | 1.5 |
| 0 2 0 | 7.4594 | 11.85 | 2 | 18.3 | 0.7 | 25.0 | 3.8 |
| 0 2 2 | 7.1969 | 12.29 | 2 | 51.3 | 4.8 | 40.6 | 9.5 |
| 1 0 0 | 6.4959 | 13.62 | 2 | 89.9 | 12.0 | 16.6 | 1.3 |
| 1 1 1 | 6.1355 | 14.42 | 2 | 44.1 | 2.6 | 18.1 | 1.4 |
| 1 0 1 | 6.0695 | 14.58 | 2 | 48.8 | 3.1 | 12.3 | 0.6 |
| 1 0 −1 | 5.9955 | 14.76 | 2 | 47.2 | 2.8 | 6.3 | 0.2 |
| 0 1 3 | 5.9551 | 14.86 | 2 | 47.9 | 2.9 | 23.8 | 2.2 |
| 1 −1 0 | 5.7913 | 15.29 | 2 | 45.7 | 2.5 | 19.7 | 1.5 |
| −1 1 1 | 5.7273 | 15.46 | 2 | 58.8 | 4.0 | 39.6 | 5.7 |
| 0 3 1 | 5.4337 | 16.30 | 2 | 167.2 | 28.8 | 7.0 | 0.2 |
| 0 0 3 | 5.4188 | 16.34 | 2 | 87.9 | 7.9 | 18.3 | 1.1 |
| 1 1 2 | 5.4130 | 16.36 | 2 | 62.2 | 4.0 | 11.7 | 0.4 |
| 1 1 −1 | 5.4122 | 16.36 | 2 | 131.2 | 17.6 | 10.1 | 0.3 |
| 0 3 2 | 5.3551 | 16.54 | 2 | 79.1 | 6.3 | 1.9 | 0.0 |
| 1 2 1 | 5.3476 | 16.56 | 2 | 85.9 | 7.4 | 8.5 | 0.2 |
| 1 −1 1 | 5.2190 | 16.98 | 2 | 75.9 | 5.5 | 31.3 | 3.0 |
| 1 0 2 | 5.1191 | 17.31 | 2 | 111.4 | 11.3 | 4.7 | 0.1 |
| 1 2 0 | 5.1016 | 17.37 | 2 | 24.2 | 0.5 | 38.9 | 4.4 |
| 1 2 2 | 5.0583 | 17.52 | 2 | 62.2 | 3.4 | 34.5 | 3.4 |
| 1 0 −2 | 5.0310 | 17.61 | 2 | 114.4 | 11.5 | 31.7 | 2.8 |
| 0 3 0 | 4.9729 | 17.82 | 2 | 100.7 | 8.7 | 11.8 | 0.4 |
| −1 2 1 | 4.8714 | 18.20 | 2 | 109.2 | 9.8 | 18.9 | 1.0 |
| 0 3 3 | 4.7979 | 18.48 | 2 | 82.6 | 5.4 | 14.8 | 0.6 |
| 1 −2 0 | 4.7183 | 18.79 | 2 | 97.1 | 7.3 | 18.4 | 0.8 |
| 0 2 −2 | 4.6171 | 19.21 | 2 | 126.4 | 11.8 | 39.0 | 3.6 |
| −1 2 2 | 4.6162 | 19.21 | 2 | 146.6 | 15.8 | 33.8 | 2.7 |
| 0 1 −3 | 4.5222 | 19.61 | 2 | 191.2 | 25.8 | 21.8 | 1.1 |
| 1 2 3 | 4.4383 | 19.99 | 2 | 113.3 | 8.7 | 2.0 | 0.0 |
| 0 2 4 | 4.4319 | 20.02 | 2 | 159.9 | 17.3 | 27.1 | 1.6 |
| 0 1 4 | 4.4179 | 20.08 | 2 | 117.8 | 9.3 | 14.5 | 0.5 |
| 1 3 1 | 4.3702 | 20.30 | 2 | 91.8 | 5.5 | 17.6 | 0.7 |
| −1 1 3 | 4.2823 | 20.73 | 2 | 94.1 | 5.6 | 63.7 | 8.4 |
| 0 3 −1 | 4.2807 | 20.73 | 2 | 124.3 | 9.7 | 6.0 | 0.1 |
| 0 4 2 | 4.1023 | 21.65 | 2 | 105.1 | 6.4 | 21.6 | 0.9 |
| 0 0 4 | 4.0641 | 21.85 | 2 | 72.9 | 3.0 | 25.9 | 1.2 |
| 1 3 3 | 4.0404 | 21.98 | 2 | 61.8 | 2.1 | 27.9 | 1.4 |
| 0 4 1 | 4.0203 | 22.09 | 2 | 77.6 | 3.3 | 13.1 | 0.3 |
| −1 3 1 | 3.9911 | 22.26 | 2 | 70.6 | 2.7 | 5.5 | 0.1 |
| −1 3 2 | 3.9493 | 22.50 | 2 | 111.3 | 6.6 | 27.9 | 1.4 |
| 1 2 −2 | 3.8339 | 23.18 | 2 | 80.8 | 3.3 | 18.0 | 0.5 |
| 1 −3 0 | 3.8067 | 23.35 | 2 | 69.1 | 2.3 | 15.0 | 0.4 |
| 1 2 4 | 3.7792 | 23.52 | 2 | 134.6 | 8.8 | 27.9 | 1.2 |
| 1 1 −3 | 3.7272 | 23.85 | 2 | 24.2 | 0.3 | 36.3 | 2.1 |
| 1 −2 2 | 3.6966 | 24.06 | 2 | 85.9 | 3.4 | 8.4 | 0.1 |
| 1 4 2 | 3.6286 | 24.51 | 2 | 312.2 | 43.2 | 83.1 | 10.3 |
| 0 4 4 | 3.5985 | 24.72 | 2 | 8.4 | 0.0 | 38.2 | 2.1 |
| 1 4 1 | 3.5638 | 24.97 | 2 | 75.1 | 2.4 | 11.6 | 0.2 |
| −1 2 4 | 3.5532 | 25.04 | 2 | 220.8 | 20.7 | 83.3 | 9.9 |
| 1 −3 1 | 3.4751 | 25.61 | 2 | 139.4 | 7.9 | 34.1 | 1.6 |
| 1 0 4 | 3.4733 | 25.63 | 2 | 184.8 | 13.8 | 51.0 | 3.6 |
| 0 3 5 | 3.4652 | 25.69 | 2 | 73.4 | 2.2 | 8.3 | 0.1 |
| 1 0 −4 | 3.4181 | 26.05 | 2 | 129.0 | 6.5 | 26.8 | 1.0 |
| −1 3 4 | 3.3427 | 26.65 | 2 | 92.8 | 3.2 | 44.8 | 2.6 |
| 0 5 2 | 3.2799 | 27.17 | 2 | 92.2 | 3.0 | 35.3 | 1.5 |
| 1 4 4 | 3.2777 | 27.18 | 2 | 75.0 | 2.0 | 27.9 | 1.0 |
| 1 2 −3 | 3.2583 | 27.35 | 2 | 58.6 | 1.2 | 49.8 | 3.0 |
| 1 3 −2 | 3.2313 | 27.58 | 2 | 14.6 | 0.1 | 48.4 | 2.8 |
| 2 1 0 | 3.2268 | 27.62 | 2 | 36.1 | 0.4 | 60.3 | 4.3 |
| 0 5 1 | 3.1805 | 28.03 | 2 | 70.1 | 1.6 | 51.4 | 3.0 |
| 2 0 −1 | 3.1742 | 28.09 | 2 | 53.6 | 1.0 | 57.4 | 3.8 |
| 1 3 5 | 3.1556 | 28.26 | 2 | 116.6 | 4.5 | 59.0 | 3.9 |
| 1 −4 0 | 3.1299 | 28.50 | 2 | 46.4 | 0.7 | 63.1 | 4.4 |
| 1 1 5 | 3.1276 | 28.52 | 2 | 105.6 | 3.6 | 98.6 | 10.8 |
| 1 1 −4 | 3.1271 | 28.52 | 2 | 106.2 | 3.6 | 45.8 | 2.3 |
| 2 2 1 | 3.1238 | 28.55 | 2 | 94.6 | 2.9 | 46.6 | 2.4 |
| 2 1 −1 | 3.1016 | 28.76 | 2 | 118.7 | 4.4 | 27.1 | 0.8 |
| 0 3 −3 | 3.0781 | 28.98 | 2 | 443.2 | 61.0 | 226.9 | 55.6 |
| 0 2 −4 | 3.0698 | 29.07 | 2 | 357.4 | 39.5 | 211.2 | 47.9 |
| 2 2 0 | 3.0676 | 29.09 | 2 | 107.7 | 3.6 | 26.2 | 0.7 |
| 1 4 −1 | 3.0569 | 29.19 | 2 | 97.8 | 2.9 | 29.5 | 0.9 |
| 2 0 2 | 3.0347 | 29.41 | 2 | 430.2 | 55.8 | 222.8 | 52.2 |
| −1 1 5 | 3.0310 | 29.45 | 2 | 57.8 | 1.0 | 46.0 | 2.2 |
| 2 −1 1 | 3.0276 | 29.48 | 2 | 379.2 | 43.1 | 208.5 | 45.5 |
| 1 5 3 | 3.0262 | 29.49 | 2 | 520.1 | 81.0 | 309.2 | 100.0 |
| 2 0 −2 | 2.9977 | 29.78 | 2 | 88.7 | 2.3 | 33.9 | 1.2 |
| −2 1 2 | 2.9865 | 29.89 | 2 | 111.1 | 3.6 | 28.2 | 0.8 |
| −1 3 5 | 2.9678 | 30.09 | 2 | 514.2 | 75.9 | 294.7 | 87.5 |
| 1 5 1 | 2.9605 | 30.16 | 2 | 67.2 | 1.3 | 50.7 | 2.6 |
| 0 4 −2 | 2.9536 | 30.23 | 2 | 94.5 | 2.5 | 71.0 | 5.0 |
| 0 1 −5 | 2.9318 | 30.47 | 2 | 14.3 | 0.1 | 46.4 | 2.1 |
| 2 1 3 | 2.9145 | 30.65 | 2 | 63.6 | 1.1 | 65.5 | 4.2 |
| 2 −2 0 | 2.8957 | 30.85 | 2 | 53.8 | 0.8 | 71.0 | 4.8 |
| 1 0 −5 | 2.8870 | 30.95 | 2 | 91.4 | 2.3 | 43.5 | 1.8 |
| 0 5 5 | 2.8788 | 31.04 | 2 | 47.6 | 0.6 | 49.2 | 2.3 |
| −1 5 1 | 2.7628 | 32.38 | 2 | 366.1 | 32.8 | 274.9 | 66.3 |
| 1 2 6 | 2.7606 | 32.41 | 2 | 394.6 | 38.1 | 280.1 | 68.7 |
| 1 4 −2 | 2.7472 | 32.57 | 2 | 115.1 | 3.2 | 35.8 | 1.1 |
| 2 2 −2 | 2.7061 | 33.08 | 2 | 436.5 | 44.6 | 290.9 | 71.4 |
| 1 1 −5 | 2.6716 | 33.52 | 2 | 126.1 | 3.6 | 27.5 | 0.6 |
| −1 2 6 | 2.6560 | 33.72 | 2 | 98.4 | 2.2 | 40.3 | 1.3 |
| 2 −1 3 | 2.6269 | 34.10 | 2 | 153.4 | 5.2 | 33.3 | 0.9 |
| 2 −2 2 | 2.6095 | 34.34 | 2 | 123.7 | 3.3 | 36.0 | 1.0 |
| 1 5 −1 | 2.5882 | 34.63 | 2 | 86.9 | 1.6 | 53.4 | 2.2 |
| 1 6 4 | 2.5642 | 34.96 | 2 | 39.9 | 0.3 | 54.6 | 2.3 |
| 2 0 4 | 2.5595 | 35.03 | 2 | 120.1 | 3.0 | 55.2 | 2.3 |
| 2 4 0 | 2.5508 | 35.15 | 2 | 48.3 | 0.5 | 75.4 | 4.3 |
| −1 4 6 | 2.5196 | 35.60 | 2 | 116.5 | 2.7 | 5.4 | 0.0 |
| −1 6 2 | 2.4282 | 36.99 | 2 | 237.9 | 10.4 | 134.6 | 12.4 |
| 1 3 7 | 2.4263 | 37.02 | 2 | 218.9 | 8.8 | 135.5 | 12.6 |
| 0 6 6 | 2.3990 | 37.46 | 2 | 75.3 | 1.0 | 66.7 | 3.0 |
| −1 6 4 | 2.3954 | 37.52 | 2 | 107.0 | 2.0 | 16.6 | 0.2 |
| 1 6 6 | 2.3206 | 38.77 | 2 | 120.2 | 2.4 | 27.6 | 0.5 |
| 0 4 −4 | 2.3086 | 38.98 | 2 | 84.4 | 1.2 | 59.6 | 2.2 |
| −1 7 3 | 2.1426 | 42.14 | 2 | 90.6 | 1.1 | 73.0 | 2.9 |
| 0 7 7 | 2.0563 | 44.00 | 2 | 245.6 | 7.5 | 120.7 | 7.3 |
| 1 7 −1 | 1.9583 | 46.33 | 2 | 351.0 | 13.7 | 185.8 | 15.9 |
| 3 4 4 | 1.9353 | 46.91 | 2 | 373.7 | 15.0 | 186.3 | 15.6 |
| 1 0 −8 | 1.9296 | 47.06 | 2 | 386.8 | 16.0 | 199.5 | 17.8 |
| −3 3 3 | 1.9091 | 47.59 | 2 | 358.7 | 13.4 | 193.3 | 16.4 |
| 3 5 3 | 1.8881 | 48.16 | 2 | 77.3 | 0.6 | 70.6 | 2.1 |
| 2 −3 5 | 1.8635 | 48.83 | 2 | 475.8 | 22.3 | 256.5 | 27.7 |
| −3 3 4 | 1.8521 | 49.15 | 2 | 150.0 | 2.2 | 72.0 | 2.2 |
| 1 8 0 | 1.8311 | 49.76 | 2 | 282.8 | 7.5 | 145.5 | 8.6 |
| 3 5 5 | 1.8121 | 50.31 | 2 | 271.5 | 6.8 | 133.3 | 7.1 |
| −1 1 9 | 1.8010 | 50.64 | 2 | 282.7 | 7.2 | 149.8 | 8.9 |
| 0 8 8 | 1.7992 | 50.70 | 2 | 372.9 | 12.6 | 203.2 | 16.3 |
| −3 4 4 | 1.7844 | 51.15 | 2 | 294.2 | 7.7 | 136.7 | 7.3 |
| 1 9 1 | 1.7015 | 53.84 | 2 | 103.8 | 0.8 | 109.4 | 4.3 |
| 3 6 0 | 1.7005 | 53.87 | 2 | 104.8 | 0.9 | 80.7 | 2.3 |
| 3 6 6 | 1.6861 | 54.37 | 2 | 76.6 | 0.5 | 105.0 | 3.9 |
| 3 0 −6 | 1.6770 | 54.69 | 2 | 153.2 | 1.8 | 83.2 | 2.4 |
| 1 −7 3 | 1.6650 | 55.12 | 2 | 187.7 | 2.6 | 79.5 | 2.2 |
| 3 1 7 | 1.6505 | 55.64 | 2 | 210.0 | 3.2 | 74.1 | 1.9 |
| 0 10 4 | 1.6399 | 56.03 | 2 | 276.2 | 5.5 | 203.2 | 13.9 |
| 2 5 −5 | 1.6328 | 56.30 | 2 | 177.9 | 2.3 | 122.1 | 5.0 |
| 2 7 9 | 1.6324 | 56.31 | 2 | 308.1 | 6.7 | 207.2 | 14.3 |
| 2 4 −6 | 1.6292 | 56.43 | 2 | 252.9 | 4.5 | 149.5 | 7.4 |
| 3 7 1 | 1.6266 | 56.53 | 2 | 273.9 | 5.3 | 179.7 | 10.7 |
| 0 5 11 | 1.6213 | 56.73 | 2 | 309.1 | 6.7 | 201.3 | 13.4 |
| −2 5 9 | 1.6208 | 56.75 | 2 | 106.4 | 0.8 | 93.5 | 2.9 |
| −2 8 6 | 1.6159 | 56.94 | 2 | 295.8 | 6.1 | 192.5 | 12.2 |
| 4 2 0 | 1.6134 | 57.04 | 2 | 169.5 | 2.0 | 122.9 | 4.9 |
| 4 1 −1 | 1.6101 | 57.17 | 2 | 254.0 | 4.4 | 143.2 | 6.7 |
| −3 1 7 | 1.5992 | 57.59 | 2 | 263.5 | 4.7 | 185.4 | 11.1 |
| 1 −8 2 | 1.5933 | 57.82 | 2 | 250.1 | 4.2 | 191.2 | 11.7 |
| 1 0 10 | 1.5837 | 58.21 | 2 | 247.2 | 4.0 | 184.5 | 10.8 |
| 3 2 8 | 1.5804 | 58.34 | 2 | 228.8 | 3.4 | 192.3 | 11.7 |
| 3 −6 0 | 1.5728 | 58.65 | 2 | 241.4 | 3.8 | 188.0 | 11.1 |
| 0 5 −7 | 1.5458 | 59.78 | 2 | 199.5 | 2.5 | 188.4 | 10.8 |
| 4 −1 3 | 1.5240 | 60.72 | 2 | 209.2 | 2.6 | 182.0 | 9.8 |
| 2 10 6 | 1.5131 | 61.21 | 2 | 189.6 | 2.1 | 181.5 | 9.7 |
| −2 6 10 | 1.4839 | 62.55 | 2 | 191.1 | 2.1 | 175.8 | 8.8 |
| 4 4 −4 | 1.3531 | 69.40 | 2 | 231.1 | 2.4 | 148.0 | 5.4 |

### Ordering F2-251

DFT's static cell, in P1, has a = 6.460, b = 16.638 and c = 17.979 Å, with α = 64.5°, β = 86.7° and γ = 84.9°. No thermal expansion could be calculated for it, so that cell is used, and a warm sample's lines would shift.

#### Thermal motion

An atom of mass m has U = Σ E·e·e*/(m·ω²), averaged over the mesh's wave vectors and summed over the branches, where E is a mode's energy with its zero-point part and e the atom's part of its eigenvector. These come from the learned potential's harmonic phonons, on a mesh of 12×6×4. A finite mesh misses a little of the longest waves' motion. At 300 K the distinct sites have the following, in Å², with B = 8π²U for the mean.

| Element and Wyckoff letter | x | y | z | Least U | Middle | Greatest | Mean U | B |
| --- | --- | --- | --- | --- | --- | --- | --- | --- |
| Na a | 0.2623 | 0.3169 | 0.7017 | 0.0369 | 0.0589 | 0.0615 | 0.0524 | 4.14 |
| Al a | 0.4461 | 0.5202 | 0.5713 | 0.0308 | 0.0364 | 0.0452 | 0.0375 | 2.96 |
| Al a | 0.1750 | 0.4419 | 0.4337 | 0.0279 | 0.0309 | 0.0375 | 0.0321 | 2.53 |
| Al a | 0.8486 | 0.6227 | 0.2652 | 0.0268 | 0.0305 | 0.0414 | 0.0329 | 2.60 |
| Ti a | 0.0671 | 0.3054 | 0.2011 | 0.0309 | 0.0402 | 0.0501 | 0.0404 | 3.19 |
| Ti a | 0.5236 | 0.6385 | 0.0028 | 0.0330 | 0.0364 | 0.0373 | 0.0356 | 2.81 |
| Ti a | 0.4834 | 0.4162 | 0.8683 | 0.0319 | 0.0396 | 0.0511 | 0.0408 | 3.22 |
| Cl a | 0.0934 | 0.8405 | 0.0530 | 0.0281 | 0.0440 | 0.0572 | 0.0431 | 3.41 |
| Br a | 0.9244 | 0.1924 | 0.1824 | 0.0441 | 0.0657 | 0.0943 | 0.0680 | 5.37 |
| Cl a | 0.0316 | 0.5925 | 0.1801 | 0.0307 | 0.0495 | 0.0805 | 0.0535 | 4.23 |
| Cl a | 0.7069 | 0.6126 | 0.9088 | 0.0364 | 0.0579 | 0.0694 | 0.0545 | 4.31 |
| Cl a | 0.3864 | 0.2642 | 0.2402 | 0.0321 | 0.0750 | 0.1327 | 0.0799 | 6.31 |
| Cl a | 0.5245 | 0.6458 | 0.2434 | 0.0270 | 0.0428 | 0.0597 | 0.0432 | 3.41 |
| Cl a | 0.2421 | 0.0667 | 0.9600 | 0.0288 | 0.0336 | 0.1098 | 0.0574 | 4.53 |
| Cl a | 0.3601 | 0.3006 | 0.8609 | 0.0319 | 0.0531 | 0.1152 | 0.0667 | 5.27 |
| Cl a | 0.9192 | 0.2356 | 0.7966 | 0.0319 | 0.0548 | 0.0696 | 0.0521 | 4.12 |
| Br a | 0.2155 | 0.5229 | 0.8547 | 0.0413 | 0.0520 | 0.1200 | 0.0711 | 5.61 |
| Cl a | 0.6138 | 0.3944 | 0.6049 | 0.0327 | 0.0466 | 0.0717 | 0.0503 | 3.97 |
| Cl a | 0.7200 | 0.4713 | 0.7724 | 0.0439 | 0.0881 | 0.1205 | 0.0842 | 6.65 |
| Cl a | 0.5412 | 0.5190 | 0.1181 | 0.0380 | 0.0564 | 0.0645 | 0.0530 | 4.18 |
| Br a | 0.0681 | 0.4316 | 0.0766 | 0.0424 | 0.0576 | 0.0828 | 0.0609 | 4.81 |
| Cl a | 0.4757 | 0.1378 | 0.0868 | 0.0304 | 0.0832 | 0.1843 | 0.0993 | 7.84 |
| Cl a | 0.6467 | 0.7485 | 0.0167 | 0.0368 | 0.0580 | 0.0783 | 0.0577 | 4.56 |
| Cl a | 0.2024 | 0.6738 | 0.9647 | 0.0349 | 0.0530 | 0.0653 | 0.0511 | 4.03 |
| Br a | 0.6258 | 0.3664 | 0.9965 | 0.0335 | 0.0513 | 0.1558 | 0.0802 | 6.33 |
| Cl a | 0.8778 | 0.3366 | 0.2907 | 0.0407 | 0.0646 | 0.0837 | 0.0630 | 4.98 |
| Cl a | 0.3540 | 0.4177 | 0.3450 | 0.0346 | 0.0488 | 0.0600 | 0.0478 | 3.78 |
| Cl a | 0.1856 | 0.5032 | 0.6531 | 0.0317 | 0.0613 | 0.0994 | 0.0641 | 5.06 |
| Cl a | 0.8537 | 0.4978 | 0.3888 | 0.0283 | 0.0306 | 0.0619 | 0.0403 | 3.18 |
| Na a | 0.2969 | 0.8036 | 0.2026 | 0.0366 | 0.0523 | 0.0789 | 0.0559 | 4.42 |
| Al a | 0.3612 | 0.0227 | 0.0908 | 0.0313 | 0.0376 | 0.0647 | 0.0445 | 3.52 |
| Al a | 0.1383 | 0.9526 | 0.9404 | 0.0286 | 0.0299 | 0.0431 | 0.0338 | 2.67 |
| Al a | 0.8108 | 0.1341 | 0.7692 | 0.0267 | 0.0320 | 0.0449 | 0.0345 | 2.73 |
| Ti a | 0.0383 | 0.8179 | 0.7051 | 0.0310 | 0.0369 | 0.0430 | 0.0369 | 2.92 |
| Ti a | 0.5174 | 0.1343 | 0.4996 | 0.0313 | 0.0391 | 0.0400 | 0.0368 | 2.90 |
| Ti a | 0.3351 | 0.8739 | 0.4156 | 0.0324 | 0.0364 | 0.0863 | 0.0517 | 4.08 |
| Cl a | 0.1238 | 0.3356 | 0.5497 | 0.0286 | 0.0427 | 0.0556 | 0.0423 | 3.34 |
| Br a | 0.8944 | 0.7031 | 0.6900 | 0.0413 | 0.0503 | 0.0818 | 0.0578 | 4.56 |
| Cl a | 0.9991 | 0.1037 | 0.6853 | 0.0357 | 0.0475 | 0.0825 | 0.0552 | 4.36 |
| Cl a | 0.7010 | 0.0962 | 0.4130 | 0.0387 | 0.0614 | 0.0791 | 0.0597 | 4.72 |
| Cl a | 0.3577 | 0.7767 | 0.7441 | 0.0326 | 0.0583 | 0.1005 | 0.0638 | 5.04 |
| Cl a | 0.4867 | 0.1549 | 0.7475 | 0.0270 | 0.0411 | 0.0635 | 0.0438 | 3.46 |
| Cl a | 0.2984 | 0.5563 | 0.4470 | 0.0302 | 0.0357 | 0.0788 | 0.0482 | 3.81 |
| Cl a | 0.5197 | 0.8402 | 0.3249 | 0.0351 | 0.0617 | 0.1608 | 0.0858 | 6.78 |
| Cl a | 0.9634 | 0.7219 | 0.2939 | 0.0378 | 0.0493 | 0.0639 | 0.0503 | 3.97 |
| Cl a | 0.2069 | 0.0109 | 0.3570 | 0.0410 | 0.0799 | 0.2087 | 0.1099 | 8.68 |
| Cl a | 0.5875 | 0.9165 | 0.1038 | 0.0371 | 0.0539 | 0.0862 | 0.0591 | 4.66 |
| Br a | 0.0720 | 0.7767 | 0.4664 | 0.0501 | 0.0639 | 0.1803 | 0.0981 | 7.75 |
| Br a | 0.5133 | 0.0155 | 0.6290 | 0.0389 | 0.0483 | 0.0566 | 0.0480 | 3.79 |
| Cl a | 0.0317 | 0.9335 | 0.5861 | 0.0350 | 0.0482 | 0.0722 | 0.0518 | 4.09 |
| Cl a | 0.6276 | 0.6279 | 0.5430 | 0.0303 | 0.0705 | 0.1572 | 0.0860 | 6.79 |
| Cl a | 0.6558 | 0.2441 | 0.5086 | 0.0405 | 0.0522 | 0.0793 | 0.0573 | 4.53 |
| Cl a | 0.1980 | 0.1714 | 0.4593 | 0.0334 | 0.0672 | 0.0730 | 0.0579 | 4.57 |
| Br a | 0.5498 | 0.8594 | 0.5196 | 0.0369 | 0.0480 | 0.0783 | 0.0544 | 4.30 |
| Cl a | 0.8559 | 0.8491 | 0.7960 | 0.0408 | 0.0606 | 0.0670 | 0.0561 | 4.43 |
| Cl a | 0.3289 | 0.9308 | 0.8529 | 0.0393 | 0.0509 | 0.0615 | 0.0506 | 3.99 |
| Cl a | 0.1022 | 0.9724 | 0.1709 | 0.0384 | 0.0596 | 0.0686 | 0.0555 | 4.38 |
| Cl a | 0.8191 | 0.0083 | 0.8928 | 0.0307 | 0.0322 | 0.0581 | 0.0403 | 3.18 |

| T (K) | Mean U of Na | Mean U of Al | Mean U of Ti | Mean U of Cl | Mean U of Br |
| --- | --- | --- | --- | --- | --- |
| 0 | 0.0072 | 0.0039 | 0.0033 | 0.0059 | 0.0046 |
| 100 | 0.0195 | 0.0129 | 0.0140 | 0.0207 | 0.0229 |
| 200 | 0.0366 | 0.0243 | 0.0271 | 0.0398 | 0.0450 |
| 300 | 0.0542 | 0.0359 | 0.0404 | 0.0593 | 0.0673 |
| 400 | 0.0719 | 0.0476 | 0.0537 | 0.0789 | 0.0897 |
| 600 | 0.1075 | 0.0711 | 0.0804 | 0.1181 | 0.1344 |
| 900 | 0.1610 | 0.1065 | 0.1204 | 0.1769 | 0.2015 |

#### The strongest X-ray line, worked through

For 1 5 3, d = 3.0381 Å, so 2θ = 29.38° and sin θ/λ = 0.1646 per Å. Each element's sum is over its atoms in the calculated cell of 58, and holds their phases and thermal factors.

| Element | f (electrons) | Sum, real part | Imaginary part |
| --- | --- | --- | --- |
| Na | 8.82 | 1.621 | −0.671 |
| Al | 9.76 | −0.212 | −5.454 |
| Ti | 17.16 | 1.116 | 0.557 |
| Cl | 13.11 | −28.488 | 5.510 |
| Br | 29.39 | −6.215 | 2.818 |

Adding f times each sum gives |F| = 535.3 electrons. The line's strength is |F|² times the number of equivalent reflections, 2, times the Lorentz and polarisation factor (1 + cos²2θ)/(sin²θ·cos θ) = 28.3. Neutrons have the same form without the factor 1 + cos²2θ.

#### Lines

From 2θ = 3.1° to 70°, 304 distinct reflections reach 1% of the strongest for X-rays or for neutrons. These are the 150 strongest. Reflections that overlap are listed apart.

| h k l | d (Å) | 2θ (°) | Equivalents | X-ray F (electrons) | X-ray strength (strongest = 100) | Neutron F (fm) | Neutron strength (strongest = 100) |
| --- | --- | --- | --- | --- | --- | --- | --- |
| 0 0 1 | 16.2213 | 5.44 | 2 | 31.6 | 10.9 | 4.3 | 0.5 |
| 0 1 0 | 14.9760 | 5.90 | 2 | 33.0 | 10.1 | 3.5 | 0.3 |
| 0 1 1 | 14.5341 | 6.08 | 2 | 88.2 | 68.0 | 66.7 | 97.8 |
| 0 1 −1 | 9.2119 | 9.59 | 2 | 62.2 | 13.5 | 18.6 | 3.1 |
| 0 2 1 | 8.2803 | 10.68 | 2 | 51.6 | 7.5 | 3.6 | 0.1 |
| 0 0 2 | 8.1107 | 10.90 | 2 | 45.1 | 5.5 | 10.1 | 0.7 |
| 0 2 0 | 7.4880 | 11.81 | 2 | 50.1 | 5.8 | 22.8 | 3.1 |
| 0 2 2 | 7.2671 | 12.17 | 2 | 80.0 | 13.8 | 25.7 | 3.6 |
| 1 0 0 | 6.4334 | 13.75 | 2 | 68.8 | 8.0 | 14.9 | 1.0 |
| 0 1 −2 | 6.1187 | 14.46 | 2 | 70.2 | 7.5 | 5.3 | 0.1 |
| 1 1 1 | 6.0845 | 14.55 | 2 | 57.3 | 4.9 | 9.2 | 0.3 |
| 0 1 3 | 5.9669 | 14.83 | 2 | 33.6 | 1.6 | 28.4 | 3.0 |
| 1 0 −1 | 5.9377 | 14.91 | 2 | 51.8 | 3.8 | 8.6 | 0.3 |
| 0 2 −1 | 5.9043 | 14.99 | 2 | 58.7 | 4.9 | 5.6 | 0.1 |
| −1 1 1 | 5.7000 | 15.53 | 2 | 43.4 | 2.5 | 35.7 | 4.3 |
| 0 3 1 | 5.4756 | 16.17 | 2 | 148.9 | 26.8 | 10.9 | 0.4 |
| 0 3 2 | 5.4090 | 16.37 | 2 | 63.6 | 4.8 | 14.8 | 0.7 |
| 0 0 3 | 5.4071 | 16.38 | 2 | 61.1 | 4.4 | 12.0 | 0.4 |
| 1 1 2 | 5.3849 | 16.45 | 2 | 57.2 | 3.8 | 2.7 | 0.0 |
| 1 1 −1 | 5.3555 | 16.54 | 2 | 176.2 | 35.9 | 15.5 | 0.7 |
| 1 2 1 | 5.3163 | 16.66 | 2 | 57.0 | 3.7 | 13.7 | 0.6 |
| 1 −1 1 | 5.1970 | 17.05 | 2 | 98.6 | 10.6 | 37.0 | 3.9 |
| 1 0 2 | 5.0926 | 17.40 | 2 | 105.4 | 11.6 | 4.3 | 0.1 |
| 1 2 0 | 5.0615 | 17.51 | 2 | 57.1 | 3.4 | 29.9 | 2.4 |
| −1 1 2 | 5.0601 | 17.51 | 2 | 47.7 | 2.3 | 15.4 | 0.6 |
| 1 2 2 | 5.0424 | 17.57 | 2 | 102.6 | 10.7 | 28.0 | 2.1 |
| 0 3 0 | 4.9920 | 17.75 | 2 | 54.7 | 3.0 | 10.5 | 0.3 |
| 1 0 −2 | 4.9896 | 17.76 | 2 | 170.4 | 29.0 | 28.8 | 2.2 |
| −1 2 1 | 4.8731 | 18.19 | 2 | 85.7 | 7.0 | 22.3 | 1.2 |
| 0 3 3 | 4.8447 | 18.30 | 2 | 64.4 | 3.9 | 26.5 | 1.7 |
| 1 −2 0 | 4.7162 | 18.80 | 2 | 153.1 | 20.8 | 13.7 | 0.4 |
| −1 2 2 | 4.6194 | 19.20 | 2 | 171.9 | 25.1 | 33.7 | 2.6 |
| 0 2 −2 | 4.6059 | 19.25 | 2 | 85.5 | 6.2 | 24.3 | 1.3 |
| 0 1 −3 | 4.5066 | 19.68 | 2 | 112.5 | 10.2 | 25.6 | 1.4 |
| 1 1 −2 | 4.4635 | 19.88 | 2 | 68.3 | 3.7 | 17.7 | 0.7 |
| 0 2 4 | 4.4526 | 19.92 | 2 | 183.5 | 26.6 | 22.2 | 1.0 |
| 0 1 4 | 4.4210 | 20.07 | 2 | 90.2 | 6.3 | 14.3 | 0.4 |
| 1 3 1 | 4.3574 | 20.36 | 2 | 101.4 | 7.8 | 9.6 | 0.2 |
| −1 1 3 | 4.2665 | 20.80 | 2 | 190.8 | 26.3 | 54.5 | 5.7 |
| 1 −2 1 | 4.2483 | 20.89 | 2 | 81.3 | 4.7 | 3.7 | 0.0 |
| 0 4 2 | 4.1402 | 21.45 | 2 | 62.9 | 2.7 | 16.6 | 0.5 |
| −1 2 3 | 4.1094 | 21.61 | 2 | 76.7 | 3.9 | 18.2 | 0.6 |
| 1 0 −3 | 4.0972 | 21.67 | 2 | 78.8 | 4.1 | 9.8 | 0.2 |
| 0 4 1 | 4.0476 | 21.94 | 2 | 88.6 | 5.1 | 13.0 | 0.3 |
| 1 3 3 | 4.0450 | 21.96 | 2 | 117.5 | 8.9 | 20.1 | 0.7 |
| −1 3 1 | 4.0045 | 22.18 | 2 | 58.9 | 2.2 | 10.5 | 0.2 |
| −1 3 2 | 3.9656 | 22.40 | 2 | 81.7 | 4.1 | 25.6 | 1.1 |
| 1 2 4 | 3.7788 | 23.52 | 2 | 88.5 | 4.4 | 29.7 | 1.3 |
| −1 3 3 | 3.7161 | 23.93 | 2 | 111.3 | 6.7 | 43.8 | 2.8 |
| 0 4 4 | 3.6335 | 24.48 | 2 | 95.3 | 4.7 | 27.2 | 1.0 |
| 1 4 2 | 3.6328 | 24.48 | 2 | 247.1 | 31.3 | 77.6 | 8.4 |
| 1 4 1 | 3.5607 | 24.99 | 2 | 70.8 | 2.5 | 21.2 | 0.6 |
| −1 2 4 | 3.5540 | 25.04 | 2 | 147.9 | 10.7 | 81.7 | 9.0 |
| 1 −3 1 | 3.4772 | 25.60 | 2 | 146.3 | 10.0 | 39.3 | 2.0 |
| 1 0 4 | 3.4635 | 25.70 | 2 | 188.0 | 16.4 | 48.9 | 3.1 |
| 1 0 −4 | 3.3986 | 26.20 | 2 | 75.5 | 2.5 | 34.9 | 1.5 |
| −1 3 4 | 3.3549 | 26.55 | 2 | 118.0 | 6.0 | 50.0 | 3.0 |
| −1 4 3 | 3.2524 | 27.40 | 2 | 112.3 | 5.1 | 32.2 | 1.2 |
| 1 2 −3 | 3.2343 | 27.56 | 2 | 60.8 | 1.5 | 61.0 | 4.2 |
| 2 0 0 | 3.2167 | 27.71 | 2 | 139.3 | 7.7 | 24.4 | 0.7 |
| 1 3 −2 | 3.2108 | 27.76 | 2 | 44.9 | 0.8 | 45.6 | 2.3 |
| 2 1 1 | 3.2007 | 27.85 | 2 | 88.8 | 3.1 | 11.3 | 0.1 |
| 2 1 0 | 3.1921 | 27.93 | 2 | 93.3 | 3.4 | 58.7 | 3.8 |
| 1 3 5 | 3.1628 | 28.19 | 2 | 137.6 | 7.2 | 55.2 | 3.3 |
| 2 0 −1 | 3.1427 | 28.38 | 2 | 45.2 | 0.8 | 55.8 | 3.3 |
| 1 −4 0 | 3.1400 | 28.40 | 2 | 182.4 | 12.5 | 58.4 | 3.6 |
| 1 1 5 | 3.1233 | 28.56 | 2 | 242.2 | 21.7 | 104.2 | 11.4 |
| 1 1 −4 | 3.1061 | 28.72 | 2 | 103.8 | 3.9 | 49.3 | 2.5 |
| 2 2 1 | 3.0934 | 28.84 | 2 | 68.2 | 1.7 | 47.9 | 2.4 |
| 0 3 −3 | 3.0706 | 29.06 | 2 | 422.9 | 63.9 | 234.3 | 55.6 |
| −1 2 5 | 3.0610 | 29.15 | 2 | 83.3 | 2.5 | 53.9 | 2.9 |
| 0 2 −4 | 3.0593 | 29.17 | 2 | 353.5 | 44.3 | 217.5 | 47.6 |
| −1 4 4 | 3.0509 | 29.25 | 2 | 82.2 | 2.4 | 46.5 | 2.2 |
| 1 5 3 | 3.0381 | 29.38 | 2 | 535.3 | 100.0 | 317.5 | 100.0 |
| 2 0 2 | 3.0118 | 29.64 | 2 | 422.3 | 61.1 | 235.7 | 54.2 |
| 2 −1 1 | 3.0071 | 29.68 | 2 | 321.2 | 35.2 | 213.2 | 44.2 |
| −1 3 5 | 2.9765 | 30.00 | 2 | 490.2 | 80.2 | 296.3 | 83.7 |
| 2 0 −2 | 2.9689 | 30.08 | 2 | 81.8 | 2.2 | 32.9 | 1.0 |
| 0 4 −2 | 2.9521 | 30.25 | 2 | 107.4 | 3.8 | 51.6 | 2.5 |
| 0 1 −5 | 2.9223 | 30.57 | 2 | 107.9 | 3.7 | 16.9 | 0.3 |
| 0 5 5 | 2.9068 | 30.73 | 2 | 40.0 | 0.5 | 48.6 | 2.2 |
| 2 −2 0 | 2.8819 | 31.01 | 2 | 145.7 | 6.6 | 55.3 | 2.7 |
| −1 5 3 | 2.8220 | 31.68 | 2 | 91.1 | 2.5 | 10.3 | 0.1 |
| −1 5 1 | 2.7776 | 32.20 | 2 | 357.9 | 36.7 | 270.6 | 61.1 |
| 1 2 6 | 2.7615 | 32.39 | 2 | 360.9 | 36.8 | 265.3 | 58.1 |
| 1 5 5 | 2.7411 | 32.64 | 2 | 54.9 | 0.8 | 54.9 | 2.5 |
| 0 6 2 | 2.7378 | 32.68 | 2 | 91.1 | 2.3 | 33.7 | 0.9 |
| 1 4 −2 | 2.7340 | 32.73 | 2 | 108.6 | 3.3 | 27.9 | 0.6 |
| 2 2 −2 | 2.6777 | 33.44 | 2 | 411.6 | 44.7 | 289.4 | 65.2 |
| 1 1 −5 | 2.6557 | 33.72 | 2 | 141.3 | 5.2 | 17.2 | 0.2 |
| 2 3 −1 | 2.6438 | 33.88 | 2 | 41.9 | 0.5 | 83.3 | 5.3 |
| 2 1 −3 | 2.6231 | 34.15 | 2 | 42.7 | 0.5 | 65.3 | 3.2 |
| 2 −1 3 | 2.6132 | 34.29 | 2 | 94.7 | 2.2 | 37.5 | 1.0 |
| 2 0 4 | 2.5463 | 35.22 | 2 | 95.9 | 2.2 | 50.7 | 1.8 |
| 2 4 0 | 2.5308 | 35.44 | 2 | 113.5 | 3.0 | 57.7 | 2.3 |
| −2 2 4 | 2.5300 | 35.45 | 2 | 96.2 | 2.2 | 9.2 | 0.1 |
| 0 1 7 | 2.4544 | 36.58 | 2 | 116.9 | 3.0 | 24.4 | 0.4 |
| −1 6 2 | 2.4451 | 36.73 | 2 | 213.4 | 9.8 | 163.2 | 17.4 |
| −2 4 2 | 2.4365 | 36.86 | 2 | 107.3 | 2.5 | 38.0 | 0.9 |
| 1 3 7 | 2.4309 | 36.95 | 2 | 215.0 | 9.8 | 176.6 | 20.2 |
| 0 6 6 | 2.4224 | 37.08 | 2 | 131.8 | 3.7 | 70.9 | 3.2 |
| 2 5 1 | 2.3658 | 38.00 | 2 | 123.3 | 3.0 | 44.0 | 1.2 |
| 1 6 6 | 2.3358 | 38.51 | 2 | 135.2 | 3.5 | 18.8 | 0.2 |
| 1 1 7 | 2.3195 | 38.79 | 2 | 115.3 | 2.5 | 27.2 | 0.4 |
| 0 4 −4 | 2.3030 | 39.08 | 2 | 131.1 | 3.2 | 34.6 | 0.7 |
| 0 7 5 | 2.2935 | 39.25 | 2 | 106.7 | 2.1 | 30.8 | 0.6 |
| 0 2 −6 | 2.2533 | 39.98 | 2 | 112.6 | 2.3 | 32.1 | 0.6 |
| 2 4 6 | 2.2166 | 40.67 | 2 | 132.2 | 3.0 | 15.2 | 0.1 |
| −1 7 3 | 2.1597 | 41.79 | 2 | 157.5 | 4.0 | 39.4 | 0.8 |
| 1 4 8 | 2.1478 | 42.03 | 2 | 132.7 | 2.8 | 21.8 | 0.2 |
| 0 7 7 | 2.0763 | 43.55 | 2 | 163.2 | 3.9 | 99.7 | 4.8 |
| 3 −2 0 | 2.0237 | 44.75 | 2 | 142.5 | 2.8 | 37.7 | 0.7 |
| 1 7 −1 | 1.9568 | 46.36 | 2 | 327.6 | 13.7 | 179.4 | 13.9 |
| 3 4 4 | 1.9224 | 47.24 | 2 | 327.1 | 13.1 | 179.5 | 13.5 |
| 1 0 −8 | 1.9224 | 47.24 | 2 | 335.7 | 13.8 | 191.0 | 15.3 |
| −3 3 3 | 1.9000 | 47.83 | 2 | 330.8 | 13.0 | 187.7 | 14.5 |
| 2 −3 5 | 1.8585 | 48.97 | 2 | 488.9 | 27.0 | 263.6 | 27.4 |
| −3 3 4 | 1.8435 | 49.40 | 2 | 166.5 | 3.1 | 85.5 | 2.8 |
| 1 8 0 | 1.8329 | 49.70 | 2 | 298.6 | 9.7 | 176.8 | 12.0 |
| −3 4 3 | 1.8194 | 50.10 | 2 | 122.8 | 1.6 | 78.4 | 2.3 |
| 0 8 8 | 1.8168 | 50.17 | 2 | 378.4 | 15.3 | 212.9 | 17.2 |
| 2 6 8 | 1.8049 | 50.53 | 2 | 169.6 | 3.0 | 66.5 | 1.7 |
| 3 5 5 | 1.8032 | 50.58 | 2 | 296.7 | 9.2 | 167.8 | 10.5 |
| −1 1 9 | 1.7966 | 50.78 | 2 | 272.3 | 7.7 | 169.1 | 10.6 |
| −3 4 4 | 1.7795 | 51.30 | 2 | 253.6 | 6.5 | 154.2 | 8.7 |
| 1 9 1 | 1.7058 | 53.69 | 2 | 121.9 | 1.4 | 91.1 | 2.8 |
| 1 −7 3 | 1.6666 | 55.06 | 2 | 144.0 | 1.8 | 82.3 | 2.2 |
| 3 0 −6 | 1.6632 | 55.18 | 2 | 122.4 | 1.3 | 89.8 | 2.6 |
| 0 10 4 | 1.6537 | 55.52 | 2 | 275.7 | 6.4 | 193.8 | 12.1 |
| 3 1 7 | 1.6427 | 55.93 | 2 | 163.5 | 2.2 | 60.5 | 1.2 |
| 2 7 9 | 1.6376 | 56.12 | 2 | 267.0 | 5.9 | 191.6 | 11.6 |
| 0 5 11 | 1.6277 | 56.49 | 2 | 284.3 | 6.6 | 183.9 | 10.6 |
| −2 8 6 | 1.6262 | 56.55 | 2 | 278.1 | 6.3 | 184.5 | 10.6 |
| 2 5 −5 | 1.6212 | 56.74 | 2 | 158.9 | 2.0 | 139.3 | 6.0 |
| 2 4 −6 | 1.6172 | 56.89 | 2 | 222.7 | 4.0 | 152.3 | 7.2 |
| 3 7 1 | 1.6164 | 56.92 | 2 | 264.4 | 5.6 | 188.3 | 11.0 |
| 1 −8 2 | 1.5968 | 57.68 | 2 | 260.7 | 5.3 | 208.4 | 13.1 |
| 4 2 0 | 1.5960 | 57.71 | 2 | 159.9 | 2.0 | 136.0 | 5.6 |
| 4 1 −1 | 1.5930 | 57.83 | 2 | 223.5 | 3.9 | 145.7 | 6.4 |
| −3 1 7 | 1.5884 | 58.02 | 2 | 242.4 | 4.5 | 177.2 | 9.4 |
| 1 0 10 | 1.5808 | 58.33 | 2 | 234.4 | 4.2 | 195.0 | 11.3 |
| 3 2 8 | 1.5741 | 58.60 | 2 | 258.8 | 5.0 | 202.0 | 12.1 |
| 3 −6 0 | 1.5721 | 58.68 | 2 | 244.2 | 4.5 | 192.7 | 10.9 |
| 0 5 −7 | 1.5411 | 59.98 | 2 | 199.1 | 2.8 | 191.1 | 10.4 |
| 2 10 6 | 1.5190 | 60.94 | 2 | 195.9 | 2.6 | 191.9 | 10.2 |
| 4 −1 3 | 1.5129 | 61.22 | 2 | 196.5 | 2.6 | 184.7 | 9.4 |
| 0 11 5 | 1.5065 | 61.50 | 2 | 99.8 | 0.7 | 90.6 | 2.3 |
| 2 8 10 | 1.4936 | 62.10 | 2 | 92.6 | 0.6 | 98.5 | 2.6 |
| −2 6 10 | 1.4882 | 62.34 | 2 | 171.9 | 1.9 | 178.0 | 8.5 |
| 0 6 12 | 1.4842 | 62.53 | 2 | 72.7 | 0.3 | 99.1 | 2.6 |

### Ordering F2-568

DFT's static cell, in P1, has a = 6.480, b = 16.582 and c = 18.021 Å, with α = 64.8°, β = 86.6° and γ = 84.8°. No thermal expansion could be calculated for it, so that cell is used, and a warm sample's lines would shift.

#### Thermal motion

An atom of mass m has U = Σ E·e·e*/(m·ω²), averaged over the mesh's wave vectors and summed over the branches, where E is a mode's energy with its zero-point part and e the atom's part of its eigenvector. These come from the learned potential's harmonic phonons, on a mesh of 12×6×4. A finite mesh misses a little of the longest waves' motion. At 300 K the distinct sites have the following, in Å², with B = 8π²U for the mean.

| Element and Wyckoff letter | x | y | z | Least U | Middle | Greatest | Mean U | B |
| --- | --- | --- | --- | --- | --- | --- | --- | --- |
| Na a | 0.2672 | 0.3176 | 0.7025 | 0.0375 | 0.0581 | 0.0659 | 0.0539 | 4.25 |
| Al a | 0.4467 | 0.5220 | 0.5745 | 0.0302 | 0.0367 | 0.0556 | 0.0408 | 3.22 |
| Al a | 0.1773 | 0.4444 | 0.4372 | 0.0286 | 0.0332 | 0.0399 | 0.0339 | 2.68 |
| Al a | 0.8558 | 0.6218 | 0.2670 | 0.0306 | 0.0311 | 0.0479 | 0.0366 | 2.89 |
| Ti a | 0.0699 | 0.3042 | 0.1924 | 0.0356 | 0.0469 | 0.0540 | 0.0455 | 3.59 |
| Ti a | 0.5259 | 0.6320 | 0.0043 | 0.0329 | 0.0353 | 0.0399 | 0.0360 | 2.85 |
| Ti a | 0.4761 | 0.4170 | 0.8702 | 0.0339 | 0.0421 | 0.0580 | 0.0447 | 3.53 |
| Cl a | 0.0841 | 0.8432 | 0.0492 | 0.0285 | 0.0485 | 0.0666 | 0.0479 | 3.78 |
| Cl a | 0.9326 | 0.1978 | 0.1767 | 0.0484 | 0.0823 | 0.1252 | 0.0853 | 6.73 |
| Cl a | 0.0360 | 0.5894 | 0.1826 | 0.0333 | 0.0543 | 0.0992 | 0.0623 | 4.92 |
| Cl a | 0.7062 | 0.6080 | 0.9087 | 0.0401 | 0.0501 | 0.0732 | 0.0545 | 4.30 |
| Cl a | 0.3852 | 0.2616 | 0.2346 | 0.0382 | 0.0807 | 0.1333 | 0.0841 | 6.64 |
| Cl a | 0.5327 | 0.6456 | 0.2454 | 0.0311 | 0.0440 | 0.0669 | 0.0473 | 3.74 |
| Cl a | 0.2364 | 0.0701 | 0.9596 | 0.0283 | 0.0353 | 0.1323 | 0.0653 | 5.16 |
| Cl a | 0.3590 | 0.3005 | 0.8619 | 0.0330 | 0.0526 | 0.1362 | 0.0740 | 5.84 |
| Cl a | 0.9182 | 0.2395 | 0.7931 | 0.0329 | 0.0587 | 0.0703 | 0.0539 | 4.26 |
| Cl a | 0.2220 | 0.5156 | 0.8586 | 0.0549 | 0.0569 | 0.1360 | 0.0826 | 6.52 |
| Cl a | 0.6139 | 0.3964 | 0.6049 | 0.0356 | 0.0471 | 0.0728 | 0.0518 | 4.09 |
| Cl a | 0.7110 | 0.4732 | 0.7746 | 0.0470 | 0.0841 | 0.1201 | 0.0837 | 6.61 |
| Cl a | 0.5430 | 0.5122 | 0.1188 | 0.0355 | 0.0687 | 0.0699 | 0.0580 | 4.58 |
| Cl a | 0.0729 | 0.4223 | 0.0760 | 0.0440 | 0.0698 | 0.1081 | 0.0740 | 5.84 |
| Cl a | 0.4739 | 0.1379 | 0.0884 | 0.0316 | 0.0878 | 0.1999 | 0.1064 | 8.40 |
| Cl a | 0.6417 | 0.7432 | 0.0194 | 0.0354 | 0.0633 | 0.0731 | 0.0573 | 4.52 |
| Br a | 0.1857 | 0.6695 | 0.9638 | 0.0351 | 0.0525 | 0.0664 | 0.0513 | 4.05 |
| Br a | 0.6224 | 0.3667 | 0.9971 | 0.0369 | 0.0523 | 0.1441 | 0.0778 | 6.14 |
| Br a | 0.8686 | 0.3400 | 0.2865 | 0.0506 | 0.0546 | 0.0733 | 0.0595 | 4.70 |
| Cl a | 0.3574 | 0.4191 | 0.3493 | 0.0374 | 0.0489 | 0.0653 | 0.0505 | 3.99 |
| Cl a | 0.1894 | 0.5033 | 0.6576 | 0.0341 | 0.0658 | 0.1140 | 0.0713 | 5.63 |
| Cl a | 0.8574 | 0.4993 | 0.3913 | 0.0299 | 0.0327 | 0.0582 | 0.0403 | 3.18 |
| Na a | 0.2949 | 0.8035 | 0.1938 | 0.0361 | 0.0564 | 0.0884 | 0.0603 | 4.76 |
| Al a | 0.3573 | 0.0242 | 0.0899 | 0.0327 | 0.0391 | 0.0747 | 0.0488 | 3.86 |
| Al a | 0.1349 | 0.9563 | 0.9385 | 0.0287 | 0.0327 | 0.0502 | 0.0372 | 2.94 |
| Al a | 0.8127 | 0.1365 | 0.7667 | 0.0307 | 0.0322 | 0.0461 | 0.0363 | 2.87 |
| Ti a | 0.0433 | 0.8174 | 0.7022 | 0.0318 | 0.0383 | 0.0411 | 0.0371 | 2.93 |
| Ti a | 0.5237 | 0.1302 | 0.5043 | 0.0307 | 0.0361 | 0.0408 | 0.0359 | 2.83 |
| Ti a | 0.3244 | 0.8732 | 0.4196 | 0.0327 | 0.0455 | 0.0900 | 0.0561 | 4.43 |
| Cl a | 0.1233 | 0.3380 | 0.5521 | 0.0290 | 0.0450 | 0.0564 | 0.0435 | 3.43 |
| Br a | 0.9090 | 0.6991 | 0.6897 | 0.0365 | 0.0626 | 0.0917 | 0.0636 | 5.02 |
| Cl a | 0.0039 | 0.1035 | 0.6851 | 0.0371 | 0.0521 | 0.0797 | 0.0563 | 4.45 |
| Cl a | 0.7022 | 0.0951 | 0.4147 | 0.0397 | 0.0638 | 0.0673 | 0.0569 | 4.49 |
| Cl a | 0.3619 | 0.7793 | 0.7417 | 0.0347 | 0.0597 | 0.1167 | 0.0703 | 5.55 |
| Cl a | 0.4902 | 0.1560 | 0.7439 | 0.0315 | 0.0423 | 0.0686 | 0.0475 | 3.75 |
| Cl a | 0.2967 | 0.5594 | 0.4508 | 0.0308 | 0.0354 | 0.0948 | 0.0537 | 4.24 |
| Br a | 0.5276 | 0.8362 | 0.3253 | 0.0354 | 0.0638 | 0.1877 | 0.0956 | 7.55 |
| Cl a | 0.9778 | 0.7211 | 0.2941 | 0.0382 | 0.0530 | 0.0715 | 0.0543 | 4.28 |
| Cl a | 0.1951 | 0.0099 | 0.3574 | 0.0456 | 0.0750 | 0.2165 | 0.1124 | 8.87 |
| Cl a | 0.5823 | 0.9184 | 0.0989 | 0.0408 | 0.0597 | 0.0852 | 0.0619 | 4.89 |
| Cl a | 0.0807 | 0.7807 | 0.4679 | 0.0565 | 0.0865 | 0.1934 | 0.1121 | 8.85 |
| Cl a | 0.5202 | 0.0180 | 0.6244 | 0.0371 | 0.0581 | 0.0660 | 0.0537 | 4.24 |
| Cl a | 0.0305 | 0.9335 | 0.5841 | 0.0355 | 0.0545 | 0.0727 | 0.0542 | 4.28 |
| Cl a | 0.6277 | 0.6296 | 0.5472 | 0.0308 | 0.0685 | 0.1803 | 0.0932 | 7.36 |
| Cl a | 0.6556 | 0.2422 | 0.5125 | 0.0375 | 0.0505 | 0.0731 | 0.0537 | 4.24 |
| Br a | 0.1863 | 0.1699 | 0.4602 | 0.0321 | 0.0594 | 0.0623 | 0.0513 | 4.05 |
| Br a | 0.5432 | 0.8619 | 0.5208 | 0.0398 | 0.0549 | 0.0787 | 0.0578 | 4.56 |
| Br a | 0.8444 | 0.8512 | 0.7979 | 0.0413 | 0.0516 | 0.0585 | 0.0505 | 3.98 |
| Cl a | 0.3294 | 0.9340 | 0.8525 | 0.0429 | 0.0553 | 0.0657 | 0.0546 | 4.31 |
| Cl a | 0.0999 | 0.9726 | 0.1693 | 0.0448 | 0.0658 | 0.0765 | 0.0624 | 4.93 |
| Cl a | 0.8176 | 0.0131 | 0.8912 | 0.0310 | 0.0378 | 0.0536 | 0.0408 | 3.22 |

| T (K) | Mean U of Na | Mean U of Al | Mean U of Ti | Mean U of Cl | Mean U of Br |
| --- | --- | --- | --- | --- | --- |
| 0 | 0.0072 | 0.0040 | 0.0033 | 0.0061 | 0.0045 |
| 100 | 0.0205 | 0.0139 | 0.0147 | 0.0225 | 0.0216 |
| 200 | 0.0385 | 0.0263 | 0.0286 | 0.0435 | 0.0424 |
| 300 | 0.0571 | 0.0389 | 0.0425 | 0.0648 | 0.0634 |
| 400 | 0.0758 | 0.0517 | 0.0566 | 0.0862 | 0.0845 |
| 600 | 0.1133 | 0.0772 | 0.0847 | 0.1290 | 0.1266 |
| 900 | 0.1697 | 0.1156 | 0.1269 | 0.1933 | 0.1898 |

#### The strongest X-ray line, worked through

For 1 5 3, d = 3.0329 Å, so 2θ = 29.43° and sin θ/λ = 0.1649 per Å. Each element's sum is over its atoms in the calculated cell of 58, and holds their phases and thermal factors.

| Element | f (electrons) | Sum, real part | Imaginary part |
| --- | --- | --- | --- |
| Na | 8.82 | 1.539 | −0.738 |
| Al | 9.76 | 0.183 | −5.468 |
| Ti | 17.15 | 1.135 | 0.510 |
| Cl | 13.10 | −28.356 | 6.725 |
| Br | 29.38 | −6.038 | 1.492 |

Adding f times each sum gives |F| = 520.4 electrons. The line's strength is |F|² times the number of equivalent reflections, 2, times the Lorentz and polarisation factor (1 + cos²2θ)/(sin²θ·cos θ) = 28.2. Neutrons have the same form without the factor 1 + cos²2θ.

#### Lines

From 2θ = 3.1° to 70°, 307 distinct reflections reach 1% of the strongest for X-rays or for neutrons. These are the 150 strongest. Reflections that overlap are listed apart.

| h k l | d (Å) | 2θ (°) | Equivalents | X-ray F (electrons) | X-ray strength (strongest = 100) | Neutron F (fm) | Neutron strength (strongest = 100) |
| --- | --- | --- | --- | --- | --- | --- | --- |
| 0 0 1 | 16.2949 | 5.42 | 2 | 30.0 | 10.5 | 4.6 | 0.6 |
| 0 1 0 | 14.9591 | 5.90 | 2 | 40.8 | 16.4 | 6.3 | 1.0 |
| 0 1 1 | 14.4962 | 6.09 | 2 | 89.2 | 73.4 | 57.0 | 72.7 |
| 0 2 1 | 8.2510 | 10.71 | 2 | 35.9 | 3.8 | 4.7 | 0.2 |
| 0 0 2 | 8.1475 | 10.85 | 2 | 43.6 | 5.5 | 10.4 | 0.8 |
| 0 2 0 | 7.4795 | 11.82 | 2 | 72.4 | 12.8 | 33.4 | 6.7 |
| 0 2 2 | 7.2481 | 12.20 | 2 | 52.6 | 6.3 | 35.6 | 7.1 |
| 1 0 0 | 6.4519 | 13.71 | 2 | 59.4 | 6.4 | 17.6 | 1.4 |
| 1 1 1 | 6.1024 | 14.50 | 2 | 79.7 | 10.2 | 14.1 | 0.8 |
| 1 0 1 | 6.0458 | 14.64 | 2 | 38.1 | 2.3 | 14.7 | 0.8 |
| 0 1 3 | 5.9830 | 14.79 | 2 | 56.9 | 5.0 | 21.5 | 1.8 |
| 1 −1 0 | 5.7746 | 15.33 | 2 | 41.8 | 2.5 | 18.2 | 1.2 |
| −1 1 1 | 5.7065 | 15.52 | 2 | 121.2 | 20.6 | 26.7 | 2.5 |
| 0 3 1 | 5.4590 | 16.22 | 2 | 203.5 | 52.9 | 4.2 | 0.1 |
| 1 1 −1 | 5.3709 | 16.49 | 2 | 214.2 | 56.7 | 23.8 | 1.8 |
| 1 −1 1 | 5.2128 | 17.00 | 2 | 86.7 | 8.7 | 34.3 | 3.4 |
| 1 0 2 | 5.1147 | 17.32 | 2 | 151.4 | 25.6 | 8.1 | 0.2 |
| 1 2 0 | 5.0700 | 17.48 | 2 | 63.1 | 4.4 | 34.5 | 3.3 |
| 1 2 2 | 5.0506 | 17.55 | 2 | 58.8 | 3.8 | 31.4 | 2.7 |
| 1 0 −2 | 5.0033 | 17.71 | 2 | 160.0 | 27.3 | 24.3 | 1.6 |
| −1 2 1 | 4.8716 | 18.20 | 2 | 54.6 | 3.0 | 24.5 | 1.5 |
| 0 3 3 | 4.8321 | 18.35 | 2 | 100.1 | 9.9 | 27.2 | 1.9 |
| 1 −2 0 | 4.7197 | 18.79 | 2 | 66.8 | 4.2 | 21.7 | 1.1 |
| 0 2 −2 | 4.6203 | 19.19 | 2 | 116.8 | 12.3 | 29.0 | 1.9 |
| −1 2 2 | 4.6169 | 19.21 | 2 | 145.6 | 19.1 | 38.7 | 3.5 |
| 0 1 −3 | 4.5271 | 19.59 | 2 | 179.5 | 27.9 | 25.3 | 1.4 |
| 1 1 3 | 4.5097 | 19.67 | 2 | 66.4 | 3.8 | 14.9 | 0.5 |
| 0 2 4 | 4.4577 | 19.90 | 2 | 103.8 | 9.0 | 27.5 | 1.6 |
| 1 2 3 | 4.4433 | 19.97 | 2 | 52.2 | 2.3 | 6.4 | 0.1 |
| 1 3 1 | 4.3579 | 20.36 | 2 | 80.5 | 5.2 | 17.1 | 0.6 |
| 0 3 −1 | 4.2869 | 20.70 | 2 | 107.3 | 8.9 | 11.5 | 0.3 |
| −1 1 3 | 4.2739 | 20.77 | 2 | 110.1 | 9.3 | 61.7 | 7.5 |
| 1 −2 1 | 4.2570 | 20.85 | 2 | 55.8 | 2.4 | 7.8 | 0.1 |
| 0 4 2 | 4.1255 | 21.52 | 2 | 86.9 | 5.4 | 16.6 | 0.5 |
| −1 2 3 | 4.1092 | 21.61 | 2 | 64.5 | 2.9 | 19.1 | 0.7 |
| 1 3 0 | 4.0910 | 21.71 | 2 | 70.9 | 3.5 | 8.7 | 0.1 |
| 0 0 4 | 4.0737 | 21.80 | 2 | 85.6 | 5.1 | 25.9 | 1.2 |
| 1 3 3 | 4.0466 | 21.95 | 2 | 67.7 | 3.1 | 20.5 | 0.7 |
| −1 3 1 | 3.9999 | 22.21 | 2 | 88.8 | 5.3 | 1.7 | 0.0 |
| −1 3 2 | 3.9590 | 22.44 | 2 | 65.1 | 2.8 | 29.6 | 1.5 |
| 1 2 −2 | 3.8143 | 23.30 | 2 | 63.1 | 2.4 | 18.0 | 0.5 |
| 1 2 4 | 3.7897 | 23.46 | 2 | 114.7 | 7.8 | 30.9 | 1.5 |
| 0 4 0 | 3.7398 | 23.77 | 2 | 126.2 | 9.2 | 21.7 | 0.7 |
| −1 3 3 | 3.7105 | 23.96 | 2 | 35.8 | 0.7 | 41.9 | 2.6 |
| 1 3 −1 | 3.6668 | 24.25 | 2 | 90.1 | 4.5 | 16.1 | 0.4 |
| 1 4 2 | 3.6291 | 24.51 | 2 | 268.0 | 39.1 | 75.8 | 8.2 |
| 0 4 4 | 3.6240 | 24.54 | 2 | 152.2 | 12.6 | 18.8 | 0.5 |
| −1 1 4 | 3.5791 | 24.86 | 2 | 74.6 | 2.9 | 12.5 | 0.2 |
| 1 4 1 | 3.5586 | 25.00 | 2 | 92.0 | 4.4 | 19.2 | 0.5 |
| −1 2 4 | 3.5564 | 25.02 | 2 | 175.6 | 16.1 | 80.3 | 8.9 |
| 1 4 3 | 3.5262 | 25.24 | 2 | 74.1 | 2.8 | 12.2 | 0.2 |
| 0 1 5 | 3.5084 | 25.37 | 2 | 79.8 | 3.2 | 2.5 | 0.0 |
| 1 −3 1 | 3.4816 | 25.56 | 2 | 166.5 | 13.8 | 26.8 | 0.9 |
| 1 0 4 | 3.4803 | 25.57 | 2 | 220.3 | 24.1 | 51.6 | 3.5 |
| 1 0 −4 | 3.4099 | 26.11 | 2 | 145.3 | 10.0 | 29.2 | 1.1 |
| −1 3 4 | 3.3520 | 26.57 | 2 | 136.6 | 8.6 | 51.0 | 3.2 |
| 1 4 0 | 3.3420 | 26.65 | 2 | 104.9 | 5.0 | 9.4 | 0.1 |
| 0 5 2 | 3.2965 | 27.03 | 2 | 86.9 | 3.3 | 32.1 | 1.2 |
| 1 2 −3 | 3.2454 | 27.46 | 2 | 69.6 | 2.1 | 51.3 | 3.0 |
| 2 0 0 | 3.2260 | 27.63 | 2 | 104.0 | 4.6 | 36.4 | 1.5 |
| 1 3 −2 | 3.2186 | 27.69 | 2 | 39.3 | 0.6 | 47.5 | 2.6 |
| 2 1 0 | 3.2015 | 27.84 | 2 | 68.1 | 1.9 | 65.0 | 4.7 |
| 0 5 1 | 3.1927 | 27.92 | 2 | 73.6 | 2.2 | 42.2 | 2.0 |
| 1 3 5 | 3.1685 | 28.14 | 2 | 103.9 | 4.4 | 60.9 | 4.1 |
| 2 0 −1 | 3.1510 | 28.30 | 2 | 42.7 | 0.7 | 55.4 | 3.3 |
| 1 −4 0 | 3.1386 | 28.41 | 2 | 112.5 | 5.0 | 57.5 | 3.6 |
| 1 1 5 | 3.1370 | 28.43 | 2 | 177.9 | 12.6 | 104.2 | 11.7 |
| 1 1 −4 | 3.1177 | 28.61 | 2 | 83.0 | 2.7 | 53.0 | 3.0 |
| 2 2 1 | 3.1019 | 28.76 | 2 | 67.9 | 1.8 | 49.2 | 2.6 |
| 0 3 −3 | 3.0802 | 28.96 | 2 | 413.8 | 65.4 | 229.5 | 54.9 |
| 0 2 −4 | 3.0723 | 29.04 | 2 | 361.2 | 49.6 | 213.8 | 47.4 |
| −1 2 5 | 3.0652 | 29.11 | 2 | 94.7 | 3.4 | 48.5 | 2.4 |
| 1 5 3 | 3.0329 | 29.43 | 2 | 520.4 | 100.0 | 314.5 | 100.0 |
| 2 0 2 | 3.0229 | 29.53 | 2 | 416.8 | 63.7 | 227.4 | 52.0 |
| 2 −1 1 | 3.0160 | 29.60 | 2 | 342.7 | 42.9 | 203.5 | 41.4 |
| 2 0 −2 | 2.9765 | 30.00 | 2 | 86.7 | 2.7 | 29.5 | 0.8 |
| −1 3 5 | 2.9762 | 30.00 | 2 | 499.0 | 88.2 | 291.3 | 82.8 |
| 0 4 −2 | 2.9569 | 30.20 | 2 | 111.8 | 4.4 | 65.8 | 4.2 |
| 2 1 3 | 2.9056 | 30.75 | 2 | 92.0 | 2.8 | 45.5 | 1.9 |
| 2 −2 0 | 2.8873 | 30.95 | 2 | 80.1 | 2.1 | 59.6 | 3.3 |
| 2 −1 2 | 2.8415 | 31.46 | 2 | 58.9 | 1.1 | 52.9 | 2.5 |
| −1 5 1 | 2.7730 | 32.26 | 2 | 354.7 | 38.1 | 267.7 | 61.0 |
| 1 2 6 | 2.7715 | 32.27 | 2 | 369.0 | 41.2 | 265.1 | 59.8 |
| 1 −3 3 | 2.7459 | 32.58 | 2 | 100.0 | 3.0 | 34.1 | 1.0 |
| 1 4 −2 | 2.7393 | 32.66 | 2 | 112.6 | 3.7 | 38.0 | 1.2 |
| 2 2 −2 | 2.6854 | 33.34 | 2 | 396.6 | 44.4 | 286.6 | 65.7 |
| 2 4 2 | 2.6617 | 33.64 | 2 | 112.4 | 3.5 | 20.9 | 0.3 |
| 2 3 −1 | 2.6502 | 33.79 | 2 | 82.3 | 1.9 | 67.3 | 3.5 |
| 2 1 −3 | 2.6309 | 34.05 | 2 | 51.9 | 0.7 | 56.0 | 2.4 |
| 2 −1 3 | 2.6234 | 34.15 | 2 | 130.3 | 4.5 | 41.1 | 1.3 |
| 2 −2 2 | 2.6064 | 34.38 | 2 | 93.4 | 2.3 | 30.2 | 0.7 |
| 1 5 −1 | 2.5834 | 34.70 | 2 | 91.7 | 2.2 | 55.1 | 2.3 |
| 2 0 4 | 2.5573 | 35.06 | 2 | 142.6 | 5.1 | 47.2 | 1.6 |
| 2 4 0 | 2.5350 | 35.38 | 2 | 69.3 | 1.2 | 69.4 | 3.5 |
| −1 4 6 | 2.5298 | 35.45 | 2 | 98.5 | 2.4 | 25.3 | 0.5 |
| 0 6 0 | 2.4932 | 35.99 | 2 | 132.7 | 4.2 | 17.3 | 0.2 |
| 1 0 −6 | 2.4831 | 36.14 | 2 | 45.4 | 0.5 | 60.2 | 2.5 |
| 0 1 7 | 2.4642 | 36.43 | 2 | 128.7 | 3.9 | 22.8 | 0.4 |
| 2 3 5 | 2.4616 | 36.47 | 2 | 128.3 | 3.8 | 15.3 | 0.2 |
| −1 6 2 | 2.4391 | 36.82 | 2 | 220.9 | 11.1 | 146.2 | 14.2 |
| 1 3 7 | 2.4377 | 36.84 | 2 | 222.0 | 11.2 | 160.9 | 17.2 |
| −2 4 2 | 2.4358 | 36.87 | 2 | 119.1 | 3.2 | 24.9 | 0.4 |
| 2 1 5 | 2.4251 | 37.04 | 2 | 73.3 | 1.2 | 57.6 | 2.2 |
| 0 6 6 | 2.4160 | 37.18 | 2 | 94.0 | 2.0 | 70.3 | 3.2 |
| 2 5 1 | 2.3678 | 37.97 | 2 | 134.2 | 3.8 | 36.2 | 0.8 |
| −2 1 5 | 2.3273 | 38.66 | 2 | 105.2 | 2.3 | 14.5 | 0.1 |
| 0 4 −4 | 2.3102 | 38.96 | 2 | 108.2 | 2.3 | 50.2 | 1.5 |
| 0 7 5 | 2.2854 | 39.39 | 2 | 107.2 | 2.2 | 21.8 | 0.3 |
| 1 7 3 | 2.2815 | 39.47 | 2 | 109.3 | 2.3 | 33.1 | 0.6 |
| 2 0 −5 | 2.2672 | 39.72 | 2 | 108.6 | 2.3 | 20.5 | 0.2 |
| 0 7 1 | 2.2450 | 40.13 | 2 | 108.8 | 2.2 | 26.9 | 0.4 |
| 2 4 6 | 2.2217 | 40.57 | 2 | 142.8 | 3.7 | 14.6 | 0.1 |
| 1 3 −5 | 2.1916 | 41.16 | 2 | 116.7 | 2.4 | 37.0 | 0.7 |
| 2 0 6 | 2.1012 | 43.01 | 2 | 138.5 | 3.1 | 11.1 | 0.1 |
| 0 7 7 | 2.0709 | 43.67 | 2 | 188.0 | 5.5 | 101.6 | 5.1 |
| 1 7 −1 | 1.9573 | 46.35 | 2 | 331.8 | 15.0 | 179.4 | 14.3 |
| 1 0 −8 | 1.9299 | 47.05 | 2 | 336.5 | 14.9 | 188.6 | 15.4 |
| 3 4 4 | 1.9273 | 47.12 | 2 | 328.4 | 14.1 | 171.4 | 12.7 |
| −3 3 3 | 1.9022 | 47.78 | 2 | 314.9 | 12.6 | 177.5 | 13.2 |
| 2 −3 5 | 1.8657 | 48.77 | 2 | 476.2 | 27.4 | 249.1 | 25.2 |
| −3 3 4 | 1.8455 | 49.34 | 2 | 163.9 | 3.2 | 76.8 | 2.3 |
| 1 8 0 | 1.8317 | 49.74 | 2 | 291.1 | 9.8 | 161.1 | 10.2 |
| −3 4 3 | 1.8205 | 50.06 | 2 | 124.3 | 1.8 | 86.6 | 2.9 |
| 0 8 8 | 1.8120 | 50.31 | 2 | 368.4 | 15.3 | 207.9 | 16.7 |
| 3 5 5 | 1.8070 | 50.46 | 2 | 297.4 | 9.9 | 153.3 | 9.0 |
| −1 1 9 | 1.8029 | 50.59 | 2 | 286.8 | 9.2 | 163.0 | 10.2 |
| −3 4 4 | 1.7804 | 51.27 | 2 | 267.2 | 7.7 | 141.9 | 7.5 |
| 1 9 1 | 1.7036 | 53.77 | 2 | 103.7 | 1.0 | 103.0 | 3.7 |
| 3 6 6 | 1.6835 | 54.46 | 2 | 61.2 | 0.4 | 84.0 | 2.4 |
| 1 −7 3 | 1.6688 | 54.98 | 2 | 161.4 | 2.4 | 79.8 | 2.1 |
| 3 0 −6 | 1.6678 | 55.02 | 2 | 138.0 | 1.8 | 82.3 | 2.3 |
| 3 1 7 | 1.6499 | 55.66 | 2 | 171.2 | 2.6 | 65.7 | 1.4 |
| 0 10 4 | 1.6483 | 55.72 | 2 | 274.5 | 6.7 | 195.0 | 12.4 |
| 2 7 9 | 1.6387 | 56.08 | 2 | 280.4 | 6.9 | 193.1 | 12.1 |
| 0 5 11 | 1.6303 | 56.39 | 2 | 280.3 | 6.8 | 188.4 | 11.4 |
| 2 5 −5 | 1.6261 | 56.55 | 2 | 163.2 | 2.3 | 128.7 | 5.3 |
| 2 4 −6 | 1.6227 | 56.68 | 2 | 232.1 | 4.6 | 146.2 | 6.8 |
| −2 8 6 | 1.6223 | 56.69 | 2 | 267.0 | 6.1 | 177.4 | 10.0 |
| 3 7 1 | 1.6182 | 56.85 | 2 | 253.0 | 5.5 | 183.9 | 10.7 |
| 4 2 0 | 1.6008 | 57.53 | 2 | 160.8 | 2.1 | 124.8 | 4.8 |
| 4 1 −1 | 1.5976 | 57.65 | 2 | 220.4 | 4.0 | 132.5 | 5.4 |
| 1 −8 2 | 1.5975 | 57.66 | 2 | 250.5 | 5.2 | 191.2 | 11.3 |
| −3 1 7 | 1.5923 | 57.86 | 2 | 225.8 | 4.2 | 175.0 | 9.4 |
| 1 0 10 | 1.5884 | 58.02 | 2 | 243.7 | 4.8 | 183.7 | 10.4 |
| 3 2 8 | 1.5808 | 58.33 | 2 | 235.5 | 4.5 | 190.7 | 11.1 |
| 3 −6 0 | 1.5732 | 58.63 | 2 | 232.4 | 4.3 | 173.6 | 9.1 |
| 0 5 −7 | 1.5469 | 59.73 | 2 | 190.0 | 2.8 | 185.3 | 10.1 |
| 4 −1 3 | 1.5180 | 60.99 | 2 | 177.3 | 2.3 | 167.4 | 8.0 |
| 2 10 6 | 1.5164 | 61.06 | 2 | 187.4 | 2.6 | 188.8 | 10.1 |
| −2 6 10 | 1.4881 | 62.35 | 2 | 178.0 | 2.2 | 171.7 | 8.1 |

### Limits

As a test, six supercells were drawn from the harmonic phonons' own distribution of displacements, with zero-point motion. This is the rms force that the harmonic constants miss in them, as a share of the whole, at the first of 100, 300 and 600 K where it passes 40%. The test's supercell is smaller than the phonons', and has harmonic constants of its own. A large share need not shift an element's mean frequency much.

| T (K) | All atoms of ordering F2-411 | Na | Al | Ti | Cl | Br |
| --- | --- | --- | --- | --- | --- | --- |
| 300 | 46% | 54% | 28% | 38% | 50% | 69% |

| T (K) | All atoms of ordering F2-799 | Na | Al | Ti | Cl | Br |
| --- | --- | --- | --- | --- | --- | --- |
| 300 | 46% | 52% | 32% | 39% | 52% | 51% |

| T (K) | All atoms of ordering F2-251 | Na | Al | Ti | Cl | Br |
| --- | --- | --- | --- | --- | --- | --- |
| 300 | 46% | 49% | 28% | 37% | 51% | 64% |

| T (K) | All atoms of ordering F2-568 | Na | Al | Ti | Cl | Br |
| --- | --- | --- | --- | --- | --- | --- |
| 300 | 47% | 55% | 30% | 37% | 52% | 63% |

Texture, absorption, anomalous scattering and diffuse scattering are left out. No thermal expansion could be calculated for ordering F2-411, so its cell is the static one, and a warm sample's lines would shift. No thermal expansion could be calculated for ordering F2-799, so its cell is the static one, and a warm sample's lines would shift. No thermal expansion could be calculated for ordering F2-251, so its cell is the static one, and a warm sample's lines would shift. No thermal expansion could be calculated for ordering F2-568, so its cell is the static one, and a warm sample's lines would shift. Each ordering is periodic, so lines that come only from its order would be weaker, broader or absent in a disordered sample. With the force constants interpolated between the supercell's own wave vectors, ordering F2-799 has imaginary modes down to 0.12i THz, which are left out of any sum that meets them. At q = (−1/18, 2/9, −1/9) in the conventional cell's reciprocal axes, interpolation gives 0.12i THz, and a supercell that holds that wave vector gives 0.27 THz. So that mode is an artefact of the interpolation. With the force constants interpolated between the supercell's own wave vectors, ordering F2-568 has imaginary modes down to 0.13i THz, which are left out of any sum that meets them. At q = (−1/18, 2/9, −1/9) in the conventional cell's reciprocal axes, interpolation gives 0.13i THz, and a supercell that holds that wave vector gives 0.26 THz. So that mode is an artefact of the interpolation. In ordering F2-411 46% of the rms force at 300 K isn't harmonic, so its values at that temperature and above are rough. In ordering F2-799 46% of the rms force at 300 K isn't harmonic, so its values at that temperature and above are rough. In ordering F2-251 46% of the rms force at 300 K isn't harmonic, so its values at that temperature and above are rough. In ordering F2-568 47% of the rms force at 300 K isn't harmonic, so its values at that temperature and above are rough. No separate long-range electric term is added to the phonons, so the splitting of longitudinal from transverse optical modes is missing at Γ and rough near it.

## Local structure and the atoms' vibrations of polymorph F2

The phonons here are calculated in the learned interatomic potential that was used for the structure search.

Total scattering and X-ray absorption fine structure see distances between atoms, blurred by vibration. Neighbours tend to move together, so the blur is less than their separate motions would give. For two atoms joined by the unit vector d, the mean square relative displacement is σ² = d·U₁·d + d·U₂·d − 2⟨(d·u₁)(d·u₂)⟩, where U is an atom's own mean square displacement and the last term is summed over all the phonons with their phases.

Polymorph F2 is an ensemble of orderings. This covers ordering F2-411 (P1, 58 atoms), ordering F2-799 (P1, 58 atoms), ordering F2-251 (P1, 58 atoms) and ordering F2-568 (P1, 58 atoms), which stand for 26%, 23%, 22% and 18% of its weight at 300 K, each for itself and for any uncalculated orderings that are assigned to it.

### Ordering F2-411

The phonons are the learned potential's, from a supercell of 1276 atoms and a mesh of 12×6×4 wave vectors. Distances are those of its static structure, with no thermal expansion.

#### Near contacts

Each row is a set of contacts that symmetry makes equal, in the first shell of its two elements. Two elements are listed if their shortest distance is within 1.25 times the larger of their nearest-neighbour distances. A shell ends at the widest gap in their distances that begins within 1.35 times the shortest. σ² is in Å². The last column is the share of the two atoms' separate motion at 300 K that their moving together removes.

| Pair | Length (Å) | In the primitive cell | σ² at 20 K | σ² at 100 K | σ² at 200 K | σ² at 300 K | σ² at 450 K | σ² at 600 K | Correlation |
| --- | --- | --- | --- | --- | --- | --- | --- | --- | --- |
| Na–Al | 3.403 | 1 | 0.0062 | 0.0080 | 0.0125 | 0.0175 | 0.0254 | 0.0335 | 75% |
| Na–Al | 3.465 | 1 | 0.0066 | 0.0087 | 0.0138 | 0.0196 | 0.0285 | 0.0376 | 73% |
| Na–Al | 4.129 | 1 | 0.0090 | 0.0183 | 0.0329 | 0.0481 | 0.0713 | 0.0947 | 43% |
| Na–Al | 4.165 | 1 | 0.0091 | 0.0172 | 0.0305 | 0.0446 | 0.0660 | 0.0876 | 45% |
| Na–Al | 4.312 | 1 | 0.0091 | 0.0159 | 0.0280 | 0.0407 | 0.0602 | 0.0799 | 55% |
| Na–Al | 4.332 | 1 | 0.0082 | 0.0135 | 0.0231 | 0.0334 | 0.0493 | 0.0653 | 55% |
| Na–Al | 4.401 | 1 | 0.0081 | 0.0123 | 0.0208 | 0.0300 | 0.0441 | 0.0584 | 59% |
| Na–Al | 4.407 | 1 | 0.0089 | 0.0147 | 0.0255 | 0.0370 | 0.0546 | 0.0724 | 57% |
| Na–Cl | 2.729 | 1 | 0.0066 | 0.0084 | 0.0131 | 0.0185 | 0.0270 | 0.0356 | 77% |
| Na–Cl | 2.732 | 1 | 0.0067 | 0.0085 | 0.0132 | 0.0187 | 0.0273 | 0.0360 | 80% |
| Na–Cl | 2.755 | 1 | 0.0072 | 0.0096 | 0.0155 | 0.0221 | 0.0323 | 0.0427 | 76% |
| Na–Cl | 2.771 | 1 | 0.0072 | 0.0094 | 0.0150 | 0.0213 | 0.0312 | 0.0412 | 76% |
| Na–Cl | 2.794 | 1 | 0.0076 | 0.0105 | 0.0171 | 0.0245 | 0.0359 | 0.0475 | 74% |
| Na–Cl | 2.819 | 1 | 0.0081 | 0.0113 | 0.0187 | 0.0270 | 0.0396 | 0.0525 | 72% |
| Na–Cl | 2.827 | 1 | 0.0081 | 0.0115 | 0.0191 | 0.0274 | 0.0404 | 0.0534 | 69% |
| Na–Cl | 2.834 | 1 | 0.0084 | 0.0122 | 0.0204 | 0.0294 | 0.0434 | 0.0574 | 68% |
| Na–Cl | 2.853 | 1 | 0.0088 | 0.0133 | 0.0226 | 0.0327 | 0.0483 | 0.0640 | 70% |
| Na–Cl | 2.858 | 1 | 0.0091 | 0.0140 | 0.0240 | 0.0348 | 0.0515 | 0.0682 | 68% |
| Na–Cl | 2.886 | 1 | 0.0092 | 0.0141 | 0.0243 | 0.0353 | 0.0522 | 0.0693 | 64% |
| Na–Cl | 2.964 | 1 | 0.0116 | 0.0211 | 0.0382 | 0.0562 | 0.0834 | 0.1109 | 61% |
| Al–Cl | 2.066 | 1 | 0.0020 | 0.0020 | 0.0021 | 0.0023 | 0.0028 | 0.0034 | 97% |
| Al–Cl | 2.069 | 1 | 0.0020 | 0.0020 | 0.0021 | 0.0023 | 0.0028 | 0.0035 | 97% |
| Al–Cl | 2.077 | 1 | 0.0020 | 0.0020 | 0.0021 | 0.0024 | 0.0029 | 0.0036 | 97% |
| Al–Cl | 2.077 | 1 | 0.0020 | 0.0020 | 0.0021 | 0.0023 | 0.0029 | 0.0035 | 96% |
| Al–Cl | 2.077 | 1 | 0.0020 | 0.0020 | 0.0021 | 0.0024 | 0.0029 | 0.0036 | 97% |
| Al–Cl | 2.082 | 1 | 0.0020 | 0.0020 | 0.0021 | 0.0024 | 0.0030 | 0.0036 | 96% |
| Al–Cl | 2.098 | 1 | 0.0021 | 0.0021 | 0.0022 | 0.0025 | 0.0032 | 0.0039 | 95% |
| Al–Cl | 2.099 | 1 | 0.0021 | 0.0021 | 0.0023 | 0.0026 | 0.0032 | 0.0040 | 96% |
| Al–Cl | 2.114 | 1 | 0.0022 | 0.0022 | 0.0023 | 0.0027 | 0.0034 | 0.0042 | 96% |
| Al–Cl | 2.114 | 1 | 0.0022 | 0.0022 | 0.0023 | 0.0027 | 0.0034 | 0.0042 | 97% |
| Al–Cl | 2.114 | 1 | 0.0022 | 0.0022 | 0.0023 | 0.0027 | 0.0033 | 0.0041 | 95% |
| Al–Cl | 2.116 | 1 | 0.0022 | 0.0022 | 0.0023 | 0.0027 | 0.0034 | 0.0042 | 95% |
| Al–Cl | 2.118 | 1 | 0.0022 | 0.0022 | 0.0024 | 0.0027 | 0.0034 | 0.0043 | 97% |
| Al–Cl | 2.123 | 1 | 0.0022 | 0.0022 | 0.0024 | 0.0027 | 0.0035 | 0.0043 | 97% |
| Al–Cl | 2.123 | 1 | 0.0022 | 0.0022 | 0.0024 | 0.0027 | 0.0035 | 0.0043 | 97% |
| Al–Cl | 2.125 | 1 | 0.0022 | 0.0022 | 0.0024 | 0.0028 | 0.0035 | 0.0043 | 96% |
| Al–Cl | 2.228 | 1 | 0.0028 | 0.0029 | 0.0033 | 0.0040 | 0.0053 | 0.0068 | 94% |
| Al–Cl | 2.229 | 1 | 0.0028 | 0.0029 | 0.0033 | 0.0040 | 0.0054 | 0.0069 | 94% |
| Al–Cl | 2.231 | 1 | 0.0028 | 0.0029 | 0.0033 | 0.0040 | 0.0054 | 0.0069 | 94% |
| Al–Cl | 2.232 | 1 | 0.0028 | 0.0029 | 0.0033 | 0.0040 | 0.0054 | 0.0069 | 93% |
| Al–Cl | 2.285 | 1 | 0.0032 | 0.0033 | 0.0040 | 0.0050 | 0.0069 | 0.0088 | 93% |
| Al–Cl | 2.288 | 1 | 0.0032 | 0.0033 | 0.0040 | 0.0050 | 0.0069 | 0.0088 | 91% |
| Al–Cl | 2.295 | 1 | 0.0033 | 0.0034 | 0.0041 | 0.0052 | 0.0072 | 0.0092 | 92% |
| Al–Cl | 2.297 | 1 | 0.0033 | 0.0034 | 0.0041 | 0.0052 | 0.0072 | 0.0092 | 91% |
| Ti–Cl | 2.155 | 1 | 0.0017 | 0.0017 | 0.0018 | 0.0021 | 0.0027 | 0.0033 | 97% |
| Ti–Cl | 2.160 | 1 | 0.0017 | 0.0017 | 0.0019 | 0.0022 | 0.0027 | 0.0034 | 98% |
| Ti–Cl | 2.162 | 1 | 0.0017 | 0.0017 | 0.0019 | 0.0022 | 0.0028 | 0.0034 | 97% |
| Ti–Cl | 2.164 | 1 | 0.0017 | 0.0017 | 0.0019 | 0.0022 | 0.0028 | 0.0035 | 98% |
| Ti–Cl | 2.167 | 1 | 0.0017 | 0.0018 | 0.0019 | 0.0022 | 0.0028 | 0.0035 | 97% |
| Ti–Cl | 2.168 | 1 | 0.0017 | 0.0018 | 0.0019 | 0.0022 | 0.0028 | 0.0035 | 97% |
| Ti–Cl | 2.168 | 1 | 0.0017 | 0.0018 | 0.0019 | 0.0022 | 0.0028 | 0.0035 | 97% |
| Ti–Cl | 2.169 | 1 | 0.0017 | 0.0018 | 0.0019 | 0.0022 | 0.0028 | 0.0035 | 97% |
| Ti–Cl | 2.171 | 1 | 0.0018 | 0.0018 | 0.0019 | 0.0022 | 0.0028 | 0.0035 | 97% |
| Ti–Cl | 2.171 | 1 | 0.0018 | 0.0018 | 0.0019 | 0.0022 | 0.0028 | 0.0036 | 97% |
| Ti–Cl | 2.172 | 1 | 0.0018 | 0.0018 | 0.0019 | 0.0022 | 0.0029 | 0.0036 | 97% |
| Ti–Cl | 2.173 | 1 | 0.0018 | 0.0018 | 0.0019 | 0.0022 | 0.0029 | 0.0036 | 97% |
| Ti–Cl | 2.173 | 1 | 0.0018 | 0.0018 | 0.0019 | 0.0022 | 0.0029 | 0.0036 | 97% |
| Ti–Cl | 2.177 | 1 | 0.0018 | 0.0018 | 0.0019 | 0.0023 | 0.0029 | 0.0036 | 97% |
| Ti–Cl | 2.197 | 1 | 0.0019 | 0.0019 | 0.0021 | 0.0024 | 0.0032 | 0.0040 | 97% |
| Ti–Cl | 2.200 | 1 | 0.0019 | 0.0019 | 0.0021 | 0.0024 | 0.0031 | 0.0040 | 96% |
| Ti–Br | 2.299 | 1 | 0.0015 | 0.0015 | 0.0018 | 0.0022 | 0.0030 | 0.0038 | 97% |
| Ti–Br | 2.307 | 1 | 0.0015 | 0.0016 | 0.0018 | 0.0022 | 0.0030 | 0.0039 | 96% |
| Ti–Br | 2.307 | 1 | 0.0015 | 0.0016 | 0.0018 | 0.0023 | 0.0030 | 0.0039 | 97% |
| Ti–Br | 2.309 | 1 | 0.0015 | 0.0016 | 0.0018 | 0.0023 | 0.0031 | 0.0039 | 97% |
| Ti–Br | 2.310 | 1 | 0.0015 | 0.0016 | 0.0018 | 0.0023 | 0.0030 | 0.0039 | 98% |
| Ti–Br | 2.310 | 1 | 0.0015 | 0.0016 | 0.0018 | 0.0023 | 0.0031 | 0.0039 | 97% |
| Ti–Br | 2.310 | 1 | 0.0015 | 0.0016 | 0.0018 | 0.0023 | 0.0031 | 0.0040 | 97% |
| Ti–Br | 2.312 | 1 | 0.0015 | 0.0016 | 0.0019 | 0.0023 | 0.0031 | 0.0040 | 99% |

Where a shell is narrow, a measurement sees its thermal σ² and the static variance of its lengths added together. By kind, and split at any gap of over 0.2 Å, these are:

| Pair | Contacts in the primitive cell | Mean length (Å) | Static variance (Å²) | Thermal σ² at 20 K (Å²) | At 300 K | Range of lengths (Å) | Range of σ² at 300 K |
| --- | --- | --- | --- | --- | --- | --- | --- |
| Na–Al from 3.40 Å | 2 | 3.434 | 0.0010 | 0.0064 | 0.0185 | 3.403 to 3.465 | 0.0175 to 0.0196 |
| Na–Al from 4.13 Å | 6 | 4.291 | 0.0116 | 0.0087 | 0.0390 | 4.129 to 4.407 | 0.0300 to 0.0481 |
| Na–Cl | 12 | 2.819 | 0.0043 | 0.0082 | 0.0290 | 2.729 to 2.964 | 0.0185 to 0.0562 |
| Al–Cl | 24 | 2.153 | 0.0064 | 0.0024 | 0.0032 | 2.066 to 2.297 | 0.0023 to 0.0052 |
| Ti–Cl | 16 | 2.172 | 0.0001 | 0.0018 | 0.0022 | 2.155 to 2.200 | 0.0021 to 0.0024 |
| Ti–Br | 8 | 2.308 | 0.0000 | 0.0015 | 0.0023 | 2.299 to 2.312 | 0.0022 to 0.0023 |

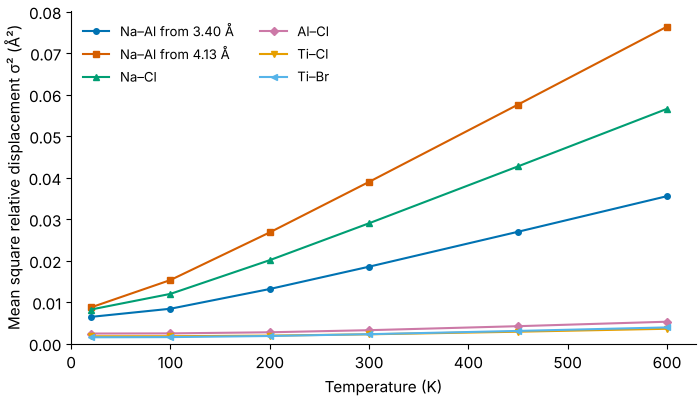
The mean σ² of each kind of near contact in ordering F2-411. A stiff bond has a small value that rises slowly.

#### Pair distribution

Every pair within 13.5 Å adds a Gaussian of variance σ² at its distance. With ρᵢⱼ(r) the pairs of two elements per Å and per atom, each counted from both of its atoms, ρ the atoms per Å³ and w an element's weight, G(r) = Σ wᵢ·wⱼ·ρᵢⱼ(r)/(⟨w⟩²·r) − 4πr·ρ. Here ρ = 1/29.854. For X-rays w is taken as the atomic number, and for neutrons it is the natural element's scattering length in pymatgen's table. That length is negative for Ti, whose pairs with the other elements give negative peaks. At 300 K, in 1/Å²:

| r (Å) | X-rays | neutrons |
| --- | --- | --- |
| 1.20 | −0.51 | −0.51 |
| 1.30 | −0.55 | −0.55 |
| 1.40 | −0.59 | −0.59 |
| 1.50 | −0.63 | −0.63 |
| 1.60 | −0.67 | −0.67 |
| 1.70 | −0.72 | −0.72 |
| 1.80 | −0.76 | −0.76 |
| 1.90 | −0.80 | −0.80 |
| 2.00 | −0.61 | −0.59 |
| 2.10 | 1.00 | −0.05 |
| 2.20 | 1.45 | −1.55 |
| 2.30 | 1.44 | −1.12 |
| 2.40 | −0.63 | −0.99 |
| 2.50 | −1.01 | −1.00 |
| 2.60 | −1.00 | −0.97 |
| 2.70 | −0.99 | −0.92 |
| 2.80 | −1.00 | −0.93 |
| 2.90 | −1.07 | −0.99 |
| 3.00 | −1.12 | −1.04 |
| 3.10 | −1.12 | −0.98 |
| 3.20 | −0.95 | −0.63 |
| 3.30 | −0.46 | 0.33 |
| 3.40 | 0.50 | 2.12 |
| 3.50 | 1.70 | 3.97 |
| 3.60 | 2.42 | 4.43 |
| 3.70 | 2.29 | 3.50 |
| 3.80 | 1.66 | 2.37 |
| 3.90 | 1.03 | 1.56 |
| 4.00 | 0.58 | 0.91 |
| 4.10 | 0.29 | 0.33 |
| 4.20 | 0.12 | −0.19 |
| 4.30 | 0.01 | −0.63 |
| 4.40 | −0.12 | −0.96 |
| 4.50 | −0.31 | −1.17 |
| 4.60 | −0.54 | −1.28 |
| 4.70 | −0.76 | −1.30 |
| 4.80 | −0.91 | −1.25 |
| 4.90 | −0.95 | −1.14 |
| 5.00 | −0.89 | −0.99 |
| 5.10 | −0.76 | −0.85 |
| 5.20 | −0.60 | −0.73 |
| 5.30 | −0.42 | −0.66 |
| 5.40 | −0.26 | −0.65 |
| 5.50 | −0.16 | −0.70 |
| 5.60 | −0.13 | −0.79 |
| 5.70 | −0.15 | −0.84 |
| 5.80 | −0.17 | −0.74 |
| 5.90 | −0.14 | −0.45 |
| 6.00 | −0.03 | 0.01 |
| 6.10 | 0.19 | 0.60 |
| 6.20 | 0.51 | 1.19 |
| 6.30 | 0.85 | 1.69 |
| 6.40 | 1.12 | 1.98 |
| 6.50 | 1.22 | 2.01 |
| 6.60 | 1.13 | 1.78 |
| 6.70 | 0.90 | 1.38 |
| 6.80 | 0.60 | 0.93 |
| 6.90 | 0.32 | 0.52 |
| 7.00 | 0.09 | 0.21 |
| 7.10 | −0.08 | 0.01 |
| 7.20 | −0.19 | −0.13 |
| 7.30 | −0.24 | −0.25 |
| 7.40 | −0.26 | −0.40 |
| 7.50 | −0.23 | −0.58 |
| 7.60 | −0.20 | −0.76 |
| 7.70 | −0.18 | −0.88 |
| 7.80 | −0.18 | −0.92 |
| 7.90 | −0.19 | −0.86 |
| 8.00 | −0.19 | −0.70 |

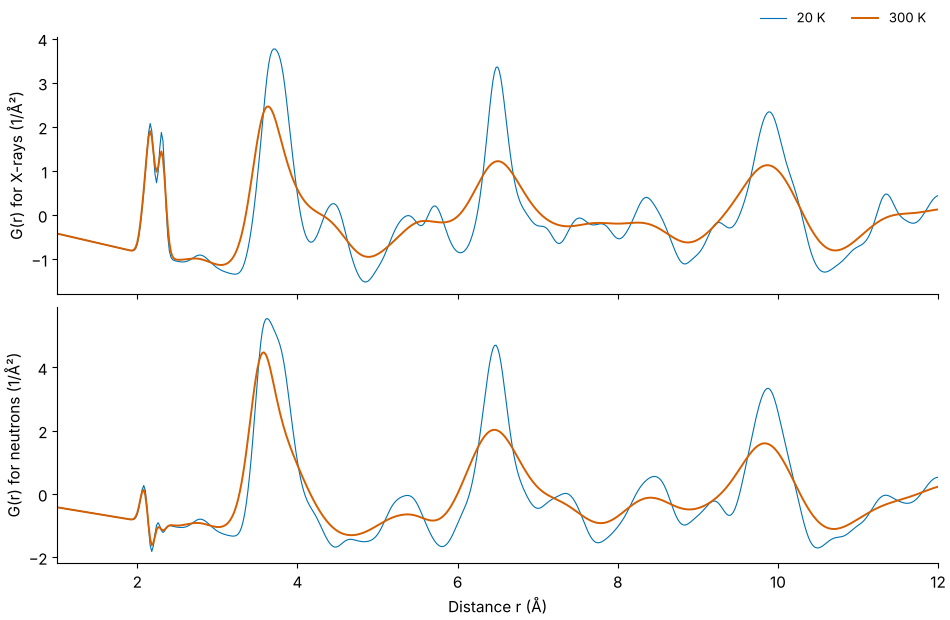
The reduced pair distribution function of ordering F2-411 at 20 and 300 K, weighted for X-rays and for neutrons. The peaks' widths come from harmonic vibration alone, with no instrument's blur.

#### Kinetic energies and isotopes

An atom's kinetic energy K is half of its share of every mode's energy, and its mean force constant is its mass times its mean square angular frequency. K exceeds the classical 3kT/2 by an amount that, when hot, goes as the force constant over the mass, so among one element's sites the stiffest draws the heavy isotopes most. Modes too soft to count elsewhere are given their classical energy here. For a nominal isotope one unit heavier than the element's mean mass m, whether or not it has one, ln β = (K/kT − 3/2)/(m + 1), to first order in the mass. For the first site below at 300 K that is (40.340/25.852 − 1.5)/(22.99 + 1) = 2.52×10⁻³. Between two phases at equilibrium the difference of their 1000 ln β is the vibrational part of the fractionation, per thousand. In the heaviest elements the nucleus's size matters more.

| Element | Atoms | Nearest neighbour (Å) | K at 20 K (meV) | K at 300 K | K at 600 K | Force constant (N/m) | 1000 ln β at 300 K | At 600 K |
| --- | --- | --- | --- | --- | --- | --- | --- | --- |
| Na | 1 | 2.755 | 12.715 | 40.340 | 78.345 | 29 | 2.52 | 0.64 |
| Na | 1 | 2.729 | 13.049 | 40.482 | 78.417 | 32 | 2.75 | 0.69 |
| Al | 1 | 2.082 | 34.061 | 50.561 | 83.879 | 278 | 16.29 | 4.37 |
| Al | 1 | 2.066 | 33.617 | 50.228 | 83.691 | 269 | 15.83 | 4.24 |
| Al | 1 | 2.077 | 34.102 | 50.542 | 83.863 | 277 | 16.26 | 4.36 |
| Al | 1 | 2.077 | 34.096 | 50.606 | 83.906 | 279 | 16.35 | 4.39 |
| Al | 1 | 2.069 | 33.636 | 50.208 | 83.674 | 268 | 15.80 | 4.23 |
| Al | 1 | 2.077 | 33.965 | 50.474 | 83.827 | 275 | 16.17 | 4.33 |
| Cl | 1 | 2.099 | 15.807 | 42.183 | 79.345 | 102 | 3.61 | 0.95 |
| Cl | 1 | 2.077 | 15.011 | 42.288 | 79.417 | 107 | 3.72 | 0.99 |
| Cl | 1 | 2.177 | 15.147 | 42.090 | 79.291 | 99 | 3.52 | 0.92 |
| Cl | 1 | 2.168 | 14.575 | 42.098 | 79.300 | 100 | 3.52 | 0.93 |
| Cl | 1 | 2.116 | 15.802 | 42.118 | 79.304 | 100 | 3.54 | 0.93 |
| Cl | 1 | 2.228 | 17.628 | 42.400 | 79.421 | 106 | 3.84 | 0.99 |
| Cl | 1 | 2.200 | 14.608 | 41.889 | 79.180 | 93 | 3.30 | 0.86 |
| Cl | 1 | 2.125 | 15.093 | 41.962 | 79.221 | 95 | 3.38 | 0.88 |
| Cl | 1 | 2.160 | 15.116 | 42.239 | 79.376 | 104 | 3.67 | 0.97 |
| Cl | 1 | 2.114 | 15.606 | 42.164 | 79.332 | 102 | 3.59 | 0.94 |
| Cl | 1 | 2.162 | 15.087 | 42.197 | 79.353 | 103 | 3.63 | 0.95 |
| Cl | 1 | 2.171 | 14.844 | 42.114 | 79.307 | 100 | 3.54 | 0.93 |
| Cl | 1 | 2.077 | 14.479 | 42.203 | 79.375 | 105 | 3.63 | 0.97 |
| Cl | 1 | 2.167 | 15.103 | 42.166 | 79.335 | 102 | 3.59 | 0.94 |
| Cl | 1 | 2.155 | 15.155 | 42.285 | 79.402 | 106 | 3.72 | 0.98 |
| Cl | 1 | 2.172 | 14.666 | 42.053 | 79.275 | 98 | 3.48 | 0.91 |
| Cl | 1 | 2.066 | 15.517 | 42.412 | 79.487 | 111 | 3.86 | 1.02 |
| Cl | 1 | 2.118 | 15.114 | 42.035 | 79.263 | 98 | 3.46 | 0.91 |
| Cl | 1 | 2.232 | 17.840 | 42.431 | 79.437 | 107 | 3.88 | 1.00 |
| Cl | 1 | 2.098 | 15.782 | 42.206 | 79.359 | 103 | 3.64 | 0.96 |
| Cl | 1 | 2.171 | 14.995 | 42.103 | 79.300 | 100 | 3.53 | 0.93 |
| Cl | 1 | 2.077 | 15.042 | 42.276 | 79.410 | 106 | 3.71 | 0.98 |
| Cl | 1 | 2.173 | 14.723 | 42.058 | 79.277 | 98 | 3.48 | 0.91 |
| Cl | 1 | 2.114 | 15.692 | 42.109 | 79.300 | 100 | 3.53 | 0.93 |
| Cl | 1 | 2.229 | 17.756 | 42.451 | 79.448 | 107 | 3.90 | 1.00 |
| Cl | 1 | 2.197 | 14.570 | 41.892 | 79.182 | 93 | 3.30 | 0.86 |
| Cl | 1 | 2.123 | 15.451 | 42.060 | 79.272 | 98 | 3.48 | 0.91 |
| Cl | 1 | 2.164 | 14.653 | 42.122 | 79.314 | 101 | 3.55 | 0.93 |
| Cl | 1 | 2.123 | 15.657 | 42.110 | 79.298 | 100 | 3.54 | 0.92 |
| Cl | 1 | 2.082 | 14.555 | 42.162 | 79.350 | 103 | 3.59 | 0.95 |
| Cl | 1 | 2.168 | 15.061 | 42.154 | 79.328 | 101 | 3.58 | 0.94 |
| Cl | 1 | 2.169 | 14.871 | 42.118 | 79.309 | 100 | 3.54 | 0.93 |
| Cl | 1 | 2.173 | 14.735 | 42.039 | 79.267 | 98 | 3.46 | 0.91 |
| Cl | 1 | 2.069 | 15.341 | 42.358 | 79.457 | 109 | 3.80 | 1.01 |
| Cl | 1 | 2.114 | 15.583 | 42.118 | 79.307 | 100 | 3.54 | 0.93 |
| Cl | 1 | 2.231 | 17.760 | 42.379 | 79.409 | 105 | 3.82 | 0.98 |
| Ti | 1 | 2.168 | 28.698 | 47.931 | 82.406 | 376 | 7.24 | 1.92 |
| Ti | 1 | 2.162 | 28.743 | 47.943 | 82.413 | 376 | 7.25 | 1.92 |
| Ti | 1 | 2.155 | 28.560 | 47.867 | 82.372 | 373 | 7.19 | 1.91 |
| Ti | 1 | 2.171 | 28.678 | 47.577 | 82.194 | 359 | 6.97 | 1.84 |
| Ti | 1 | 2.168 | 28.695 | 47.925 | 82.403 | 376 | 7.24 | 1.92 |
| Ti | 1 | 2.164 | 28.455 | 47.476 | 82.138 | 354 | 6.89 | 1.81 |
| Br | 1 | 2.310 | 8.780 | 40.111 | 78.242 | 88 | 0.64 | 0.16 |
| Br | 1 | 2.310 | 8.958 | 40.133 | 78.254 | 89 | 0.65 | 0.17 |
| Br | 1 | 2.309 | 9.232 | 40.151 | 78.262 | 90 | 0.66 | 0.17 |
| Br | 1 | 2.307 | 9.104 | 40.144 | 78.259 | 90 | 0.65 | 0.17 |
| Br | 1 | 2.312 | 9.078 | 40.127 | 78.250 | 89 | 0.65 | 0.17 |
| Br | 1 | 2.307 | 9.459 | 40.175 | 78.274 | 92 | 0.67 | 0.17 |
| Br | 1 | 2.310 | 9.585 | 40.172 | 78.272 | 92 | 0.67 | 0.17 |
| Br | 1 | 2.299 | 9.554 | 40.213 | 78.295 | 95 | 0.69 | 0.18 |

### Ordering F2-799

The phonons are the learned potential's, from a supercell of 1276 atoms and a mesh of 12×6×4 wave vectors. Distances are those of its static structure, with no thermal expansion.

#### Near contacts

Each row is a set of contacts that symmetry makes equal, in the first shell of its two elements. Two elements are listed if their shortest distance is within 1.25 times the larger of their nearest-neighbour distances. A shell ends at the widest gap in their distances that begins within 1.35 times the shortest. σ² is in Å². The last column is the share of the two atoms' separate motion at 300 K that their moving together removes.

| Pair | Length (Å) | In the primitive cell | σ² at 20 K | σ² at 100 K | σ² at 200 K | σ² at 300 K | σ² at 450 K | σ² at 600 K | Correlation |
| --- | --- | --- | --- | --- | --- | --- | --- | --- | --- |
| Na–Al | 3.408 | 1 | 0.0063 | 0.0081 | 0.0126 | 0.0177 | 0.0257 | 0.0338 | 76% |
| Na–Al | 3.473 | 1 | 0.0067 | 0.0089 | 0.0141 | 0.0199 | 0.0290 | 0.0383 | 75% |
| Na–Al | 4.102 | 1 | 0.0093 | 0.0194 | 0.0350 | 0.0513 | 0.0761 | 0.1010 | 41% |
| Na–Al | 4.179 | 1 | 0.0092 | 0.0180 | 0.0322 | 0.0471 | 0.0698 | 0.0926 | 44% |
| Na–Al | 4.295 | 1 | 0.0091 | 0.0161 | 0.0284 | 0.0413 | 0.0612 | 0.0811 | 57% |
| Na–Al | 4.356 | 1 | 0.0081 | 0.0133 | 0.0228 | 0.0330 | 0.0486 | 0.0644 | 59% |
| Na–Al | 4.391 | 1 | 0.0079 | 0.0120 | 0.0202 | 0.0291 | 0.0428 | 0.0567 | 60% |
| Na–Al | 4.394 | 1 | 0.0085 | 0.0136 | 0.0233 | 0.0338 | 0.0498 | 0.0660 | 59% |
| Na–Cl | 2.731 | 1 | 0.0066 | 0.0085 | 0.0133 | 0.0188 | 0.0275 | 0.0362 | 77% |
| Na–Cl | 2.733 | 1 | 0.0067 | 0.0085 | 0.0133 | 0.0188 | 0.0274 | 0.0362 | 80% |
| Na–Cl | 2.759 | 1 | 0.0073 | 0.0097 | 0.0157 | 0.0223 | 0.0327 | 0.0432 | 78% |
| Na–Cl | 2.776 | 1 | 0.0073 | 0.0096 | 0.0154 | 0.0220 | 0.0322 | 0.0425 | 76% |
| Na–Cl | 2.797 | 1 | 0.0077 | 0.0106 | 0.0174 | 0.0249 | 0.0365 | 0.0484 | 75% |
| Na–Cl | 2.809 | 1 | 0.0079 | 0.0108 | 0.0178 | 0.0256 | 0.0376 | 0.0497 | 72% |
| Na–Cl | 2.824 | 1 | 0.0082 | 0.0116 | 0.0194 | 0.0279 | 0.0411 | 0.0544 | 71% |
| Na–Cl | 2.827 | 1 | 0.0081 | 0.0115 | 0.0192 | 0.0276 | 0.0406 | 0.0538 | 71% |
| Na–Cl | 2.836 | 1 | 0.0086 | 0.0125 | 0.0212 | 0.0306 | 0.0451 | 0.0597 | 70% |
| Na–Cl | 2.865 | 1 | 0.0091 | 0.0140 | 0.0240 | 0.0348 | 0.0515 | 0.0683 | 70% |
| Na–Cl | 2.882 | 1 | 0.0091 | 0.0138 | 0.0237 | 0.0345 | 0.0509 | 0.0675 | 64% |
| Na–Cl | 2.950 | 1 | 0.0109 | 0.0188 | 0.0337 | 0.0493 | 0.0732 | 0.0972 | 62% |
| Al–Cl | 2.068 | 1 | 0.0020 | 0.0020 | 0.0021 | 0.0023 | 0.0028 | 0.0035 | 98% |
| Al–Cl | 2.076 | 1 | 0.0020 | 0.0020 | 0.0021 | 0.0023 | 0.0029 | 0.0035 | 96% |
| Al–Cl | 2.077 | 1 | 0.0020 | 0.0020 | 0.0021 | 0.0024 | 0.0029 | 0.0036 | 97% |
| Al–Cl | 2.078 | 1 | 0.0020 | 0.0020 | 0.0021 | 0.0024 | 0.0029 | 0.0036 | 97% |
| Al–Cl | 2.082 | 1 | 0.0020 | 0.0020 | 0.0021 | 0.0024 | 0.0030 | 0.0036 | 97% |
| Al–Cl | 2.100 | 1 | 0.0021 | 0.0021 | 0.0023 | 0.0026 | 0.0032 | 0.0039 | 96% |
| Al–Cl | 2.100 | 1 | 0.0021 | 0.0021 | 0.0023 | 0.0026 | 0.0032 | 0.0040 | 96% |
| Al–Cl | 2.113 | 1 | 0.0022 | 0.0022 | 0.0023 | 0.0027 | 0.0034 | 0.0042 | 98% |
| Al–Cl | 2.114 | 1 | 0.0022 | 0.0022 | 0.0023 | 0.0027 | 0.0033 | 0.0041 | 96% |
| Al–Cl | 2.115 | 1 | 0.0022 | 0.0022 | 0.0023 | 0.0027 | 0.0034 | 0.0042 | 96% |
| Al–Cl | 2.116 | 1 | 0.0022 | 0.0022 | 0.0023 | 0.0027 | 0.0034 | 0.0042 | 96% |
| Al–Cl | 2.118 | 1 | 0.0022 | 0.0022 | 0.0024 | 0.0027 | 0.0034 | 0.0042 | 97% |
| Al–Cl | 2.123 | 1 | 0.0022 | 0.0022 | 0.0024 | 0.0027 | 0.0035 | 0.0043 | 98% |
| Al–Cl | 2.124 | 1 | 0.0022 | 0.0022 | 0.0024 | 0.0027 | 0.0035 | 0.0043 | 97% |
| Al–Cl | 2.126 | 1 | 0.0022 | 0.0022 | 0.0024 | 0.0028 | 0.0035 | 0.0043 | 96% |
| Al–Cl | 2.226 | 1 | 0.0028 | 0.0029 | 0.0033 | 0.0040 | 0.0053 | 0.0067 | 94% |
| Al–Cl | 2.230 | 1 | 0.0028 | 0.0029 | 0.0033 | 0.0041 | 0.0054 | 0.0069 | 94% |
| Al–Cl | 2.231 | 1 | 0.0028 | 0.0029 | 0.0033 | 0.0040 | 0.0054 | 0.0069 | 94% |
| Al–Cl | 2.236 | 1 | 0.0029 | 0.0029 | 0.0034 | 0.0041 | 0.0055 | 0.0070 | 93% |
| Al–Cl | 2.283 | 1 | 0.0032 | 0.0033 | 0.0040 | 0.0050 | 0.0068 | 0.0088 | 93% |
| Al–Cl | 2.286 | 1 | 0.0032 | 0.0033 | 0.0040 | 0.0050 | 0.0068 | 0.0087 | 92% |
| Al–Cl | 2.298 | 1 | 0.0033 | 0.0034 | 0.0042 | 0.0053 | 0.0073 | 0.0094 | 93% |
| Al–Cl | 2.301 | 1 | 0.0033 | 0.0035 | 0.0042 | 0.0053 | 0.0073 | 0.0094 | 92% |
| Al–Br | 2.218 | 1 | 0.0018 | 0.0019 | 0.0021 | 0.0024 | 0.0031 | 0.0039 | 97% |
| Ti–Cl | 2.156 | 1 | 0.0017 | 0.0017 | 0.0018 | 0.0021 | 0.0027 | 0.0034 | 97% |
| Ti–Cl | 2.157 | 1 | 0.0017 | 0.0017 | 0.0018 | 0.0021 | 0.0027 | 0.0034 | 98% |
| Ti–Cl | 2.160 | 1 | 0.0017 | 0.0017 | 0.0019 | 0.0022 | 0.0027 | 0.0034 | 98% |
| Ti–Cl | 2.160 | 1 | 0.0017 | 0.0017 | 0.0019 | 0.0021 | 0.0027 | 0.0034 | 98% |
| Ti–Cl | 2.166 | 1 | 0.0017 | 0.0017 | 0.0019 | 0.0022 | 0.0028 | 0.0035 | 97% |
| Ti–Cl | 2.166 | 1 | 0.0017 | 0.0018 | 0.0019 | 0.0022 | 0.0028 | 0.0035 | 97% |
| Ti–Cl | 2.167 | 1 | 0.0017 | 0.0017 | 0.0019 | 0.0022 | 0.0028 | 0.0035 | 98% |
| Ti–Cl | 2.168 | 1 | 0.0018 | 0.0018 | 0.0019 | 0.0022 | 0.0028 | 0.0035 | 97% |
| Ti–Cl | 2.168 | 1 | 0.0017 | 0.0018 | 0.0019 | 0.0022 | 0.0028 | 0.0035 | 98% |
| Ti–Cl | 2.169 | 1 | 0.0017 | 0.0018 | 0.0019 | 0.0022 | 0.0028 | 0.0035 | 98% |
| Ti–Cl | 2.169 | 1 | 0.0018 | 0.0018 | 0.0019 | 0.0022 | 0.0028 | 0.0035 | 97% |
| Ti–Cl | 2.171 | 1 | 0.0018 | 0.0018 | 0.0019 | 0.0022 | 0.0028 | 0.0036 | 98% |
| Ti–Cl | 2.171 | 1 | 0.0018 | 0.0018 | 0.0019 | 0.0022 | 0.0029 | 0.0036 | 97% |
| Ti–Cl | 2.173 | 1 | 0.0018 | 0.0018 | 0.0019 | 0.0023 | 0.0029 | 0.0036 | 97% |
| Ti–Cl | 2.179 | 1 | 0.0018 | 0.0018 | 0.0020 | 0.0023 | 0.0029 | 0.0037 | 97% |
| Ti–Cl | 2.193 | 1 | 0.0018 | 0.0019 | 0.0020 | 0.0024 | 0.0031 | 0.0039 | 97% |
| Ti–Cl | 2.200 | 1 | 0.0019 | 0.0019 | 0.0021 | 0.0024 | 0.0031 | 0.0040 | 96% |
| Ti–Br | 2.303 | 1 | 0.0015 | 0.0015 | 0.0018 | 0.0022 | 0.0030 | 0.0038 | 96% |
| Ti–Br | 2.306 | 1 | 0.0015 | 0.0016 | 0.0018 | 0.0022 | 0.0030 | 0.0039 | 97% |
| Ti–Br | 2.307 | 1 | 0.0015 | 0.0016 | 0.0018 | 0.0022 | 0.0030 | 0.0039 | 96% |
| Ti–Br | 2.308 | 1 | 0.0015 | 0.0016 | 0.0018 | 0.0023 | 0.0030 | 0.0039 | 97% |
| Ti–Br | 2.312 | 1 | 0.0015 | 0.0016 | 0.0019 | 0.0023 | 0.0031 | 0.0040 | 97% |
| Ti–Br | 2.313 | 1 | 0.0015 | 0.0016 | 0.0018 | 0.0023 | 0.0031 | 0.0040 | 97% |
| Ti–Br | 2.317 | 1 | 0.0015 | 0.0016 | 0.0019 | 0.0023 | 0.0032 | 0.0040 | 97% |

Where a shell is narrow, a measurement sees its thermal σ² and the static variance of its lengths added together. By kind, and split at any gap of over 0.2 Å, these are:

| Pair | Contacts in the primitive cell | Mean length (Å) | Static variance (Å²) | Thermal σ² at 20 K (Å²) | At 300 K | Range of lengths (Å) | Range of σ² at 300 K |
| --- | --- | --- | --- | --- | --- | --- | --- |
| Na–Al from 3.41 Å | 2 | 3.441 | 0.0011 | 0.0065 | 0.0188 | 3.408 to 3.473 | 0.0177 to 0.0199 |
| Na–Al from 4.10 Å | 6 | 4.286 | 0.0122 | 0.0087 | 0.0393 | 4.102 to 4.394 | 0.0291 to 0.0513 |
| Na–Cl | 12 | 2.816 | 0.0037 | 0.0081 | 0.0281 | 2.731 to 2.950 | 0.0188 to 0.0493 |
| Al–Cl | 23 | 2.157 | 0.0064 | 0.0024 | 0.0033 | 2.068 to 2.301 | 0.0023 to 0.0053 |
| Al–Br | 1 | 2.218 | 0.0000 | 0.0018 | 0.0024 | 2.218 to 2.218 | 0.0024 to 0.0024 |
| Ti–Cl | 17 | 2.170 | 0.0001 | 0.0018 | 0.0022 | 2.156 to 2.200 | 0.0021 to 0.0024 |
| Ti–Br | 7 | 2.309 | 0.0000 | 0.0015 | 0.0023 | 2.303 to 2.317 | 0.0022 to 0.0023 |

#### Pair distribution

Every pair within 13.5 Å adds a Gaussian of variance σ² at its distance. With ρᵢⱼ(r) the pairs of two elements per Å and per atom, each counted from both of its atoms, ρ the atoms per Å³ and w an element's weight, G(r) = Σ wᵢ·wⱼ·ρᵢⱼ(r)/(⟨w⟩²·r) − 4πr·ρ. Here ρ = 1/29.945. For X-rays w is taken as the atomic number, and for neutrons it is the natural element's scattering length in pymatgen's table. That length is negative for Ti, whose pairs with the other elements give negative peaks. At 300 K, in 1/Å²:

| r (Å) | X-rays | neutrons |
| --- | --- | --- |
| 1.20 | −0.50 | −0.50 |
| 1.30 | −0.55 | −0.55 |
| 1.40 | −0.59 | −0.59 |
| 1.50 | −0.63 | −0.63 |
| 1.60 | −0.67 | −0.67 |
| 1.70 | −0.71 | −0.71 |
| 1.80 | −0.76 | −0.76 |
| 1.90 | −0.80 | −0.80 |
| 2.00 | −0.64 | −0.62 |
| 2.10 | 1.03 | −0.17 |
| 2.20 | 1.65 | −1.53 |
| 2.30 | 1.21 | −1.04 |
| 2.40 | −0.64 | −0.98 |
| 2.50 | −1.01 | −0.99 |
| 2.60 | −1.00 | −0.96 |
| 2.70 | −0.98 | −0.91 |
| 2.80 | −1.00 | −0.92 |
| 2.90 | −1.06 | −0.98 |
| 3.00 | −1.12 | −1.03 |
| 3.10 | −1.11 | −0.97 |
| 3.20 | −0.94 | −0.62 |
| 3.30 | −0.45 | 0.35 |
| 3.40 | 0.50 | 2.13 |
| 3.50 | 1.63 | 3.88 |
| 3.60 | 2.34 | 4.26 |
| 3.70 | 2.29 | 3.35 |
| 3.80 | 1.71 | 2.29 |
| 3.90 | 1.05 | 1.51 |
| 4.00 | 0.57 | 0.90 |
| 4.10 | 0.27 | 0.34 |
| 4.20 | 0.11 | −0.16 |
| 4.30 | 0.01 | −0.58 |
| 4.40 | −0.09 | −0.91 |
| 4.50 | −0.25 | −1.13 |
| 4.60 | −0.47 | −1.26 |
| 4.70 | −0.69 | −1.29 |
| 4.80 | −0.83 | −1.26 |
| 4.90 | −0.88 | −1.16 |
| 5.00 | −0.84 | −1.03 |
| 5.10 | −0.72 | −0.89 |
| 5.20 | −0.57 | −0.76 |
| 5.30 | −0.41 | −0.67 |
| 5.40 | −0.25 | −0.63 |
| 5.50 | −0.14 | −0.66 |
| 5.60 | −0.10 | −0.74 |
| 5.70 | −0.11 | −0.77 |
| 5.80 | −0.13 | −0.69 |
| 5.90 | −0.13 | −0.45 |
| 6.00 | −0.06 | −0.05 |
| 6.10 | 0.12 | 0.45 |
| 6.20 | 0.42 | 1.00 |
| 6.30 | 0.78 | 1.51 |
| 6.40 | 1.08 | 1.88 |
| 6.50 | 1.23 | 2.02 |
| 6.60 | 1.17 | 1.91 |
| 6.70 | 0.95 | 1.59 |
| 6.80 | 0.65 | 1.15 |
| 6.90 | 0.35 | 0.69 |
| 7.00 | 0.10 | 0.30 |
| 7.10 | −0.10 | 0.00 |
| 7.20 | −0.24 | −0.22 |
| 7.30 | −0.32 | −0.38 |
| 7.40 | −0.34 | −0.53 |
| 7.50 | −0.33 | −0.68 |
| 7.60 | −0.29 | −0.83 |
| 7.70 | −0.27 | −0.94 |
| 7.80 | −0.26 | −0.97 |
| 7.90 | −0.27 | −0.92 |
| 8.00 | −0.27 | −0.78 |

#### Kinetic energies and isotopes

An atom's kinetic energy K is half of its share of every mode's energy, and its mean force constant is its mass times its mean square angular frequency. K exceeds the classical 3kT/2 by an amount that, when hot, goes as the force constant over the mass, so among one element's sites the stiffest draws the heavy isotopes most. Modes too soft to count elsewhere are given their classical energy here. For a nominal isotope one unit heavier than the element's mean mass m, whether or not it has one, ln β = (K/kT − 3/2)/(m + 1), to first order in the mass. For the first site below at 300 K that is (40.347/25.852 − 1.5)/(22.99 + 1) = 2.53×10⁻³. Between two phases at equilibrium the difference of their 1000 ln β is the vibrational part of the fractionation, per thousand. In the heaviest elements the nucleus's size matters more.

| Element | Atoms | Nearest neighbour (Å) | K at 20 K (meV) | K at 300 K | K at 600 K | Force constant (N/m) | 1000 ln β at 300 K | At 600 K |
| --- | --- | --- | --- | --- | --- | --- | --- | --- |
| Na | 1 | 2.759 | 12.759 | 40.347 | 78.348 | 29 | 2.53 | 0.64 |
| Na | 1 | 2.731 | 13.185 | 40.501 | 78.427 | 32 | 2.78 | 0.70 |
| Al | 1 | 2.082 | 34.092 | 50.580 | 83.889 | 278 | 16.32 | 4.38 |
| Al | 1 | 2.100 | 33.150 | 49.576 | 83.290 | 251 | 14.93 | 3.96 |
| Al | 1 | 2.078 | 34.085 | 50.528 | 83.854 | 276 | 16.24 | 4.35 |
| Al | 1 | 2.076 | 34.086 | 50.612 | 83.910 | 279 | 16.36 | 4.39 |
| Al | 1 | 2.068 | 33.662 | 50.223 | 83.683 | 269 | 15.82 | 4.23 |
| Al | 1 | 2.077 | 33.910 | 50.457 | 83.818 | 275 | 16.15 | 4.33 |
| Cl | 1 | 2.100 | 15.858 | 42.191 | 79.349 | 103 | 3.62 | 0.95 |
| Cl | 1 | 2.167 | 14.410 | 42.124 | 79.316 | 101 | 3.55 | 0.93 |
| Cl | 1 | 2.078 | 14.972 | 42.270 | 79.407 | 106 | 3.71 | 0.98 |
| Cl | 1 | 2.179 | 15.163 | 42.055 | 79.271 | 98 | 3.48 | 0.91 |
| Cl | 1 | 2.166 | 14.563 | 42.131 | 79.319 | 101 | 3.56 | 0.94 |
| Cl | 1 | 2.116 | 15.743 | 42.105 | 79.298 | 100 | 3.53 | 0.92 |
| Cl | 1 | 2.226 | 17.559 | 42.383 | 79.412 | 105 | 3.83 | 0.98 |
| Cl | 1 | 2.200 | 14.638 | 41.892 | 79.181 | 93 | 3.30 | 0.86 |
| Cl | 1 | 2.126 | 14.988 | 41.941 | 79.210 | 95 | 3.36 | 0.88 |
| Cl | 1 | 2.160 | 15.147 | 42.238 | 79.375 | 104 | 3.67 | 0.97 |
| Cl | 1 | 2.115 | 15.622 | 42.170 | 79.335 | 102 | 3.60 | 0.94 |
| Cl | 1 | 2.166 | 14.905 | 42.127 | 79.315 | 101 | 3.55 | 0.93 |
| Cl | 1 | 2.169 | 14.744 | 42.143 | 79.323 | 101 | 3.57 | 0.94 |
| Cl | 1 | 2.076 | 14.465 | 42.211 | 79.380 | 105 | 3.64 | 0.97 |
| Cl | 1 | 2.156 | 15.164 | 42.279 | 79.399 | 106 | 3.72 | 0.98 |
| Cl | 1 | 2.171 | 14.668 | 42.085 | 79.292 | 99 | 3.51 | 0.92 |
| Cl | 1 | 2.118 | 15.134 | 42.045 | 79.269 | 98 | 3.47 | 0.91 |
| Cl | 1 | 2.236 | 17.843 | 42.407 | 79.424 | 106 | 3.85 | 0.99 |
| Cl | 1 | 2.100 | 15.820 | 42.175 | 79.342 | 102 | 3.61 | 0.95 |
| Cl | 1 | 2.169 | 14.975 | 42.126 | 79.313 | 101 | 3.55 | 0.93 |
| Cl | 1 | 2.077 | 15.001 | 42.275 | 79.410 | 107 | 3.71 | 0.98 |
| Cl | 1 | 2.114 | 15.565 | 42.087 | 79.290 | 99 | 3.51 | 0.92 |
| Cl | 1 | 2.230 | 17.762 | 42.437 | 79.440 | 107 | 3.88 | 1.00 |
| Cl | 1 | 2.193 | 14.606 | 41.968 | 79.224 | 95 | 3.39 | 0.88 |
| Cl | 1 | 2.124 | 15.426 | 42.046 | 79.264 | 98 | 3.47 | 0.91 |
| Cl | 1 | 2.160 | 14.854 | 42.223 | 79.368 | 104 | 3.66 | 0.96 |
| Cl | 1 | 2.123 | 15.512 | 42.087 | 79.287 | 99 | 3.51 | 0.92 |
| Cl | 1 | 2.168 | 14.721 | 42.151 | 79.328 | 101 | 3.58 | 0.94 |
| Cl | 1 | 2.168 | 14.971 | 42.112 | 79.306 | 100 | 3.54 | 0.93 |
| Cl | 1 | 2.173 | 15.147 | 42.107 | 79.301 | 100 | 3.53 | 0.93 |
| Cl | 1 | 2.082 | 14.592 | 42.173 | 79.356 | 103 | 3.60 | 0.96 |
| Cl | 1 | 2.171 | 15.135 | 42.119 | 79.308 | 100 | 3.55 | 0.93 |
| Cl | 1 | 2.157 | 15.447 | 42.321 | 79.419 | 107 | 3.76 | 0.99 |
| Cl | 1 | 2.068 | 15.377 | 42.369 | 79.464 | 110 | 3.81 | 1.01 |
| Cl | 1 | 2.113 | 15.522 | 42.119 | 79.308 | 100 | 3.55 | 0.93 |
| Cl | 1 | 2.231 | 17.771 | 42.366 | 79.402 | 105 | 3.81 | 0.98 |
| Ti | 1 | 2.166 | 28.741 | 48.313 | 82.635 | 394 | 7.55 | 2.01 |
| Ti | 1 | 2.166 | 28.712 | 47.589 | 82.200 | 359 | 6.97 | 1.84 |
| Ti | 1 | 2.156 | 28.555 | 47.866 | 82.372 | 373 | 7.19 | 1.91 |
| Ti | 1 | 2.169 | 28.701 | 47.585 | 82.198 | 359 | 6.97 | 1.84 |
| Ti | 1 | 2.168 | 28.657 | 47.579 | 82.196 | 359 | 6.97 | 1.84 |
| Ti | 1 | 2.157 | 28.538 | 48.216 | 82.583 | 390 | 7.47 | 1.99 |
| Br | 1 | 2.308 | 8.999 | 40.143 | 78.259 | 90 | 0.65 | 0.17 |
| Br | 1 | 2.312 | 9.324 | 40.140 | 78.256 | 90 | 0.65 | 0.17 |
| Br | 1 | 2.303 | 9.394 | 40.181 | 78.278 | 92 | 0.67 | 0.17 |
| Br | 1 | 2.218 | 9.423 | 40.217 | 78.302 | 96 | 0.69 | 0.18 |
| Br | 1 | 2.317 | 9.072 | 40.094 | 78.232 | 87 | 0.63 | 0.16 |
| Br | 1 | 2.306 | 9.053 | 40.141 | 78.258 | 90 | 0.65 | 0.17 |
| Br | 1 | 2.307 | 9.277 | 40.157 | 78.266 | 91 | 0.66 | 0.17 |
| Br | 1 | 2.313 | 9.158 | 40.116 | 78.244 | 88 | 0.64 | 0.16 |

### Ordering F2-251

The phonons are the learned potential's, from a supercell of 1276 atoms and a mesh of 12×6×4 wave vectors. Distances are those of its static structure, with no thermal expansion.

#### Near contacts

Each row is a set of contacts that symmetry makes equal, in the first shell of its two elements. Two elements are listed if their shortest distance is within 1.25 times the larger of their nearest-neighbour distances. A shell ends at the widest gap in their distances that begins within 1.35 times the shortest. σ² is in Å². The last column is the share of the two atoms' separate motion at 300 K that their moving together removes.

| Pair | Length (Å) | In the primitive cell | σ² at 20 K | σ² at 100 K | σ² at 200 K | σ² at 300 K | σ² at 450 K | σ² at 600 K | Correlation |
| --- | --- | --- | --- | --- | --- | --- | --- | --- | --- |
| Na–Al | 3.393 | 1 | 0.0062 | 0.0079 | 0.0122 | 0.0171 | 0.0247 | 0.0326 | 77% |
| Na–Al | 3.466 | 1 | 0.0066 | 0.0088 | 0.0139 | 0.0197 | 0.0287 | 0.0379 | 74% |
| Na–Al | 4.121 | 1 | 0.0088 | 0.0173 | 0.0308 | 0.0450 | 0.0667 | 0.0885 | 46% |
| Na–Al | 4.129 | 1 | 0.0091 | 0.0175 | 0.0311 | 0.0454 | 0.0672 | 0.0892 | 43% |
| Na–Al | 4.314 | 1 | 0.0090 | 0.0158 | 0.0277 | 0.0403 | 0.0596 | 0.0790 | 55% |
| Na–Al | 4.318 | 1 | 0.0082 | 0.0136 | 0.0234 | 0.0339 | 0.0500 | 0.0663 | 55% |
| Na–Al | 4.401 | 1 | 0.0080 | 0.0122 | 0.0206 | 0.0297 | 0.0437 | 0.0579 | 60% |
| Na–Al | 4.413 | 1 | 0.0092 | 0.0155 | 0.0271 | 0.0395 | 0.0584 | 0.0774 | 55% |
| Na–Cl | 2.726 | 1 | 0.0066 | 0.0083 | 0.0129 | 0.0182 | 0.0266 | 0.0351 | 78% |
| Na–Cl | 2.728 | 1 | 0.0066 | 0.0084 | 0.0131 | 0.0185 | 0.0269 | 0.0355 | 80% |
| Na–Cl | 2.755 | 1 | 0.0072 | 0.0097 | 0.0156 | 0.0222 | 0.0325 | 0.0430 | 76% |
| Na–Cl | 2.763 | 1 | 0.0070 | 0.0092 | 0.0146 | 0.0207 | 0.0302 | 0.0399 | 77% |
| Na–Cl | 2.788 | 1 | 0.0075 | 0.0102 | 0.0166 | 0.0238 | 0.0349 | 0.0462 | 75% |
| Na–Cl | 2.817 | 1 | 0.0080 | 0.0111 | 0.0184 | 0.0265 | 0.0390 | 0.0516 | 72% |
| Na–Cl | 2.818 | 1 | 0.0079 | 0.0110 | 0.0182 | 0.0261 | 0.0384 | 0.0508 | 71% |
| Na–Cl | 2.834 | 1 | 0.0084 | 0.0122 | 0.0204 | 0.0294 | 0.0434 | 0.0574 | 68% |
| Na–Cl | 2.852 | 1 | 0.0088 | 0.0132 | 0.0224 | 0.0325 | 0.0479 | 0.0635 | 71% |
| Na–Cl | 2.870 | 1 | 0.0095 | 0.0149 | 0.0259 | 0.0377 | 0.0557 | 0.0739 | 66% |
| Na–Cl | 2.880 | 1 | 0.0091 | 0.0140 | 0.0240 | 0.0348 | 0.0514 | 0.0682 | 65% |
| Na–Cl | 2.982 | 1 | 0.0122 | 0.0230 | 0.0419 | 0.0616 | 0.0916 | 0.1218 | 59% |
| Al–Cl | 2.066 | 1 | 0.0020 | 0.0020 | 0.0021 | 0.0023 | 0.0028 | 0.0034 | 97% |
| Al–Cl | 2.069 | 1 | 0.0020 | 0.0020 | 0.0021 | 0.0023 | 0.0028 | 0.0035 | 97% |
| Al–Cl | 2.076 | 1 | 0.0020 | 0.0020 | 0.0021 | 0.0024 | 0.0029 | 0.0036 | 96% |
| Al–Cl | 2.077 | 1 | 0.0020 | 0.0020 | 0.0021 | 0.0023 | 0.0029 | 0.0035 | 96% |
| Al–Cl | 2.078 | 1 | 0.0020 | 0.0020 | 0.0021 | 0.0024 | 0.0029 | 0.0036 | 97% |
| Al–Cl | 2.082 | 1 | 0.0020 | 0.0020 | 0.0021 | 0.0024 | 0.0030 | 0.0036 | 96% |
| Al–Cl | 2.097 | 1 | 0.0021 | 0.0021 | 0.0022 | 0.0025 | 0.0032 | 0.0039 | 96% |
| Al–Cl | 2.098 | 1 | 0.0021 | 0.0021 | 0.0023 | 0.0026 | 0.0032 | 0.0039 | 96% |
| Al–Cl | 2.114 | 1 | 0.0022 | 0.0022 | 0.0023 | 0.0027 | 0.0034 | 0.0042 | 96% |
| Al–Cl | 2.114 | 1 | 0.0022 | 0.0022 | 0.0023 | 0.0027 | 0.0034 | 0.0042 | 97% |
| Al–Cl | 2.114 | 1 | 0.0022 | 0.0022 | 0.0023 | 0.0027 | 0.0033 | 0.0041 | 95% |
| Al–Cl | 2.116 | 1 | 0.0022 | 0.0022 | 0.0023 | 0.0027 | 0.0034 | 0.0041 | 95% |
| Al–Cl | 2.117 | 1 | 0.0022 | 0.0022 | 0.0024 | 0.0027 | 0.0034 | 0.0042 | 97% |
| Al–Cl | 2.122 | 1 | 0.0022 | 0.0022 | 0.0024 | 0.0027 | 0.0034 | 0.0043 | 97% |
| Al–Cl | 2.123 | 1 | 0.0022 | 0.0022 | 0.0024 | 0.0027 | 0.0035 | 0.0043 | 98% |
| Al–Cl | 2.125 | 1 | 0.0022 | 0.0022 | 0.0024 | 0.0028 | 0.0035 | 0.0043 | 96% |
| Al–Cl | 2.228 | 1 | 0.0028 | 0.0029 | 0.0033 | 0.0040 | 0.0054 | 0.0069 | 94% |
| Al–Cl | 2.229 | 1 | 0.0028 | 0.0029 | 0.0033 | 0.0040 | 0.0054 | 0.0068 | 94% |
| Al–Cl | 2.232 | 1 | 0.0028 | 0.0029 | 0.0033 | 0.0041 | 0.0054 | 0.0069 | 94% |
| Al–Cl | 2.233 | 1 | 0.0028 | 0.0029 | 0.0033 | 0.0041 | 0.0054 | 0.0069 | 93% |
| Al–Cl | 2.286 | 1 | 0.0032 | 0.0033 | 0.0040 | 0.0051 | 0.0069 | 0.0089 | 93% |
| Al–Cl | 2.288 | 1 | 0.0032 | 0.0033 | 0.0040 | 0.0050 | 0.0069 | 0.0088 | 92% |
| Al–Cl | 2.294 | 1 | 0.0033 | 0.0034 | 0.0041 | 0.0052 | 0.0071 | 0.0092 | 93% |
| Al–Cl | 2.297 | 1 | 0.0033 | 0.0034 | 0.0041 | 0.0052 | 0.0072 | 0.0092 | 92% |
| Ti–Cl | 2.161 | 1 | 0.0017 | 0.0017 | 0.0019 | 0.0022 | 0.0028 | 0.0034 | 97% |
| Ti–Cl | 2.161 | 1 | 0.0017 | 0.0017 | 0.0019 | 0.0022 | 0.0027 | 0.0034 | 98% |
| Ti–Cl | 2.167 | 1 | 0.0017 | 0.0018 | 0.0019 | 0.0022 | 0.0028 | 0.0035 | 97% |
| Ti–Cl | 2.167 | 1 | 0.0017 | 0.0018 | 0.0019 | 0.0022 | 0.0028 | 0.0035 | 97% |
| Ti–Cl | 2.168 | 1 | 0.0017 | 0.0018 | 0.0019 | 0.0022 | 0.0028 | 0.0035 | 97% |
| Ti–Cl | 2.168 | 1 | 0.0017 | 0.0018 | 0.0019 | 0.0022 | 0.0028 | 0.0035 | 97% |
| Ti–Cl | 2.169 | 1 | 0.0017 | 0.0018 | 0.0019 | 0.0022 | 0.0028 | 0.0035 | 97% |
| Ti–Cl | 2.169 | 1 | 0.0018 | 0.0018 | 0.0019 | 0.0022 | 0.0028 | 0.0035 | 97% |
| Ti–Cl | 2.169 | 1 | 0.0017 | 0.0018 | 0.0019 | 0.0022 | 0.0028 | 0.0035 | 97% |
| Ti–Cl | 2.171 | 1 | 0.0018 | 0.0018 | 0.0019 | 0.0022 | 0.0028 | 0.0035 | 97% |
| Ti–Cl | 2.172 | 1 | 0.0018 | 0.0018 | 0.0019 | 0.0022 | 0.0029 | 0.0036 | 98% |
| Ti–Cl | 2.172 | 1 | 0.0018 | 0.0018 | 0.0019 | 0.0022 | 0.0029 | 0.0036 | 97% |
| Ti–Cl | 2.173 | 1 | 0.0018 | 0.0018 | 0.0019 | 0.0022 | 0.0029 | 0.0036 | 97% |
| Ti–Cl | 2.174 | 1 | 0.0018 | 0.0018 | 0.0019 | 0.0022 | 0.0029 | 0.0036 | 97% |
| Ti–Cl | 2.198 | 1 | 0.0019 | 0.0019 | 0.0021 | 0.0024 | 0.0032 | 0.0040 | 96% |
| Ti–Cl | 2.200 | 1 | 0.0019 | 0.0019 | 0.0021 | 0.0024 | 0.0032 | 0.0040 | 96% |
| Ti–Br | 2.296 | 1 | 0.0015 | 0.0015 | 0.0018 | 0.0022 | 0.0029 | 0.0037 | 97% |
| Ti–Br | 2.300 | 1 | 0.0015 | 0.0015 | 0.0018 | 0.0022 | 0.0030 | 0.0038 | 97% |
| Ti–Br | 2.302 | 1 | 0.0015 | 0.0015 | 0.0018 | 0.0022 | 0.0030 | 0.0038 | 97% |
| Ti–Br | 2.307 | 1 | 0.0015 | 0.0016 | 0.0018 | 0.0023 | 0.0030 | 0.0039 | 97% |
| Ti–Br | 2.310 | 1 | 0.0015 | 0.0016 | 0.0018 | 0.0023 | 0.0031 | 0.0039 | 97% |
| Ti–Br | 2.311 | 1 | 0.0015 | 0.0016 | 0.0018 | 0.0023 | 0.0031 | 0.0040 | 99% |
| Ti–Br | 2.312 | 1 | 0.0015 | 0.0016 | 0.0018 | 0.0023 | 0.0031 | 0.0039 | 98% |
| Ti–Br | 2.312 | 1 | 0.0015 | 0.0016 | 0.0019 | 0.0023 | 0.0031 | 0.0040 | 97% |

Where a shell is narrow, a measurement sees its thermal σ² and the static variance of its lengths added together. By kind, and split at any gap of over 0.2 Å, these are:

| Pair | Contacts in the primitive cell | Mean length (Å) | Static variance (Å²) | Thermal σ² at 20 K (Å²) | At 300 K | Range of lengths (Å) | Range of σ² at 300 K |
| --- | --- | --- | --- | --- | --- | --- | --- |
| Na–Al from 3.39 Å | 2 | 3.429 | 0.0013 | 0.0064 | 0.0184 | 3.393 to 3.466 | 0.0171 to 0.0197 |
| Na–Al from 4.12 Å | 6 | 4.283 | 0.0138 | 0.0087 | 0.0390 | 4.121 to 4.413 | 0.0297 to 0.0454 |
| Na–Cl | 12 | 2.818 | 0.0049 | 0.0082 | 0.0293 | 2.726 to 2.982 | 0.0182 to 0.0616 |
| Al–Cl | 24 | 2.153 | 0.0064 | 0.0024 | 0.0032 | 2.066 to 2.297 | 0.0023 to 0.0052 |
| Ti–Cl | 16 | 2.172 | 0.0001 | 0.0018 | 0.0022 | 2.161 to 2.200 | 0.0022 to 0.0024 |
| Ti–Br | 8 | 2.306 | 0.0000 | 0.0015 | 0.0022 | 2.296 to 2.312 | 0.0022 to 0.0023 |

#### Pair distribution

Every pair within 13.5 Å adds a Gaussian of variance σ² at its distance. With ρᵢⱼ(r) the pairs of two elements per Å and per atom, each counted from both of its atoms, ρ the atoms per Å³ and w an element's weight, G(r) = Σ wᵢ·wⱼ·ρᵢⱼ(r)/(⟨w⟩²·r) − 4πr·ρ. Here ρ = 1/29.865. For X-rays w is taken as the atomic number, and for neutrons it is the natural element's scattering length in pymatgen's table. That length is negative for Ti, whose pairs with the other elements give negative peaks. At 300 K, in 1/Å²:

| r (Å) | X-rays | neutrons |
| --- | --- | --- |
| 1.20 | −0.50 | −0.50 |
| 1.30 | −0.55 | −0.55 |
| 1.40 | −0.59 | −0.59 |
| 1.50 | −0.63 | −0.63 |
| 1.60 | −0.67 | −0.67 |
| 1.70 | −0.72 | −0.72 |
| 1.80 | −0.76 | −0.76 |
| 1.90 | −0.80 | −0.80 |
| 2.00 | −0.61 | −0.59 |
| 2.10 | 0.98 | −0.03 |
| 2.20 | 1.48 | −1.57 |
| 2.30 | 1.46 | −1.12 |
| 2.40 | −0.65 | −0.99 |
| 2.50 | −1.01 | −1.00 |
| 2.60 | −1.00 | −0.96 |
| 2.70 | −0.98 | −0.92 |
| 2.80 | −1.00 | −0.93 |
| 2.90 | −1.07 | −0.99 |
| 3.00 | −1.12 | −1.05 |
| 3.10 | −1.11 | −0.98 |
| 3.20 | −0.93 | −0.63 |
| 3.30 | −0.43 | 0.34 |
| 3.40 | 0.53 | 2.15 |
| 3.50 | 1.71 | 4.00 |
| 3.60 | 2.41 | 4.44 |
| 3.70 | 2.26 | 3.50 |
| 3.80 | 1.63 | 2.38 |
| 3.90 | 0.97 | 1.57 |
| 4.00 | 0.49 | 0.92 |
| 4.10 | 0.20 | 0.35 |
| 4.20 | 0.06 | −0.17 |
| 4.30 | −0.01 | −0.59 |
| 4.40 | −0.11 | −0.91 |
| 4.50 | −0.28 | −1.14 |
| 4.60 | −0.51 | −1.25 |
| 4.70 | −0.75 | −1.28 |
| 4.80 | −0.91 | −1.23 |
| 4.90 | −0.96 | −1.12 |
| 5.00 | −0.90 | −0.97 |
| 5.10 | −0.75 | −0.83 |
| 5.20 | −0.57 | −0.72 |
| 5.30 | −0.39 | −0.66 |
| 5.40 | −0.22 | −0.65 |
| 5.50 | −0.12 | −0.71 |
| 5.60 | −0.10 | −0.80 |
| 5.70 | −0.13 | −0.85 |
| 5.80 | −0.15 | −0.74 |
| 5.90 | −0.11 | −0.44 |
| 6.00 | 0.01 | 0.05 |
| 6.10 | 0.24 | 0.66 |
| 6.20 | 0.55 | 1.28 |
| 6.30 | 0.86 | 1.77 |
| 6.40 | 1.08 | 2.02 |
| 6.50 | 1.15 | 1.98 |
| 6.60 | 1.04 | 1.69 |
| 6.70 | 0.82 | 1.26 |
| 6.80 | 0.54 | 0.80 |
| 6.90 | 0.28 | 0.41 |
| 7.00 | 0.06 | 0.14 |
| 7.10 | −0.09 | −0.02 |
| 7.20 | −0.17 | −0.12 |
| 7.30 | −0.21 | −0.21 |
| 7.40 | −0.21 | −0.34 |
| 7.50 | −0.19 | −0.50 |
| 7.60 | −0.16 | −0.67 |
| 7.70 | −0.15 | −0.80 |
| 7.80 | −0.17 | −0.83 |
| 7.90 | −0.19 | −0.77 |
| 8.00 | −0.21 | −0.63 |

#### Kinetic energies and isotopes

An atom's kinetic energy K is half of its share of every mode's energy, and its mean force constant is its mass times its mean square angular frequency. K exceeds the classical 3kT/2 by an amount that, when hot, goes as the force constant over the mass, so among one element's sites the stiffest draws the heavy isotopes most. Modes too soft to count elsewhere are given their classical energy here. For a nominal isotope one unit heavier than the element's mean mass m, whether or not it has one, ln β = (K/kT − 3/2)/(m + 1), to first order in the mass. For the first site below at 300 K that is (40.354/25.852 − 1.5)/(22.99 + 1) = 2.54×10⁻³. Between two phases at equilibrium the difference of their 1000 ln β is the vibrational part of the fractionation, per thousand. In the heaviest elements the nucleus's size matters more.

| Element | Atoms | Nearest neighbour (Å) | K at 20 K (meV) | K at 300 K | K at 600 K | Force constant (N/m) | 1000 ln β at 300 K | At 600 K |
| --- | --- | --- | --- | --- | --- | --- | --- | --- |
| Na | 1 | 2.755 | 12.770 | 40.354 | 78.352 | 29 | 2.54 | 0.64 |
| Na | 1 | 2.726 | 13.063 | 40.500 | 78.427 | 32 | 2.78 | 0.70 |
| Al | 1 | 2.082 | 34.070 | 50.573 | 83.886 | 278 | 16.31 | 4.38 |
| Al | 1 | 2.066 | 33.609 | 50.222 | 83.687 | 269 | 15.82 | 4.24 |
| Al | 1 | 2.076 | 34.132 | 50.556 | 83.872 | 277 | 16.28 | 4.37 |
| Al | 1 | 2.077 | 34.115 | 50.613 | 83.908 | 279 | 16.36 | 4.39 |
| Al | 1 | 2.069 | 33.643 | 50.212 | 83.677 | 269 | 15.81 | 4.23 |
| Al | 1 | 2.078 | 33.980 | 50.482 | 83.830 | 275 | 16.18 | 4.34 |
| Cl | 1 | 2.098 | 15.744 | 42.179 | 79.344 | 102 | 3.61 | 0.95 |
| Cl | 1 | 2.076 | 15.031 | 42.292 | 79.420 | 107 | 3.73 | 0.99 |
| Cl | 1 | 2.174 | 15.020 | 42.114 | 79.304 | 100 | 3.54 | 0.93 |
| Cl | 1 | 2.168 | 14.624 | 42.089 | 79.296 | 100 | 3.51 | 0.92 |
| Cl | 1 | 2.116 | 15.770 | 42.121 | 79.306 | 100 | 3.55 | 0.93 |
| Cl | 1 | 2.229 | 17.639 | 42.405 | 79.423 | 106 | 3.85 | 0.99 |
| Cl | 1 | 2.200 | 14.697 | 41.883 | 79.176 | 92 | 3.30 | 0.86 |
| Cl | 1 | 2.125 | 15.117 | 41.967 | 79.224 | 95 | 3.38 | 0.88 |
| Cl | 1 | 2.114 | 15.577 | 42.162 | 79.331 | 102 | 3.59 | 0.94 |
| Cl | 1 | 2.172 | 14.648 | 42.069 | 79.284 | 99 | 3.49 | 0.92 |
| Cl | 1 | 2.161 | 15.205 | 42.231 | 79.370 | 104 | 3.66 | 0.96 |
| Cl | 1 | 2.077 | 14.389 | 42.187 | 79.366 | 104 | 3.62 | 0.96 |
| Cl | 1 | 2.167 | 14.901 | 42.156 | 79.330 | 102 | 3.59 | 0.94 |
| Cl | 1 | 2.167 | 15.092 | 42.181 | 79.343 | 102 | 3.61 | 0.95 |
| Cl | 1 | 2.173 | 14.668 | 42.030 | 79.262 | 98 | 3.45 | 0.91 |
| Cl | 1 | 2.066 | 15.436 | 42.394 | 79.478 | 110 | 3.84 | 1.02 |
| Cl | 1 | 2.117 | 15.180 | 42.056 | 79.275 | 98 | 3.48 | 0.91 |
| Cl | 1 | 2.233 | 17.842 | 42.424 | 79.433 | 107 | 3.87 | 1.00 |
| Cl | 1 | 2.097 | 15.808 | 42.211 | 79.362 | 103 | 3.64 | 0.96 |
| Cl | 1 | 2.078 | 15.040 | 42.272 | 79.408 | 106 | 3.71 | 0.98 |
| Cl | 1 | 2.172 | 14.775 | 42.070 | 79.283 | 99 | 3.49 | 0.92 |
| Cl | 1 | 2.169 | 14.843 | 42.120 | 79.311 | 100 | 3.55 | 0.93 |
| Cl | 1 | 2.114 | 15.740 | 42.121 | 79.307 | 100 | 3.55 | 0.93 |
| Cl | 1 | 2.228 | 17.746 | 42.448 | 79.446 | 107 | 3.89 | 1.00 |
| Cl | 1 | 2.198 | 14.492 | 41.868 | 79.169 | 92 | 3.28 | 0.86 |
| Cl | 1 | 2.122 | 15.505 | 42.073 | 79.279 | 98 | 3.50 | 0.91 |
| Cl | 1 | 2.161 | 14.683 | 42.159 | 79.335 | 102 | 3.59 | 0.94 |
| Cl | 1 | 2.123 | 15.650 | 42.122 | 79.305 | 100 | 3.55 | 0.93 |
| Cl | 1 | 2.169 | 15.354 | 42.175 | 79.338 | 102 | 3.61 | 0.95 |
| Cl | 1 | 2.082 | 14.536 | 42.156 | 79.346 | 103 | 3.58 | 0.95 |
| Cl | 1 | 2.169 | 15.038 | 42.147 | 79.324 | 101 | 3.58 | 0.94 |
| Cl | 1 | 2.168 | 14.931 | 42.139 | 79.321 | 101 | 3.57 | 0.94 |
| Cl | 1 | 2.171 | 14.809 | 42.086 | 79.292 | 99 | 3.51 | 0.92 |
| Cl | 1 | 2.069 | 15.342 | 42.358 | 79.457 | 109 | 3.80 | 1.01 |
| Cl | 1 | 2.114 | 15.577 | 42.112 | 79.303 | 100 | 3.54 | 0.93 |
| Cl | 1 | 2.232 | 17.774 | 42.378 | 79.408 | 105 | 3.82 | 0.98 |
| Ti | 1 | 2.168 | 28.649 | 47.575 | 82.193 | 359 | 6.96 | 1.84 |
| Ti | 1 | 2.161 | 28.775 | 48.304 | 82.629 | 394 | 7.54 | 2.01 |
| Ti | 1 | 2.172 | 28.593 | 47.511 | 82.155 | 356 | 6.91 | 1.82 |
| Ti | 1 | 2.169 | 28.708 | 47.918 | 82.399 | 375 | 7.24 | 1.92 |
| Ti | 1 | 2.168 | 28.726 | 47.938 | 82.410 | 376 | 7.25 | 1.92 |
| Ti | 1 | 2.161 | 28.538 | 47.514 | 82.159 | 356 | 6.92 | 1.82 |
| Br | 1 | 2.312 | 8.911 | 40.106 | 78.239 | 87 | 0.64 | 0.16 |
| Br | 1 | 2.302 | 9.193 | 40.170 | 78.273 | 92 | 0.67 | 0.17 |
| Br | 1 | 2.312 | 9.265 | 40.140 | 78.256 | 90 | 0.65 | 0.17 |
| Br | 1 | 2.296 | 9.192 | 40.193 | 78.285 | 93 | 0.68 | 0.17 |
| Br | 1 | 2.310 | 9.242 | 40.153 | 78.263 | 90 | 0.66 | 0.17 |
| Br | 1 | 2.311 | 9.035 | 40.128 | 78.250 | 89 | 0.65 | 0.17 |
| Br | 1 | 2.307 | 9.432 | 40.176 | 78.275 | 92 | 0.67 | 0.17 |
| Br | 1 | 2.300 | 9.528 | 40.212 | 78.294 | 94 | 0.69 | 0.18 |

### Ordering F2-568

The phonons are the learned potential's, from a supercell of 1276 atoms and a mesh of 12×6×4 wave vectors. Distances are those of its static structure, with no thermal expansion.

#### Near contacts

Each row is a set of contacts that symmetry makes equal, in the first shell of its two elements. Two elements are listed if their shortest distance is within 1.25 times the larger of their nearest-neighbour distances. A shell ends at the widest gap in their distances that begins within 1.35 times the shortest. σ² is in Å². The last column is the share of the two atoms' separate motion at 300 K that their moving together removes.

| Pair | Length (Å) | In the primitive cell | σ² at 20 K | σ² at 100 K | σ² at 200 K | σ² at 300 K | σ² at 450 K | σ² at 600 K | Correlation |
| --- | --- | --- | --- | --- | --- | --- | --- | --- | --- |
| Na–Cl | 2.715 | 1 | 0.0065 | 0.0081 | 0.0124 | 0.0175 | 0.0255 | 0.0336 | 81% |
| Na–Cl | 2.737 | 1 | 0.0067 | 0.0087 | 0.0137 | 0.0195 | 0.0284 | 0.0375 | 77% |
| Na–Cl | 2.749 | 1 | 0.0071 | 0.0094 | 0.0151 | 0.0215 | 0.0315 | 0.0416 | 78% |
| Na–Cl | 2.753 | 1 | 0.0069 | 0.0089 | 0.0140 | 0.0199 | 0.0291 | 0.0384 | 78% |
| Na–Cl | 2.786 | 1 | 0.0075 | 0.0102 | 0.0166 | 0.0237 | 0.0348 | 0.0460 | 76% |
| Na–Cl | 2.808 | 1 | 0.0078 | 0.0108 | 0.0177 | 0.0254 | 0.0374 | 0.0495 | 73% |
| Na–Cl | 2.820 | 1 | 0.0085 | 0.0124 | 0.0209 | 0.0301 | 0.0444 | 0.0588 | 74% |
| Na–Cl | 2.829 | 1 | 0.0083 | 0.0119 | 0.0199 | 0.0287 | 0.0423 | 0.0560 | 69% |
| Na–Cl | 2.844 | 1 | 0.0086 | 0.0127 | 0.0215 | 0.0311 | 0.0459 | 0.0608 | 72% |
| Na–Cl | 2.844 | 1 | 0.0085 | 0.0125 | 0.0210 | 0.0303 | 0.0447 | 0.0593 | 70% |
| Na–Cl | 2.870 | 1 | 0.0088 | 0.0133 | 0.0227 | 0.0329 | 0.0485 | 0.0643 | 66% |
| Na–Br | 3.143 | 1 | 0.0109 | 0.0229 | 0.0426 | 0.0629 | 0.0937 | 0.1247 | 60% |
| Al–Cl | 2.068 | 1 | 0.0020 | 0.0020 | 0.0021 | 0.0023 | 0.0028 | 0.0035 | 97% |
| Al–Cl | 2.068 | 1 | 0.0020 | 0.0020 | 0.0021 | 0.0023 | 0.0028 | 0.0035 | 98% |
| Al–Cl | 2.076 | 1 | 0.0020 | 0.0020 | 0.0021 | 0.0023 | 0.0029 | 0.0035 | 96% |
| Al–Cl | 2.077 | 1 | 0.0020 | 0.0020 | 0.0021 | 0.0024 | 0.0029 | 0.0036 | 97% |
| Al–Cl | 2.078 | 1 | 0.0020 | 0.0020 | 0.0021 | 0.0024 | 0.0029 | 0.0036 | 97% |
| Al–Cl | 2.080 | 1 | 0.0020 | 0.0020 | 0.0021 | 0.0024 | 0.0029 | 0.0036 | 97% |
| Al–Cl | 2.097 | 1 | 0.0021 | 0.0021 | 0.0022 | 0.0025 | 0.0032 | 0.0039 | 96% |
| Al–Cl | 2.100 | 1 | 0.0021 | 0.0021 | 0.0023 | 0.0026 | 0.0032 | 0.0040 | 96% |
| Al–Cl | 2.112 | 1 | 0.0022 | 0.0022 | 0.0023 | 0.0027 | 0.0034 | 0.0042 | 98% |
| Al–Cl | 2.114 | 1 | 0.0022 | 0.0022 | 0.0023 | 0.0026 | 0.0033 | 0.0041 | 96% |
| Al–Cl | 2.115 | 1 | 0.0022 | 0.0022 | 0.0023 | 0.0027 | 0.0034 | 0.0042 | 96% |
| Al–Cl | 2.115 | 1 | 0.0022 | 0.0022 | 0.0023 | 0.0027 | 0.0033 | 0.0041 | 96% |
| Al–Cl | 2.118 | 1 | 0.0022 | 0.0022 | 0.0024 | 0.0027 | 0.0034 | 0.0042 | 97% |
| Al–Cl | 2.123 | 1 | 0.0022 | 0.0022 | 0.0024 | 0.0027 | 0.0035 | 0.0043 | 97% |
| Al–Cl | 2.125 | 1 | 0.0022 | 0.0022 | 0.0024 | 0.0028 | 0.0035 | 0.0043 | 96% |
| Al–Cl | 2.125 | 1 | 0.0022 | 0.0022 | 0.0024 | 0.0028 | 0.0035 | 0.0044 | 98% |
| Al–Cl | 2.224 | 1 | 0.0028 | 0.0028 | 0.0033 | 0.0040 | 0.0053 | 0.0067 | 94% |
| Al–Cl | 2.228 | 1 | 0.0028 | 0.0029 | 0.0033 | 0.0040 | 0.0053 | 0.0068 | 94% |
| Al–Cl | 2.231 | 1 | 0.0028 | 0.0029 | 0.0033 | 0.0040 | 0.0054 | 0.0069 | 94% |
| Al–Cl | 2.234 | 1 | 0.0029 | 0.0029 | 0.0033 | 0.0041 | 0.0054 | 0.0069 | 93% |
| Al–Cl | 2.287 | 1 | 0.0032 | 0.0033 | 0.0040 | 0.0050 | 0.0068 | 0.0088 | 92% |
| Al–Cl | 2.289 | 1 | 0.0033 | 0.0034 | 0.0041 | 0.0051 | 0.0070 | 0.0090 | 93% |
| Al–Cl | 2.296 | 1 | 0.0033 | 0.0034 | 0.0042 | 0.0053 | 0.0072 | 0.0093 | 93% |
| Al–Cl | 2.296 | 1 | 0.0033 | 0.0034 | 0.0041 | 0.0052 | 0.0072 | 0.0092 | 92% |
| Ti–Cl | 2.161 | 1 | 0.0017 | 0.0017 | 0.0019 | 0.0022 | 0.0028 | 0.0034 | 98% |
| Ti–Cl | 2.163 | 1 | 0.0017 | 0.0017 | 0.0019 | 0.0022 | 0.0028 | 0.0035 | 98% |
| Ti–Cl | 2.165 | 1 | 0.0017 | 0.0017 | 0.0019 | 0.0022 | 0.0028 | 0.0035 | 97% |
| Ti–Cl | 2.167 | 1 | 0.0017 | 0.0018 | 0.0019 | 0.0022 | 0.0028 | 0.0035 | 97% |
| Ti–Cl | 2.167 | 1 | 0.0017 | 0.0018 | 0.0019 | 0.0022 | 0.0028 | 0.0035 | 97% |
| Ti–Cl | 2.168 | 1 | 0.0017 | 0.0018 | 0.0019 | 0.0022 | 0.0028 | 0.0035 | 98% |
| Ti–Cl | 2.169 | 1 | 0.0017 | 0.0018 | 0.0019 | 0.0022 | 0.0028 | 0.0035 | 97% |
| Ti–Cl | 2.170 | 1 | 0.0017 | 0.0018 | 0.0019 | 0.0022 | 0.0028 | 0.0035 | 98% |
| Ti–Cl | 2.171 | 1 | 0.0018 | 0.0018 | 0.0019 | 0.0022 | 0.0029 | 0.0036 | 98% |
| Ti–Cl | 2.171 | 1 | 0.0018 | 0.0018 | 0.0019 | 0.0022 | 0.0029 | 0.0036 | 97% |
| Ti–Cl | 2.172 | 1 | 0.0018 | 0.0018 | 0.0019 | 0.0022 | 0.0029 | 0.0036 | 99% |
| Ti–Cl | 2.173 | 1 | 0.0018 | 0.0018 | 0.0019 | 0.0023 | 0.0029 | 0.0036 | 97% |
| Ti–Cl | 2.173 | 1 | 0.0018 | 0.0018 | 0.0019 | 0.0023 | 0.0029 | 0.0036 | 97% |
| Ti–Cl | 2.173 | 1 | 0.0018 | 0.0018 | 0.0019 | 0.0022 | 0.0029 | 0.0036 | 97% |
| Ti–Cl | 2.176 | 1 | 0.0018 | 0.0018 | 0.0019 | 0.0023 | 0.0029 | 0.0036 | 97% |
| Ti–Cl | 2.200 | 1 | 0.0019 | 0.0019 | 0.0021 | 0.0024 | 0.0032 | 0.0040 | 96% |
| Ti–Br | 2.295 | 1 | 0.0015 | 0.0015 | 0.0018 | 0.0022 | 0.0029 | 0.0037 | 97% |
| Ti–Br | 2.300 | 1 | 0.0015 | 0.0015 | 0.0018 | 0.0022 | 0.0030 | 0.0038 | 97% |
| Ti–Br | 2.302 | 1 | 0.0015 | 0.0015 | 0.0018 | 0.0022 | 0.0030 | 0.0038 | 97% |
| Ti–Br | 2.304 | 1 | 0.0015 | 0.0015 | 0.0018 | 0.0022 | 0.0030 | 0.0038 | 96% |
| Ti–Br | 2.309 | 1 | 0.0015 | 0.0016 | 0.0018 | 0.0023 | 0.0030 | 0.0039 | 97% |
| Ti–Br | 2.312 | 1 | 0.0015 | 0.0016 | 0.0018 | 0.0023 | 0.0031 | 0.0040 | 97% |
| Ti–Br | 2.313 | 1 | 0.0015 | 0.0016 | 0.0018 | 0.0023 | 0.0031 | 0.0040 | 98% |
| Ti–Br | 2.335 | 1 | 0.0016 | 0.0017 | 0.0020 | 0.0025 | 0.0034 | 0.0043 | 96% |

Where a shell is narrow, a measurement sees its thermal σ² and the static variance of its lengths added together. By kind, and split at any gap of over 0.2 Å, these are:

| Pair | Contacts in the primitive cell | Mean length (Å) | Static variance (Å²) | Thermal σ² at 20 K (Å²) | At 300 K | Range of lengths (Å) | Range of σ² at 300 K |
| --- | --- | --- | --- | --- | --- | --- | --- |
| Na–Cl | 11 | 2.796 | 0.0024 | 0.0077 | 0.0255 | 2.715 to 2.870 | 0.0175 to 0.0329 |
| Na–Br | 1 | 3.143 | 0.0000 | 0.0109 | 0.0629 | 3.143 to 3.143 | 0.0629 to 0.0629 |
| Al–Cl | 24 | 2.153 | 0.0064 | 0.0024 | 0.0032 | 2.068 to 2.296 | 0.0023 to 0.0053 |
| Ti–Cl | 16 | 2.171 | 0.0001 | 0.0018 | 0.0022 | 2.161 to 2.200 | 0.0022 to 0.0024 |
| Ti–Br | 8 | 2.309 | 0.0001 | 0.0015 | 0.0023 | 2.295 to 2.335 | 0.0022 to 0.0025 |

#### Pair distribution

Every pair within 13.5 Å adds a Gaussian of variance σ² at its distance. With ρᵢⱼ(r) the pairs of two elements per Å and per atom, each counted from both of its atoms, ρ the atoms per Å³ and w an element's weight, G(r) = Σ wᵢ·wⱼ·ρᵢⱼ(r)/(⟨w⟩²·r) − 4πr·ρ. Here ρ = 1/29.990. For X-rays w is taken as the atomic number, and for neutrons it is the natural element's scattering length in pymatgen's table. That length is negative for Ti, whose pairs with the other elements give negative peaks. At 300 K, in 1/Å²:

| r (Å) | X-rays | neutrons |
| --- | --- | --- |
| 1.20 | −0.50 | −0.50 |
| 1.30 | −0.54 | −0.54 |
| 1.40 | −0.59 | −0.59 |
| 1.50 | −0.63 | −0.63 |
| 1.60 | −0.67 | −0.67 |
| 1.70 | −0.71 | −0.71 |
| 1.80 | −0.75 | −0.75 |
| 1.90 | −0.80 | −0.79 |
| 2.00 | −0.61 | −0.58 |
| 2.10 | 1.00 | −0.04 |
| 2.20 | 1.48 | −1.55 |
| 2.30 | 1.39 | −1.10 |
| 2.40 | −0.59 | −0.99 |
| 2.50 | −1.01 | −0.99 |
| 2.60 | −1.00 | −0.96 |
| 2.70 | −0.97 | −0.91 |
| 2.80 | −0.99 | −0.92 |
| 2.90 | −1.06 | −0.99 |
| 3.00 | −1.11 | −1.04 |
| 3.10 | −1.09 | −0.98 |
| 3.20 | −0.91 | −0.62 |
| 3.30 | −0.42 | 0.33 |
| 3.40 | 0.52 | 2.06 |
| 3.50 | 1.69 | 3.87 |
| 3.60 | 2.39 | 4.35 |
| 3.70 | 2.20 | 3.43 |
| 3.80 | 1.51 | 2.29 |
| 3.90 | 0.86 | 1.50 |
| 4.00 | 0.45 | 0.91 |
| 4.10 | 0.22 | 0.37 |
| 4.20 | 0.09 | −0.12 |
| 4.30 | 0.01 | −0.54 |
| 4.40 | −0.10 | −0.88 |
| 4.50 | −0.28 | −1.11 |
| 4.60 | −0.50 | −1.24 |
| 4.70 | −0.71 | −1.28 |
| 4.80 | −0.85 | −1.24 |
| 4.90 | −0.89 | −1.14 |
| 5.00 | −0.83 | −1.00 |
| 5.10 | −0.70 | −0.86 |
| 5.20 | −0.55 | −0.75 |
| 5.30 | −0.38 | −0.67 |
| 5.40 | −0.24 | −0.64 |
| 5.50 | −0.14 | −0.68 |
| 5.60 | −0.11 | −0.77 |
| 5.70 | −0.12 | −0.80 |
| 5.80 | −0.13 | −0.70 |
| 5.90 | −0.10 | −0.42 |
| 6.00 | 0.00 | 0.02 |
| 6.10 | 0.19 | 0.57 |
| 6.20 | 0.46 | 1.14 |
| 6.30 | 0.75 | 1.61 |
| 6.40 | 0.97 | 1.90 |
| 6.50 | 1.04 | 1.93 |
| 6.60 | 0.95 | 1.71 |
| 6.70 | 0.74 | 1.34 |
| 6.80 | 0.49 | 0.91 |
| 6.90 | 0.27 | 0.51 |
| 7.00 | 0.10 | 0.22 |
| 7.10 | −0.01 | 0.02 |
| 7.20 | −0.07 | −0.10 |
| 7.30 | −0.10 | −0.21 |
| 7.40 | −0.11 | −0.35 |
| 7.50 | −0.10 | −0.52 |
| 7.60 | −0.09 | −0.69 |
| 7.70 | −0.08 | −0.82 |
| 7.80 | −0.11 | −0.87 |
| 7.90 | −0.14 | −0.82 |
| 8.00 | −0.17 | −0.69 |

#### Kinetic energies and isotopes

An atom's kinetic energy K is half of its share of every mode's energy, and its mean force constant is its mass times its mean square angular frequency. K exceeds the classical 3kT/2 by an amount that, when hot, goes as the force constant over the mass, so among one element's sites the stiffest draws the heavy isotopes most. Modes too soft to count elsewhere are given their classical energy here. For a nominal isotope one unit heavier than the element's mean mass m, whether or not it has one, ln β = (K/kT − 3/2)/(m + 1), to first order in the mass. For the first site below at 300 K that is (40.403/25.852 − 1.5)/(22.99 + 1) = 2.62×10⁻³. Between two phases at equilibrium the difference of their 1000 ln β is the vibrational part of the fractionation, per thousand. In the heaviest elements the nucleus's size matters more.

| Element | Atoms | Nearest neighbour (Å) | K at 20 K (meV) | K at 300 K | K at 600 K | Force constant (N/m) | 1000 ln β at 300 K | At 600 K |
| --- | --- | --- | --- | --- | --- | --- | --- | --- |
| Na | 1 | 2.749 | 12.980 | 40.403 | 78.377 | 30 | 2.62 | 0.66 |
| Na | 1 | 2.715 | 13.165 | 40.519 | 78.437 | 32 | 2.81 | 0.71 |
| Al | 1 | 2.080 | 34.045 | 50.573 | 83.887 | 278 | 16.31 | 4.38 |
| Al | 1 | 2.068 | 33.646 | 50.237 | 83.694 | 269 | 15.84 | 4.24 |
| Al | 1 | 2.077 | 34.119 | 50.553 | 83.869 | 277 | 16.28 | 4.36 |
| Al | 1 | 2.076 | 34.080 | 50.607 | 83.907 | 279 | 16.35 | 4.39 |
| Al | 1 | 2.068 | 33.649 | 50.218 | 83.680 | 269 | 15.81 | 4.23 |
| Al | 1 | 2.078 | 33.977 | 50.486 | 83.834 | 276 | 16.19 | 4.34 |
| Cl | 1 | 2.100 | 15.819 | 42.186 | 79.346 | 102 | 3.62 | 0.95 |
| Cl | 1 | 2.168 | 14.480 | 42.090 | 79.296 | 100 | 3.51 | 0.92 |
| Cl | 1 | 2.077 | 14.918 | 42.273 | 79.410 | 106 | 3.71 | 0.98 |
| Cl | 1 | 2.176 | 15.121 | 42.091 | 79.291 | 99 | 3.52 | 0.92 |
| Cl | 1 | 2.167 | 14.471 | 42.095 | 79.300 | 100 | 3.52 | 0.93 |
| Cl | 1 | 2.115 | 15.577 | 42.088 | 79.290 | 99 | 3.51 | 0.92 |
| Cl | 1 | 2.228 | 17.607 | 42.399 | 79.420 | 106 | 3.84 | 0.99 |
| Cl | 1 | 2.200 | 14.667 | 41.903 | 79.187 | 93 | 3.32 | 0.87 |
| Cl | 1 | 2.125 | 15.075 | 41.957 | 79.218 | 95 | 3.37 | 0.88 |
| Cl | 1 | 2.161 | 14.864 | 42.196 | 79.354 | 103 | 3.63 | 0.95 |
| Cl | 1 | 2.115 | 15.607 | 42.168 | 79.333 | 102 | 3.60 | 0.94 |
| Cl | 1 | 2.170 | 14.609 | 42.099 | 79.301 | 100 | 3.52 | 0.93 |
| Cl | 1 | 2.165 | 14.941 | 42.155 | 79.331 | 102 | 3.58 | 0.94 |
| Cl | 1 | 2.171 | 14.866 | 42.110 | 79.304 | 100 | 3.54 | 0.93 |
| Cl | 1 | 2.076 | 14.344 | 42.188 | 79.368 | 104 | 3.62 | 0.96 |
| Cl | 1 | 2.173 | 14.876 | 42.084 | 79.290 | 99 | 3.51 | 0.92 |
| Cl | 1 | 2.068 | 15.376 | 42.370 | 79.464 | 110 | 3.81 | 1.01 |
| Cl | 1 | 2.118 | 15.192 | 42.053 | 79.273 | 98 | 3.48 | 0.91 |
| Cl | 1 | 2.234 | 17.910 | 42.437 | 79.440 | 107 | 3.88 | 1.00 |
| Cl | 1 | 2.097 | 15.876 | 42.229 | 79.371 | 104 | 3.66 | 0.96 |
| Cl | 1 | 2.078 | 15.060 | 42.276 | 79.410 | 106 | 3.71 | 0.98 |
| Cl | 1 | 2.173 | 14.900 | 42.084 | 79.290 | 99 | 3.51 | 0.92 |
| Cl | 1 | 2.169 | 14.779 | 42.090 | 79.295 | 99 | 3.51 | 0.92 |
| Cl | 1 | 2.114 | 15.681 | 42.120 | 79.307 | 100 | 3.55 | 0.93 |
| Cl | 1 | 2.224 | 17.701 | 42.450 | 79.448 | 107 | 3.90 | 1.00 |
| Cl | 1 | 2.123 | 15.665 | 42.099 | 79.291 | 99 | 3.52 | 0.92 |
| Cl | 1 | 2.163 | 14.633 | 42.131 | 79.319 | 101 | 3.56 | 0.94 |
| Cl | 1 | 2.125 | 15.696 | 42.119 | 79.303 | 100 | 3.55 | 0.93 |
| Cl | 1 | 2.172 | 14.562 | 42.045 | 79.271 | 98 | 3.47 | 0.91 |
| Cl | 1 | 2.167 | 15.165 | 42.172 | 79.338 | 102 | 3.60 | 0.95 |
| Cl | 1 | 2.173 | 15.238 | 42.117 | 79.306 | 100 | 3.54 | 0.93 |
| Cl | 1 | 2.080 | 14.566 | 42.181 | 79.361 | 104 | 3.61 | 0.96 |
| Cl | 1 | 2.171 | 15.113 | 42.133 | 79.316 | 101 | 3.56 | 0.93 |
| Cl | 1 | 2.068 | 15.353 | 42.375 | 79.467 | 110 | 3.82 | 1.01 |
| Cl | 1 | 2.112 | 15.456 | 42.103 | 79.300 | 100 | 3.53 | 0.93 |
| Cl | 1 | 2.231 | 17.930 | 42.414 | 79.427 | 106 | 3.86 | 0.99 |
| Ti | 1 | 2.167 | 28.700 | 47.947 | 82.415 | 377 | 7.26 | 1.92 |
| Ti | 1 | 2.165 | 28.752 | 47.937 | 82.408 | 376 | 7.25 | 1.92 |
| Ti | 1 | 2.161 | 28.579 | 47.856 | 82.364 | 372 | 7.19 | 1.90 |
| Ti | 1 | 2.169 | 28.686 | 47.576 | 82.193 | 359 | 6.96 | 1.84 |
| Ti | 1 | 2.167 | 28.736 | 47.942 | 82.412 | 376 | 7.25 | 1.92 |
| Ti | 1 | 2.163 | 28.446 | 47.514 | 82.163 | 356 | 6.92 | 1.82 |
| Br | 1 | 2.302 | 9.315 | 40.188 | 78.282 | 93 | 0.67 | 0.17 |
| Br | 1 | 2.295 | 9.198 | 40.209 | 78.293 | 94 | 0.68 | 0.18 |
| Br | 1 | 2.313 | 9.040 | 40.117 | 78.244 | 88 | 0.64 | 0.16 |
| Br | 1 | 2.309 | 9.101 | 40.138 | 78.256 | 90 | 0.65 | 0.17 |
| Br | 1 | 2.335 | 8.872 | 40.051 | 78.209 | 84 | 0.61 | 0.16 |
| Br | 1 | 2.304 | 9.286 | 40.180 | 78.278 | 92 | 0.67 | 0.17 |
| Br | 1 | 2.300 | 9.489 | 40.209 | 78.292 | 94 | 0.68 | 0.18 |
| Br | 1 | 2.312 | 9.213 | 40.125 | 78.249 | 89 | 0.64 | 0.17 |

### Limits

As a test, six supercells were drawn from the harmonic phonons' own distribution of displacements, with zero-point motion. This is the rms force that the harmonic constants miss in them, as a share of the whole, at the first of 100, 300 and 600 K where it passes 40%. The test's supercell is smaller than the phonons', and has harmonic constants of its own. A large share need not shift an element's mean frequency much.

| T (K) | All atoms of ordering F2-411 | Na | Al | Ti | Cl | Br |
| --- | --- | --- | --- | --- | --- | --- |
| 300 | 46% | 54% | 28% | 38% | 50% | 69% |

| T (K) | All atoms of ordering F2-799 | Na | Al | Ti | Cl | Br |
| --- | --- | --- | --- | --- | --- | --- |
| 300 | 46% | 52% | 32% | 39% | 52% | 51% |

| T (K) | All atoms of ordering F2-251 | Na | Al | Ti | Cl | Br |
| --- | --- | --- | --- | --- | --- | --- |
| 300 | 46% | 49% | 28% | 37% | 51% | 64% |

| T (K) | All atoms of ordering F2-568 | Na | Al | Ti | Cl | Br |
| --- | --- | --- | --- | --- | --- | --- |
| 300 | 47% | 55% | 30% | 37% | 52% | 63% |

The motion is harmonic, so the peaks are symmetric. These values have no error bar of their own. With the force constants interpolated between the supercell's own wave vectors, ordering F2-799 has imaginary modes down to 0.12i THz, which are left out of any sum that meets them. At q = (−1/18, 2/9, −1/9) in the conventional cell's reciprocal axes, interpolation gives 0.12i THz, and a supercell that holds that wave vector gives 0.27 THz. So that mode is an artefact of the interpolation. With the force constants interpolated between the supercell's own wave vectors, ordering F2-568 has imaginary modes down to 0.13i THz, which are left out of any sum that meets them. At q = (−1/18, 2/9, −1/9) in the conventional cell's reciprocal axes, interpolation gives 0.13i THz, and a supercell that holds that wave vector gives 0.26 THz. So that mode is an artefact of the interpolation. In ordering F2-411 46% of the rms force at 300 K isn't harmonic, so its values at that temperature and above are rough. In ordering F2-799 46% of the rms force at 300 K isn't harmonic, so its values at that temperature and above are rough. In ordering F2-251 46% of the rms force at 300 K isn't harmonic, so its values at that temperature and above are rough. In ordering F2-568 47% of the rms force at 300 K isn't harmonic, so its values at that temperature and above are rough. No separate long-range electric term is added to the phonons, so the splitting of longitudinal from transverse optical modes is missing at Γ and rough near it.

## Optical properties of NaTi3Al3Br4Cl18 in polymorph F2

Values are weighted means over 3 orderings of this polymorph, ordering F2-411 (P1) (26%), ordering F2-799 (P1) (23%) and ordering F2-251 (P1) (22%), which together stand for 71% of its weight at 300 K. Each one's share includes the orderings that it stands for, which have no DFT of their own.

### Ordering F2-411 (P1)

#### Set-up

The cell has 58 atoms, and these vectors in Å, which fix the axes x, y and z and all fractional coordinates: a₁ = (6.4879, 0.0000, 0.0000); a₂ = (1.4934, 16.5197, 0.0000); a₃ = (1.0265, 7.6288, 16.1751). The ground state is that of r²SCAN+rVV10 in VASP, at 600 eV on a 3×1×1 mesh, with 412 valence electrons.

```
       N       E                     dE             d eps       ncg     rms          rms(c)
DAV:   1    -0.549859272691E+03   -0.54986E+03   -0.10390E+01  1755   0.165E+01    0.763E+00
DAV:   2    -0.549588295515E+03    0.27098E+00   -0.18647E+00  1950   0.142E+01    0.571E+00
DAV:   3    -0.549242371766E+03    0.34592E+00   -0.45591E-01  1965   0.896E+00    0.344E+00
DAV:   4    -0.549237280241E+03    0.50915E-02   -0.15301E-01  2025   0.242E+00    0.724E-01
DAV:   5    -0.549236829937E+03    0.45030E-03   -0.47282E-02  1980   0.159E+00    0.579E-01
DAV:   6    -0.549231836832E+03    0.49931E-02   -0.60533E-03  1905   0.789E-01    0.307E-01
DAV:   7    -0.549231681288E+03    0.15554E-03   -0.34827E-03  1965   0.183E-01    0.826E-02
DAV:   8    -0.549231680060E+03    0.12278E-05   -0.25583E-04  1620   0.688E-02    0.549E-02
DAV:   9    -0.549231667893E+03    0.12168E-04   -0.18678E-05   915   0.358E-02
   1 F= -.54923167E+03 E0= -.54923167E+03  d E =-.785940E-34
```

Its density was then held while many empty bands were found on other meshes. ε₂ is the sum of the squared dipoles of all the vertical transitions at each energy, broadened by Gaussians of 0.1 eV, since tetrahedra need too much memory in so large a cell. This treats electrons and holes as independent, so it has no excitons, no local fields and no transitions that need a phonon. These are the optical run's main settings.

```
ENCUT = 600
NBANDS = 677
ISMEAR = 0
SIGMA = 0.1
METAGGA = R2SCAN
LUSE_VDW = True
BPARAM = 11.95
CPARAM = 0.0093
ICHARG = 11
LOPTICS = True
OMEGAMAX = 120
NEDOS = 12001
CSHIFT = 1e-06
```

#### Convergence

On the 4×1×1 mesh VASP's real part begins with the static tensor:

```
  frequency dependent      REAL DIELECTRIC FUNCTION (independent particle, no local field effects) density-density
     E(ev)        X           Y           Z
    0.000000    3.339968    3.307035    3.335965
```

On the 5×2×2 mesh VASP's real part begins with the static tensor:

```
  frequency dependent      REAL DIELECTRIC FUNCTION (independent particle, no local field effects) density-density
     E(ev)        X           Y           Z
    0.000000    3.339952    3.306293    3.335679
```

| Mesh | Distinct points | Bands | Complete to (eV) | Least direct gap (eV) | ε₁(0) along x | Along y | Along z | Mean |
| --- | --- | --- | --- | --- | --- | --- | --- | --- |
| 4×1×1 | 3 | 720 | 25.29 | 2.801 | 3.340 | 3.307 | 3.336 | 3.327 |
| 5×2×2 | 12 | 720 | 25.34 | 2.801 | 3.340 | 3.306 | 3.335 | 3.327 |

A run is complete up to its top band's lowest level, measured from the valence top. VASP rounds the number of bands up to suit its processors, so two meshes can have unlike numbers. The finer mesh is the one used from here on. As a check, the static limit was also summed directly from the dipoles at the mesh's points, as ε = 1 + (8π e²/V) Σ w r²/ΔE, where r² is the squared dipole as a mean over x, y and z, with e² = 14.400 eV Å, V = 1733.63 Å³ and w each point's weight with its spins. That gives 3.327, against 3.327 from VASP. Up to 23 eV, where both runs are complete, this sum is 3.297 on the coarser mesh and 3.297 on the finer. The table shows how this sum and the oscillator strengths build up with the transitions' energy.

| Up to (eV) | ε₁(0) so far | Electrons' worth of strength |
| --- | --- | --- |
| 3 | 1.001 | 0.01 |
| 4 | 1.247 | 4.03 |
| 5 | 1.552 | 11.68 |
| 6 | 1.748 | 19.12 |
| 7 | 1.937 | 29.35 |
| 8 | 2.010 | 34.60 |
| 9 | 2.142 | 46.62 |
| 10 | 2.324 | 67.42 |
| 12 | 2.699 | 124.38 |
| 14 | 2.980 | 183.46 |
| 16 | 3.130 | 225.27 |
| 18 | 3.211 | 254.44 |
| 20 | 3.261 | 276.86 |
| 22 | 3.288 | 291.96 |
| 24 | 3.303 | 301.86 |
| 26 | 3.311 | 308.30 |
| 28 | 3.314 | 310.76 |
| 30 | 3.314 | 311.11 |
| all | 3.327 | 334.46 |

A complete set of bands would give about the cell's 412 electrons, so 78 are missing, all in transitions above 25.34 eV. One electron's strength at the energy ΔE adds (4π e² ħ²/mV)/ΔE² = 0.80 eV²/ΔE² to the static permittivity. So the permittivity here is too low, by at most 78 × 0.80/25.34² = 0.10, and by less as far as those transitions lie higher.

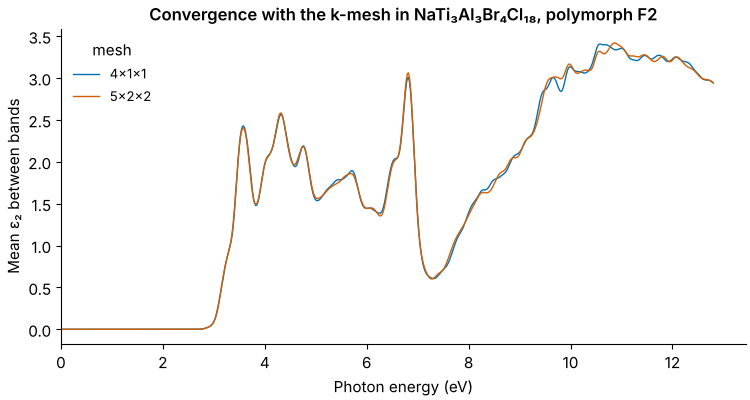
Ordering F2-411 (P1). The mean ε₂ of transitions between bands on each k-mesh, as calculated, with no shift and no further smoothing.

#### The gap

The band edges were sought on the finer mesh and in a further run at the held density, at Γ and at the band edges' own points. These are VASP's levels in eV round the gap, where the edges and the least direct gap lie.

```
 k-point     1 :       0.0000    0.0000    0.0000
  band No.  band energies     occupation
    205      -0.9512      2.00000
    206      -0.7532      2.00000
    207       2.0482      0.00000
    208       2.0831      0.00000
```

So r²SCAN+rVV10 has the valence top at Γ and the conduction bottom at Γ, and its gap is 2.0482 − (-0.7532) = 2.801 eV. The least direct gap is 2.801 eV, at Γ.

A semilocal functional tends to make gaps too narrow, so the levels were calculated again in the hybrid HSE06. A gap needs fewer k-points than a spectrum does. It was run at 500 eV on a 3×1×1 mesh, with the band edges' own points added at no weight where the mesh lacks them. r²SCAN was run first with the same settings and no rVV10, to give the starting orbitals and a gap to compare with.

```
 k-point     1 :       0.0000    0.0000    0.0000
  band No.  band energies     occupation
    205      -0.9479      2.00000
    206      -0.7505      2.00000
    207       2.0523      0.00000
    208       2.0868      0.00000
```

Its gap is 2.0523 − (-0.7505) = 2.803 eV, and its least direct gap among these few points 2.803 eV. The hybrid then took these settings and cycles.

```
ENCUT = 500
NBANDS = 240
GGA = PE
LHFCALC = True
HFSCREEN = 0.20787
PRECFOCK = Fast
```

```
       N       E                     dE             d eps       ncg     rms          rms(c)
DAV:   1    -0.304139035565E+03   -0.30414E+03   -0.65888E+00  1528   0.191E+01    0.137E+01
DAV:   2    -0.303898402204E+03    0.24063E+00   -0.71554E-01  1768   0.559E+00    0.131E+01
DAV:   3    -0.303924287707E+03   -0.25886E-01   -0.27268E-01  1824   0.302E+00    0.107E+01
DAV:   4    -0.303924571795E+03   -0.28409E-03   -0.36972E-02  1472   0.990E-01    0.807E+00
DAV:   5    -0.303915504444E+03    0.90674E-02   -0.56164E-03   880   0.760E-01    0.603E+00
DAV:   6    -0.303917049415E+03   -0.15450E-02   -0.20360E-02  1120   0.355E-01    0.450E+00
DAV:   7    -0.303916350572E+03    0.69884E-03   -0.12664E-03   672   0.417E-01    0.337E+00
DAV:   8    -0.303916261724E+03    0.88848E-04   -0.13311E-03   552   0.215E-01
   1 F= -.30391626E+03 E0= -.30391626E+03  d E =-.372371E-44
```

These are its levels at every point that was run.

```
 k-point     1 :       0.0000    0.0000    0.0000
  band No.  band energies     occupation
    205      -1.4150      2.00000
    206      -1.1888      2.00000
    207       2.5226      0.00000
    208       2.5584      0.00000
 k-point     2 :       0.3333    0.0000    0.0000
  band No.  band energies     occupation
    205      -1.4036      2.00000
    206      -1.3226      2.00000
    207       2.5662      0.00000
    208       2.5992      0.00000
```

The valence top lies at Γ and the conduction bottom at Γ, so the gap is 2.5226 − (-1.1888) = 3.711 eV. Among these points the least direct gap is 3.711 eV, at Γ. At the same settings the hybrid thus changes the gap by +0.909 eV. Those settings, with no rVV10, a lower cutoff and fewer points, take the gap from r²SCAN+rVV10's 2.801 to 2.803 eV, which no error bar here covers. Against the gap of the spectrum's own bands, HSE06's lies 3.7114 − 2.8014 = 0.9100 eV higher. Moving all their empty levels up by that puts their least direct gap at 2.801 + 0.910 = 3.71 eV.

For an error bar both were run again on a 2×1×1 mesh. First r²SCAN, then HSE06:

```
 k-point     1 :       0.0000    0.0000    0.0000
  band No.  band energies     occupation
    205      -0.9479      2.00000
    206      -0.7506      2.00000
    207       2.0522      0.00000
    208       2.0867      0.00000
```

```
 k-point     1 :       0.0000    0.0000    0.0000
  band No.  band energies     occupation
    205      -1.4152      2.00000
    206      -1.1893      2.00000
    207       2.5229      0.00000
    208       2.5585      0.00000
```

Here the gaps are 2.0522 − (-0.7506) = 2.803 eV and 2.5229 − (-1.1893) = 3.712 eV, so the hybrid's change is +0.909 eV. HSE06's gaps on the two meshes differ by |3.7114 − 3.7122| = 0.0008 eV.

Heavy atoms' orbitals make up part of the band edges, so r²SCAN was also run with spinors and spin–orbit coupling, self-consistently on a 2×1×1 mesh with the band edges' own points added. Without the coupling it gave edges that are already printed above. These are the edges with it, where each level holds one electron.

```
 k-point     1 :       0.0000    0.0000    0.0000
  band No.  band energies     occupation
    409      -0.9661      1.00000
    410      -0.9661      1.00000
    411      -0.6931      1.00000
    412      -0.6931      1.00000
    413       2.0551      0.00000
    414       2.0551      0.00000
    415       2.0915      0.00000
    416       2.0915      0.00000
```

The gap goes from 2.0522 − (-0.7506) = 2.803 eV to 2.0551 − (-0.6931) = 2.748 eV, a change of -0.055 eV. Added to HSE06's gap, that gives 3.66 eV. The spectrum below leaves the coupling out.

#### Which transitions are allowed

A transition's oscillator strength along an axis is f = ΔE |r|² / (ħ²/2m), with r the dipole between its two states, read from VASP's file WAVEDER. It is added up over degenerate levels, for one spin. ħ²/2m is 3.810 eV Å². Here and below, physical constants are CODATA's. V1 is the highest filled band and C1 the lowest empty one. Here a transition counts as allowed if f reaches 0.05 along some axis, as forbidden if it stays under 0.001, and as weak in between. These are the lowest at the points of the further run, among those from at most the 11 highest filled bands to at most the 7 lowest empty ones, with r²SCAN+rVV10's own energies.

At Γ:

| ΔE (eV) | From | To | r² along x, y, z (Å²) | f along x | f along y | f along z | Kind |
| --- | --- | --- | --- | --- | --- | --- | --- |
| 2.801 | V1 (Br p 86%) | C1 (Ti d 89%) | 0.0001, 0.0037, 0.0020 | 0.0001 | 0.0027 | 0.0014 | weak |
| 2.836 | V1 (Br p 86%) | C2 (Ti d 88%) | 0.0002, 0.0000, 0.0000 | 0.0002 | 0.0000 | 0.0000 | forbidden |
| 2.921 | V1 (Br p 86%) | C3 (Ti d 89%) | 0.0324, 0.0114, 0.0150 | 0.0248 | 0.0088 | 0.0115 | weak |
| 2.999 | V2 (Br p 76% and Cl p 21%) | C1 (Ti d 89%) | 0.0000, 0.0003, 0.0001 | 0.0000 | 0.0003 | 0.0001 | forbidden |
| 3.003 | V1 (Br p 86%) | C4 (Ti d 86%) | 0.0053, 0.0000, 0.0073 | 0.0042 | 0.0000 | 0.0058 | weak |
| 3.034 | V2 (Br p 76% and Cl p 21%) | C2 (Ti d 88%) | 0.0001, 0.0000, 0.0034 | 0.0001 | 0.0000 | 0.0027 | weak |
| 3.101 | V3 (Br p 58% and Cl p 39%) | C1 (Ti d 89%) | 0.0005, 0.0019, 0.0000 | 0.0004 | 0.0015 | 0.0000 | weak |
| 3.119 | V2 (Br p 76% and Cl p 21%) | C3 (Ti d 89%) | 0.0599, 0.0207, 0.0137 | 0.0491 | 0.0169 | 0.0112 | weak |
| 3.119 | V4 (Br p 78% and Cl p 20%) | C1 (Ti d 89%) | 0.0000, 0.0003, 0.0000 | 0.0000 | 0.0002 | 0.0000 | forbidden |
| 3.128 | V1 (Br p 86%) | C5 (Ti d 88%) | 0.0241, 0.0427, 0.1483 | 0.0198 | 0.0350 | 0.1217 | allowed |
| 3.136 | V3 (Br p 58% and Cl p 39%) | C2 (Ti d 88%) | 0.0013, 0.0018, 0.0011 | 0.0010 | 0.0015 | 0.0009 | weak |
| 3.154 | V4 (Br p 78% and Cl p 20%) | C2 (Ti d 88%) | 0.0032, 0.0002, 0.0020 | 0.0027 | 0.0002 | 0.0017 | weak |

The lowest transition, at Γ, goes from Br p 86% to Ti d 89%. It is weak, with f = 0.003 along y. The lowest allowed one at the points listed lies 0.327 eV higher, at Γ.

#### The spectrum

These are rows of VASP's imaginary part, every 0.1 eV and then every 0.5, on the 5×2×2 mesh, from just under the gap, before any shift.

```
  frequency dependent IMAGINARY DIELECTRIC FUNCTION (independent particle, no local field effects) density-density
     E(ev)      X         Y         Z
    2.600000    0.000003    0.000034    0.000023
    2.700000    0.000262    0.000855    0.000630
    2.800000    0.006538    0.005588    0.005825
    2.900000    0.040166    0.016218    0.030564
    3.000000    0.121448    0.041587    0.107262
    3.100000    0.329426    0.189977    0.415282
    3.200000    0.645793    0.456632    0.947449
    3.300000    0.948344    0.709266    1.171955
    3.400000    1.607725    1.167344    1.391706
    3.500000    2.577076    1.914155    2.002779
    3.600000    2.432637    2.604849    2.151861
    3.700000    1.784988    2.253419    1.862895
    3.800000    1.431102    1.394739    1.691449
    3.900000    1.638605    1.408220    1.808971
    4.000000    1.958074    1.707144    2.250748
    4.100000    1.946876    1.956276    2.395397
    4.200000    2.302419    2.215153    2.395445
    4.300000    2.696057    2.454417    2.579364
    4.400000    2.386638    2.487182    2.268939
    4.500000    2.028715    2.284273    1.866590
    4.600000    2.013459    2.060626    1.844341
    4.700000    2.175476    2.032098    2.183684
    4.800000    2.130451    1.957017    2.293510
    4.900000    1.855809    1.708578    1.777258
    5.000000    1.534171    1.659732    1.509059
    5.100000    1.521615    1.643735    1.574506
    5.200000    1.744215    1.574209    1.603403
    5.300000    1.923214    1.523922    1.642596
    5.400000    2.012396    1.477230    1.717999
    5.500000    2.070354    1.504526    1.765407
    5.600000    2.110944    1.608226    1.805296
    5.700000    1.932798    1.913557    1.736185
    5.800000    1.619296    2.019180    1.582858
    5.900000    1.375891    1.766856    1.433734
    6.000000    1.358013    1.563128    1.403096
    6.100000    1.448484    1.426879    1.473804
    6.200000    1.378506    1.418398    1.387366
    6.300000    1.282568    1.490515    1.330865
    6.400000    1.434228    1.805164    1.658312
    6.500000    1.718532    1.932430    2.181810
    6.600000    2.010900    2.002311    2.102302
    6.700000    2.431093    2.510652    2.341906
    6.800000    2.962047    3.204866    3.021299
    6.900000    2.510069    2.526885    2.439899
    7.000000    1.289479    1.418881    1.290935
    7.100000    0.733192    0.937091    0.777880
    7.200000    0.616522    0.703460    0.606020
    7.300000    0.555283    0.651792    0.608591
    7.400000    0.601773    0.718186    0.660258
    7.500000    0.678351    0.721310    0.733191
    7.600000    0.797018    0.823760    0.901771
    7.700000    0.982907    0.981327    1.073473
    7.800000    1.145660    1.096606    1.176468
    7.900000    1.283134    1.176301    1.253062
    8.000000    1.396952    1.291323    1.408109
    8.100000    1.492947    1.384011    1.558795
    8.200000    1.613132    1.483919    1.669013
    8.300000    1.642747    1.532136    1.721977
    8.400000    1.586873    1.637218    1.709756
    8.500000    1.681534    1.781556    1.742306
    8.600000    1.799935    2.003436    1.754550
    8.700000    1.822485    2.122764    1.737348
    8.800000    1.985581    2.113260    1.898097
    8.900000    2.061970    2.104920    1.983819
    9.000000    2.113318    2.173416    1.983876
    9.100000    2.226941    2.305824    2.166464
    9.200000    2.315821    2.307425    2.254262
    9.300000    2.458380    2.356278    2.340259
    9.400000    2.694930    2.504897    2.615759
    9.500000    3.046463    2.757590    2.808233
    9.600000    3.238065    2.912288    2.851382
    9.700000    3.157767    3.063580    2.843691
    9.800000    3.034566    3.039801    2.903447
    9.900000    3.074734    2.960048    3.203325
   10.000000    3.120151    2.950638    3.396401
   10.100000    3.098643    2.910442    3.179748
   10.200000    3.161631    2.989620    3.057555
   10.300000    3.142449    3.097245    3.037540
   10.400000    3.085465    3.240009    2.974960
   10.500000    3.235355    3.512231    3.046293
   10.600000    3.288101    3.398594    3.236492
   10.700000    3.282501    3.232740    3.381573
   10.800000    3.329867    3.337422    3.511288
   10.900000    3.379620    3.396219    3.464895
   11.000000    3.432834    3.403702    3.277816
   11.100000    3.374952    3.315656    3.186499
   11.200000    3.350920    3.271777    3.175075
   11.300000    3.333927    3.256883    3.170444
   11.400000    3.359961    3.234046    3.215809
   11.500000    3.358947    3.215493    3.207616
   11.600000    3.271486    3.197211    3.142386
   11.700000    3.214888    3.227467    3.206464
   11.800000    3.235501    3.277201    3.271799
   11.900000    3.201256    3.236557    3.194085
   12.000000    3.149731    3.208044    3.278185
   12.100000    3.090688    3.232801    3.426119
   12.200000    3.040030    3.210931    3.323891
   12.300000    2.994272    3.195484    3.204192
   12.400000    3.004452    3.165427    3.142931
   12.500000    2.991108    3.071249    3.056862
   12.600000    2.953659    3.005280    3.006989
   12.700000    2.903063    3.000882    3.026304
   12.800000    2.863638    2.944462    3.008874
   13.000000    2.819194    2.854111    2.959154
   13.500000    2.603271    2.697521    2.622972
   14.000000    2.383791    2.368868    2.349639
   14.500000    2.008156    2.004154    1.990881
   15.000000    1.803575    1.679463    1.727794
   15.500000    1.469196    1.441086    1.509163
   16.000000    1.272502    1.256510    1.278416
   16.500000    1.243631    1.272341    1.256786
   17.000000    1.087365    1.070919    1.090863
   17.500000    0.937485    0.909767    0.920468
   18.000000    0.898259    0.899684    0.903469
   18.500000    0.769973    0.802138    0.783781
   19.000000    0.737969    0.762409    0.736903
   19.500000    0.672893    0.682264    0.659974
   20.000000    0.593787    0.609199    0.590774
   20.500000    0.515682    0.505270    0.510784
   21.000000    0.454986    0.442889    0.434330
   21.500000    0.386236    0.382092    0.384762
   22.000000    0.341938    0.332260    0.335196
   22.500000    0.301151    0.303782    0.307182
   23.000000    0.260689    0.268702    0.269554
   23.500000    0.232580    0.235748    0.235961
   24.000000    0.212973    0.208053    0.212634
```

Every transition under 30 eV was moved up by the 0.910 eV that brings the gap to HSE06's, with its dipole kept, and ε₁ was found again. That takes the mean static permittivity from 3.33 to 3.07, with principal values from 3.03 to 3.11.

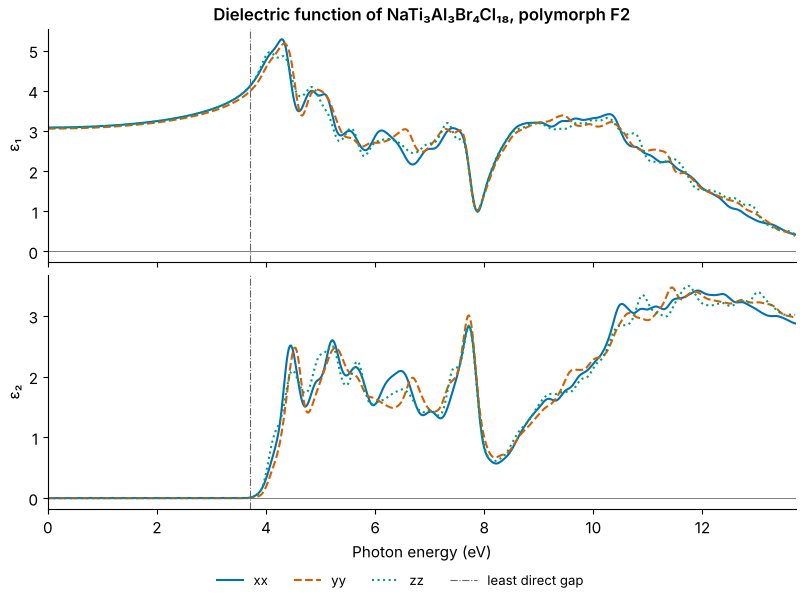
Ordering F2-411 (P1). The real (top) and imaginary (bottom) diagonal parts of the dielectric tensor from independent transitions in r²SCAN+rVV10, moved up by 0.91 eV to HSE06's gap, smoothed by 0.05 eV.

The table gives the tensor that results, in the axes above, each value as a mean over 0.02 eV. The complex index is n + ik = √ε, the absorption coefficient is α = 4πk/λ, and the reflectance face on is |(√ε − 1)/(√ε + 1)|². In the table n, k and α are those of the mean of the tensor's diagonal, and R is the mean over its three principal polarisations.

| Energy (eV) | ε₁ xx | ε₁ yy | ε₁ zz | ε₁ xy | ε₁ xz | ε₁ yz | ε₂ xx | ε₂ yy | ε₂ zz | ε₂ xy | ε₂ xz | ε₂ yz | n | k | α (1/µm) | R (%) |
| --- | --- | --- | --- | --- | --- | --- | --- | --- | --- | --- | --- | --- | --- | --- | --- | --- |
| 0.0 | 3.08 | 3.06 | 3.08 | 0.03 | 0.00 | -0.02 | 0.00 | 0.00 | 0.00 | 0.00 | 0.00 | 0.00 | 1.753 | 0.000 | 0.00 | 7.5 |
| 0.5 | 3.09 | 3.07 | 3.09 | 0.03 | 0.00 | -0.02 | 0.00 | 0.00 | 0.00 | 0.00 | 0.00 | 0.00 | 1.756 | 0.000 | 0.00 | 7.5 |
| 1.0 | 3.12 | 3.09 | 3.12 | 0.03 | 0.00 | -0.02 | 0.00 | 0.00 | 0.00 | 0.00 | 0.00 | 0.00 | 1.763 | 0.000 | 0.00 | 7.6 |
| 1.5 | 3.17 | 3.14 | 3.16 | 0.04 | 0.00 | -0.03 | 0.00 | 0.00 | 0.00 | 0.00 | 0.00 | 0.00 | 1.777 | 0.000 | 0.00 | 7.8 |
| 2.0 | 3.24 | 3.21 | 3.24 | 0.04 | 0.00 | -0.03 | 0.00 | 0.00 | 0.00 | 0.00 | 0.00 | 0.00 | 1.797 | 0.000 | 0.00 | 8.1 |
| 2.5 | 3.36 | 3.32 | 3.35 | 0.05 | 0.01 | -0.03 | 0.00 | 0.00 | 0.00 | 0.00 | 0.00 | 0.00 | 1.828 | 0.000 | 0.00 | 8.6 |
| 2.8 | 3.45 | 3.41 | 3.45 | 0.06 | 0.01 | -0.04 | 0.00 | 0.00 | 0.00 | 0.00 | 0.00 | 0.00 | 1.854 | 0.000 | 0.00 | 9.0 |
| 2.9 | 3.49 | 3.44 | 3.49 | 0.06 | 0.01 | -0.04 | 0.00 | 0.00 | 0.00 | 0.00 | 0.00 | 0.00 | 1.864 | 0.000 | 0.00 | 9.1 |
| 3.0 | 3.54 | 3.48 | 3.53 | 0.07 | 0.01 | -0.05 | 0.00 | 0.00 | 0.00 | 0.00 | 0.00 | 0.00 | 1.876 | 0.000 | 0.00 | 9.3 |
| 3.1 | 3.58 | 3.53 | 3.58 | 0.07 | 0.02 | -0.05 | 0.00 | 0.00 | 0.00 | 0.00 | 0.00 | 0.00 | 1.888 | 0.000 | 0.00 | 9.5 |
| 3.2 | 3.64 | 3.58 | 3.64 | 0.08 | 0.02 | -0.05 | 0.00 | 0.00 | 0.00 | 0.00 | 0.00 | 0.00 | 1.902 | 0.000 | 0.00 | 9.7 |
| 3.3 | 3.70 | 3.63 | 3.70 | 0.09 | 0.02 | -0.06 | 0.00 | 0.00 | 0.00 | 0.00 | 0.00 | 0.00 | 1.918 | 0.000 | 0.00 | 9.9 |
| 3.4 | 3.77 | 3.70 | 3.77 | 0.10 | 0.03 | -0.06 | 0.00 | 0.00 | 0.00 | 0.00 | 0.00 | 0.00 | 1.936 | 0.000 | 0.00 | 10.2 |
| 3.5 | 3.86 | 3.77 | 3.86 | 0.11 | 0.04 | -0.07 | 0.00 | 0.00 | 0.00 | 0.00 | 0.00 | 0.00 | 1.957 | 0.000 | 0.00 | 10.5 |
| 3.6 | 3.96 | 3.86 | 3.97 | 0.12 | 0.05 | -0.08 | 0.00 | 0.00 | 0.00 | 0.00 | 0.00 | 0.00 | 1.983 | 0.000 | 0.00 | 10.8 |
| 3.7 | 4.10 | 3.98 | 4.10 | 0.15 | 0.07 | -0.09 | 0.00 | 0.00 | 0.00 | 0.00 | 0.00 | 0.00 | 2.015 | 0.000 | 0.00 | 11.3 |
| 3.8 | 4.28 | 4.11 | 4.29 | 0.17 | 0.11 | -0.11 | 0.03 | 0.01 | 0.03 | 0.01 | 0.02 | 0.01 | 2.056 | 0.006 | 0.24 | 11.9 |
| 3.9 | 4.51 | 4.31 | 4.56 | 0.21 | 0.16 | -0.16 | 0.11 | 0.04 | 0.09 | 0.03 | 0.07 | 0.01 | 2.112 | 0.019 | 0.74 | 12.8 |
| 4.0 | 4.78 | 4.59 | 4.92 | 0.25 | 0.20 | -0.23 | 0.30 | 0.17 | 0.37 | 0.06 | 0.23 | -0.05 | 2.183 | 0.064 | 2.61 | 13.8 |
| 4.1 | 4.96 | 4.79 | 4.97 | 0.29 | 0.00 | -0.26 | 0.61 | 0.44 | 0.91 | 0.10 | 0.46 | -0.14 | 2.220 | 0.147 | 6.12 | 14.6 |
| 4.2 | 5.11 | 4.95 | 4.79 | 0.40 | -0.41 | -0.27 | 0.92 | 0.68 | 1.16 | 0.16 | 0.42 | -0.30 | 2.235 | 0.206 | 8.78 | 15.0 |
| 4.3 | 5.39 | 5.18 | 4.89 | 0.51 | -0.66 | -0.07 | 1.51 | 1.11 | 1.35 | 0.46 | -0.06 | -0.49 | 2.288 | 0.289 | 12.62 | 16.0 |
| 4.4 | 4.84 | 5.15 | 4.76 | 0.22 | -0.32 | 0.23 | 2.53 | 1.84 | 1.95 | 0.82 | -0.53 | -0.39 | 2.266 | 0.465 | 20.74 | 16.9 |
| 4.5 | 3.76 | 4.49 | 4.14 | -0.23 | 0.16 | 0.23 | 2.48 | 2.55 | 2.16 | 0.84 | -0.45 | -0.14 | 2.111 | 0.567 | 25.88 | 15.9 |
| 4.6 | 3.40 | 3.42 | 3.83 | -0.59 | 0.33 | 0.19 | 1.84 | 2.33 | 1.88 | 0.55 | -0.19 | -0.12 | 1.953 | 0.516 | 24.08 | 13.6 |
| 4.7 | 3.70 | 3.39 | 3.89 | -0.59 | 0.34 | 0.20 | 1.44 | 1.45 | 1.70 | 0.14 | 0.07 | 0.03 | 1.953 | 0.392 | 18.69 | 12.0 |
| 4.8 | 4.02 | 3.89 | 4.10 | -0.44 | 0.20 | 0.00 | 1.61 | 1.39 | 1.79 | -0.05 | 0.23 | 0.06 | 2.039 | 0.392 | 19.05 | 13.1 |
| 4.9 | 3.95 | 4.04 | 4.07 | -0.27 | 0.03 | -0.04 | 1.94 | 1.68 | 2.20 | -0.13 | 0.30 | -0.05 | 2.060 | 0.470 | 23.36 | 14.0 |
| 5.0 | 3.85 | 4.01 | 3.72 | -0.12 | -0.13 | -0.04 | 1.93 | 1.93 | 2.39 | -0.12 | 0.26 | -0.15 | 2.030 | 0.513 | 25.98 | 14.1 |
| 5.1 | 3.97 | 3.91 | 3.51 | -0.01 | -0.26 | 0.09 | 2.25 | 2.18 | 2.39 | -0.04 | 0.17 | -0.23 | 2.027 | 0.561 | 28.99 | 14.5 |
| 5.2 | 3.50 | 3.63 | 3.24 | -0.02 | -0.34 | 0.21 | 2.68 | 2.44 | 2.57 | 0.11 | -0.06 | -0.13 | 1.969 | 0.651 | 34.30 | 14.8 |
| 5.3 | 2.91 | 3.23 | 2.73 | -0.15 | -0.15 | 0.20 | 2.44 | 2.50 | 2.33 | 0.17 | -0.26 | -0.03 | 1.841 | 0.658 | 35.32 | 13.4 |
| 5.4 | 2.88 | 2.90 | 2.77 | -0.27 | 0.03 | 0.16 | 2.05 | 2.31 | 1.89 | 0.07 | -0.23 | 0.01 | 1.785 | 0.583 | 31.92 | 11.9 |
| 5.5 | 3.02 | 2.83 | 3.03 | -0.28 | 0.19 | 0.15 | 2.00 | 2.07 | 1.83 | -0.05 | -0.14 | 0.01 | 1.805 | 0.545 | 30.37 | 11.6 |
| 5.6 | 2.96 | 2.81 | 3.09 | -0.22 | 0.20 | 0.17 | 2.16 | 2.04 | 2.14 | -0.15 | 0.11 | 0.06 | 1.816 | 0.582 | 33.05 | 12.1 |
| 5.7 | 2.68 | 2.64 | 2.61 | -0.12 | -0.01 | 0.12 | 2.14 | 1.97 | 2.32 | -0.23 | 0.15 | 0.14 | 1.739 | 0.617 | 35.63 | 11.7 |
| 5.8 | 2.49 | 2.60 | 2.29 | 0.02 | -0.03 | 0.02 | 1.89 | 1.73 | 1.83 | -0.21 | 0.04 | 0.18 | 1.661 | 0.547 | 32.17 | 10.0 |
| 5.9 | 2.58 | 2.71 | 2.56 | 0.08 | 0.01 | -0.07 | 1.56 | 1.66 | 1.52 | -0.13 | 0.05 | 0.15 | 1.684 | 0.469 | 28.02 | 9.3 |
| 6.0 | 2.88 | 2.70 | 2.73 | 0.13 | 0.00 | -0.14 | 1.51 | 1.65 | 1.57 | -0.07 | 0.09 | 0.09 | 1.726 | 0.456 | 27.73 | 9.7 |
| 6.1 | 3.04 | 2.71 | 2.77 | 0.12 | -0.03 | -0.18 | 1.72 | 1.58 | 1.60 | 0.00 | 0.12 | 0.00 | 1.748 | 0.466 | 28.84 | 10.0 |
| 6.2 | 2.96 | 2.74 | 2.80 | 0.12 | -0.10 | -0.18 | 1.91 | 1.53 | 1.64 | 0.02 | 0.16 | -0.10 | 1.752 | 0.483 | 30.36 | 10.2 |
| 6.3 | 2.84 | 2.81 | 2.79 | 0.15 | -0.24 | -0.14 | 2.00 | 1.48 | 1.71 | 0.06 | 0.13 | -0.20 | 1.749 | 0.495 | 31.59 | 10.4 |
| 6.4 | 2.71 | 2.92 | 2.74 | 0.17 | -0.33 | -0.05 | 2.07 | 1.50 | 1.76 | 0.17 | -0.07 | -0.29 | 1.746 | 0.508 | 32.96 | 10.5 |
| 6.5 | 2.49 | 3.03 | 2.64 | 0.11 | -0.15 | 0.11 | 2.11 | 1.59 | 1.80 | 0.29 | -0.27 | -0.32 | 1.732 | 0.530 | 34.89 | 10.7 |
| 6.6 | 2.22 | 3.05 | 2.51 | -0.01 | 0.02 | 0.22 | 1.96 | 1.87 | 1.75 | 0.39 | -0.20 | -0.24 | 1.701 | 0.546 | 36.55 | 10.6 |
| 6.7 | 2.14 | 2.70 | 2.43 | -0.24 | 0.07 | 0.31 | 1.65 | 2.03 | 1.60 | 0.43 | -0.15 | -0.13 | 1.646 | 0.535 | 36.35 | 9.9 |
| 6.8 | 2.27 | 2.47 | 2.49 | -0.44 | 0.13 | 0.26 | 1.40 | 1.80 | 1.44 | 0.24 | -0.09 | 0.01 | 1.624 | 0.476 | 32.80 | 9.0 |
| 6.9 | 2.50 | 2.48 | 2.64 | -0.42 | 0.15 | 0.20 | 1.35 | 1.58 | 1.40 | 0.03 | 0.03 | 0.01 | 1.653 | 0.437 | 30.57 | 8.6 |
| 7.0 | 2.56 | 2.61 | 2.69 | -0.35 | 0.04 | 0.18 | 1.44 | 1.43 | 1.47 | -0.06 | 0.11 | 0.04 | 1.675 | 0.432 | 30.66 | 8.8 |
| 7.1 | 2.55 | 2.77 | 2.69 | -0.31 | -0.02 | 0.16 | 1.39 | 1.42 | 1.40 | -0.13 | 0.07 | 0.01 | 1.686 | 0.416 | 29.93 | 8.7 |
| 7.2 | 2.71 | 2.98 | 2.92 | -0.22 | -0.07 | 0.21 | 1.28 | 1.47 | 1.33 | -0.17 | 0.04 | 0.05 | 1.739 | 0.391 | 28.56 | 9.1 |
| 7.3 | 2.97 | 3.09 | 3.24 | -0.18 | -0.03 | 0.15 | 1.41 | 1.77 | 1.61 | -0.17 | -0.03 | 0.10 | 1.815 | 0.439 | 32.50 | 10.5 |
| 7.4 | 3.09 | 2.94 | 3.09 | -0.14 | 0.03 | 0.13 | 1.69 | 1.94 | 2.15 | -0.22 | 0.00 | 0.03 | 1.822 | 0.528 | 39.63 | 11.6 |
| 7.5 | 3.04 | 2.97 | 2.71 | 0.01 | -0.01 | 0.24 | 1.99 | 1.99 | 2.13 | -0.19 | 0.04 | 0.00 | 1.797 | 0.567 | 43.08 | 11.8 |
| 7.6 | 2.95 | 3.07 | 2.89 | -0.01 | 0.00 | 0.36 | 2.38 | 2.44 | 2.28 | 0.02 | -0.02 | 0.17 | 1.840 | 0.643 | 49.56 | 13.2 |
| 7.7 | 2.34 | 2.35 | 2.30 | -0.33 | 0.13 | 0.21 | 2.92 | 3.16 | 2.98 | -0.02 | 0.08 | 0.41 | 1.753 | 0.862 | 67.26 | 15.7 |
| 7.8 | 1.18 | 1.08 | 1.12 | -0.23 | -0.07 | -0.04 | 2.60 | 2.65 | 2.54 | -0.47 | 0.26 | 0.37 | 1.407 | 0.923 | 72.96 | 15.2 |
| 7.9 | 0.90 | 1.00 | 0.96 | 0.19 | -0.21 | -0.09 | 1.40 | 1.50 | 1.39 | -0.38 | 0.07 | 0.24 | 1.155 | 0.618 | 49.52 | 8.4 |
| 8.0 | 1.47 | 1.42 | 1.47 | 0.22 | -0.13 | -0.10 | 0.76 | 0.97 | 0.81 | -0.12 | -0.01 | 0.19 | 1.252 | 0.338 | 27.37 | 3.7 |
| 8.1 | 1.91 | 1.81 | 1.91 | 0.14 | -0.08 | -0.12 | 0.63 | 0.72 | 0.62 | -0.01 | 0.00 | 0.13 | 1.390 | 0.235 | 19.33 | 3.7 |
| 8.2 | 2.23 | 2.18 | 2.28 | 0.05 | -0.08 | -0.10 | 0.56 | 0.65 | 0.60 | 0.02 | 0.03 | 0.07 | 1.508 | 0.200 | 16.59 | 4.7 |
| 8.3 | 2.54 | 2.43 | 2.53 | 0.00 | -0.10 | -0.05 | 0.59 | 0.71 | 0.65 | 0.00 | 0.04 | 0.05 | 1.595 | 0.205 | 17.25 | 5.9 |
| 8.4 | 2.76 | 2.62 | 2.78 | -0.04 | -0.14 | -0.02 | 0.67 | 0.72 | 0.72 | -0.03 | 0.06 | 0.06 | 1.662 | 0.212 | 18.03 | 6.8 |
| 8.5 | 2.97 | 2.85 | 2.97 | -0.04 | -0.22 | -0.01 | 0.78 | 0.81 | 0.89 | -0.07 | 0.05 | 0.09 | 1.728 | 0.239 | 20.63 | 7.8 |
| 8.6 | 3.11 | 2.98 | 3.04 | -0.01 | -0.28 | -0.02 | 0.97 | 0.97 | 1.06 | -0.10 | -0.05 | 0.11 | 1.768 | 0.282 | 24.58 | 8.6 |
| 8.7 | 3.17 | 3.04 | 3.07 | 0.03 | -0.25 | -0.05 | 1.13 | 1.09 | 1.17 | -0.09 | -0.14 | 0.14 | 1.787 | 0.316 | 27.84 | 9.1 |
| 8.8 | 3.20 | 3.10 | 3.14 | 0.01 | -0.21 | -0.09 | 1.27 | 1.17 | 1.25 | -0.08 | -0.22 | 0.11 | 1.806 | 0.340 | 30.34 | 9.6 |
| 8.9 | 3.20 | 3.17 | 3.21 | 0.03 | -0.13 | -0.09 | 1.39 | 1.27 | 1.39 | -0.12 | -0.26 | 0.11 | 1.824 | 0.370 | 33.37 | 10.1 |
| 9.0 | 3.21 | 3.20 | 3.20 | 0.09 | -0.07 | -0.11 | 1.48 | 1.38 | 1.54 | -0.09 | -0.26 | 0.09 | 1.834 | 0.400 | 36.47 | 10.5 |
| 9.1 | 3.19 | 3.22 | 3.15 | 0.07 | -0.01 | -0.09 | 1.61 | 1.48 | 1.66 | -0.04 | -0.27 | 0.08 | 1.837 | 0.431 | 39.74 | 10.8 |
| 9.2 | 3.10 | 3.24 | 3.06 | 0.06 | 0.05 | -0.11 | 1.65 | 1.53 | 1.72 | -0.05 | -0.24 | 0.11 | 1.826 | 0.447 | 41.71 | 10.8 |
| 9.3 | 3.13 | 3.33 | 3.03 | 0.08 | 0.08 | -0.18 | 1.59 | 1.62 | 1.71 | -0.05 | -0.21 | 0.10 | 1.833 | 0.446 | 42.07 | 10.9 |
| 9.4 | 3.25 | 3.38 | 3.06 | 0.12 | 0.13 | -0.21 | 1.66 | 1.76 | 1.74 | -0.02 | -0.18 | 0.02 | 1.856 | 0.464 | 44.18 | 11.4 |
| 9.5 | 3.24 | 3.39 | 3.04 | 0.10 | 0.13 | -0.20 | 1.79 | 1.98 | 1.76 | 0.05 | -0.11 | -0.05 | 1.862 | 0.495 | 47.69 | 11.7 |
| 9.6 | 3.28 | 3.22 | 3.12 | 0.06 | 0.11 | -0.14 | 1.82 | 2.13 | 1.74 | 0.07 | -0.09 | -0.10 | 1.861 | 0.509 | 49.48 | 11.9 |
| 9.7 | 3.32 | 3.13 | 3.22 | -0.01 | 0.09 | -0.08 | 1.98 | 2.11 | 1.88 | 0.09 | -0.05 | -0.10 | 1.873 | 0.531 | 52.17 | 12.2 |
| 9.8 | 3.26 | 3.11 | 3.16 | -0.06 | 0.05 | -0.05 | 2.06 | 2.11 | 1.98 | 0.04 | -0.07 | -0.07 | 1.865 | 0.549 | 54.55 | 12.4 |
| 9.9 | 3.29 | 3.18 | 3.22 | -0.08 | 0.07 | -0.03 | 2.10 | 2.16 | 1.98 | 0.00 | -0.09 | -0.06 | 1.880 | 0.553 | 55.49 | 12.6 |
| 10.0 | 3.32 | 3.14 | 3.29 | -0.08 | 0.06 | -0.02 | 2.22 | 2.30 | 2.15 | -0.05 | -0.11 | -0.03 | 1.896 | 0.586 | 59.39 | 13.1 |
| 10.1 | 3.33 | 3.09 | 3.23 | -0.05 | 0.10 | -0.04 | 2.31 | 2.31 | 2.25 | -0.10 | -0.15 | -0.01 | 1.893 | 0.605 | 61.91 | 13.3 |
| 10.2 | 3.39 | 3.14 | 3.30 | 0.00 | 0.19 | -0.05 | 2.44 | 2.35 | 2.32 | -0.12 | -0.17 | -0.03 | 1.914 | 0.620 | 64.06 | 13.8 |
| 10.3 | 3.43 | 3.23 | 3.34 | 0.02 | 0.35 | -0.01 | 2.66 | 2.49 | 2.58 | -0.11 | -0.11 | -0.05 | 1.942 | 0.664 | 69.29 | 14.7 |
| 10.4 | 3.35 | 3.19 | 3.16 | 0.07 | 0.42 | 0.03 | 3.02 | 2.74 | 2.80 | -0.15 | 0.19 | 0.04 | 1.943 | 0.734 | 77.35 | 15.5 |
| 10.5 | 2.98 | 3.05 | 2.98 | 0.12 | 0.11 | -0.06 | 3.23 | 2.89 | 2.85 | -0.08 | 0.40 | 0.09 | 1.903 | 0.786 | 83.66 | 15.8 |
| 10.6 | 2.71 | 2.88 | 2.90 | 0.08 | -0.14 | -0.11 | 3.15 | 3.04 | 2.84 | -0.07 | 0.26 | 0.05 | 1.866 | 0.807 | 86.71 | 15.9 |
| 10.7 | 2.59 | 2.65 | 2.93 | 0.16 | -0.15 | -0.14 | 3.04 | 3.05 | 2.89 | -0.13 | 0.07 | 0.06 | 1.840 | 0.813 | 88.20 | 15.7 |
| 10.8 | 2.62 | 2.56 | 2.94 | 0.24 | -0.08 | -0.22 | 3.07 | 2.97 | 3.16 | 0.00 | 0.08 | 0.01 | 1.843 | 0.831 | 90.99 | 16.0 |
| 10.9 | 2.46 | 2.50 | 2.57 | 0.13 | -0.21 | -0.22 | 3.13 | 2.96 | 3.40 | 0.06 | 0.06 | -0.10 | 1.810 | 0.874 | 96.55 | 16.4 |
| 11.0 | 2.42 | 2.50 | 2.25 | 0.15 | -0.21 | -0.18 | 3.09 | 2.91 | 3.21 | 0.00 | -0.13 | -0.13 | 1.772 | 0.867 | 96.62 | 16.0 |
| 11.1 | 2.35 | 2.54 | 2.24 | 0.19 | -0.09 | -0.18 | 3.16 | 2.98 | 3.07 | 0.07 | -0.22 | -0.20 | 1.769 | 0.867 | 97.58 | 16.0 |
| 11.2 | 2.23 | 2.52 | 2.22 | 0.15 | 0.04 | -0.08 | 3.15 | 3.09 | 3.04 | 0.09 | -0.19 | -0.23 | 1.759 | 0.880 | 99.84 | 16.1 |
| 11.3 | 2.22 | 2.50 | 2.21 | 0.20 | 0.05 | -0.07 | 3.08 | 3.22 | 2.98 | 0.12 | -0.13 | -0.20 | 1.756 | 0.881 | 100.88 | 16.1 |
| 11.4 | 2.25 | 2.34 | 2.33 | 0.18 | 0.07 | -0.05 | 3.21 | 3.48 | 3.02 | 0.30 | -0.15 | -0.27 | 1.772 | 0.913 | 105.54 | 16.7 |
| 11.5 | 2.09 | 1.95 | 2.30 | -0.08 | 0.15 | 0.07 | 3.29 | 3.43 | 3.22 | 0.33 | -0.15 | -0.26 | 1.739 | 0.953 | 111.05 | 17.3 |
| 11.6 | 2.01 | 1.94 | 2.18 | -0.14 | 0.19 | 0.09 | 3.28 | 3.24 | 3.37 | 0.15 | -0.05 | -0.22 | 1.721 | 0.958 | 112.65 | 17.3 |
| 11.7 | 1.94 | 1.96 | 1.98 | -0.08 | 0.16 | 0.16 | 3.32 | 3.32 | 3.50 | 0.08 | 0.03 | -0.20 | 1.713 | 0.987 | 117.05 | 17.8 |
| 11.8 | 1.85 | 1.82 | 1.68 | -0.06 | 0.08 | 0.20 | 3.37 | 3.39 | 3.48 | 0.10 | 0.05 | -0.13 | 1.679 | 1.017 | 121.62 | 18.3 |
| 11.9 | 1.72 | 1.67 | 1.54 | -0.09 | 0.05 | 0.21 | 3.43 | 3.40 | 3.29 | 0.08 | 0.00 | -0.05 | 1.643 | 1.027 | 123.85 | 18.3 |
| 12.0 | 1.56 | 1.53 | 1.53 | -0.06 | 0.10 | 0.17 | 3.39 | 3.33 | 3.19 | 0.05 | -0.02 | 0.02 | 1.610 | 1.026 | 124.80 | 18.1 |
| 12.1 | 1.50 | 1.49 | 1.53 | -0.06 | 0.13 | 0.12 | 3.35 | 3.27 | 3.17 | 0.09 | 0.05 | 0.07 | 1.597 | 1.022 | 125.28 | 18.0 |
| 12.2 | 1.42 | 1.43 | 1.50 | -0.13 | 0.07 | 0.04 | 3.34 | 3.26 | 3.17 | 0.08 | 0.09 | 0.08 | 1.583 | 1.028 | 127.11 | 18.1 |
| 12.3 | 1.35 | 1.38 | 1.47 | -0.14 | 0.01 | -0.02 | 3.35 | 3.24 | 3.21 | -0.01 | 0.08 | 0.03 | 1.574 | 1.038 | 129.37 | 18.3 |
| 12.4 | 1.22 | 1.31 | 1.36 | -0.08 | -0.03 | -0.03 | 3.37 | 3.22 | 3.21 | -0.07 | 0.01 | -0.02 | 1.551 | 1.053 | 132.40 | 18.6 |
| 12.5 | 1.09 | 1.27 | 1.32 | 0.00 | 0.01 | -0.03 | 3.29 | 3.20 | 3.15 | -0.04 | -0.05 | -0.06 | 1.527 | 1.051 | 133.19 | 18.5 |
| 12.6 | 1.06 | 1.25 | 1.34 | 0.01 | 0.06 | 0.01 | 3.21 | 3.22 | 3.19 | 0.02 | -0.05 | -0.11 | 1.524 | 1.052 | 134.37 | 18.5 |
| 12.7 | 1.02 | 1.16 | 1.23 | -0.01 | 0.10 | 0.07 | 3.23 | 3.27 | 3.27 | 0.04 | -0.05 | -0.12 | 1.514 | 1.076 | 138.48 | 19.0 |
| 12.8 | 0.90 | 1.04 | 1.13 | -0.03 | 0.16 | 0.10 | 3.21 | 3.25 | 3.20 | 0.04 | -0.01 | -0.08 | 1.484 | 1.084 | 140.69 | 19.2 |
| 12.9 | 0.83 | 0.99 | 1.18 | -0.05 | 0.18 | 0.11 | 3.15 | 3.21 | 3.26 | 0.05 | 0.09 | -0.08 | 1.477 | 1.086 | 142.01 | 19.3 |
| 13.0 | 0.76 | 0.92 | 0.99 | -0.08 | 0.10 | 0.15 | 3.10 | 3.23 | 3.42 | 0.04 | 0.17 | -0.06 | 1.460 | 1.114 | 146.73 | 19.9 |
| 13.1 | 0.72 | 0.82 | 0.75 | -0.08 | 0.00 | 0.16 | 3.04 | 3.21 | 3.34 | 0.02 | 0.14 | -0.01 | 1.423 | 1.124 | 149.20 | 20.2 |
| 13.2 | 0.69 | 0.74 | 0.66 | -0.10 | 0.00 | 0.15 | 3.00 | 3.19 | 3.22 | 0.01 | 0.09 | 0.05 | 1.398 | 1.122 | 150.12 | 20.2 |
| 13.3 | 0.67 | 0.62 | 0.59 | -0.11 | 0.01 | 0.10 | 3.00 | 3.17 | 3.14 | -0.04 | 0.10 | 0.07 | 1.378 | 1.127 | 151.91 | 20.4 |
| 13.4 | 0.59 | 0.52 | 0.54 | -0.07 | -0.03 | 0.07 | 2.99 | 3.08 | 3.06 | -0.08 | 0.11 | 0.06 | 1.350 | 1.128 | 153.21 | 20.5 |
| 13.5 | 0.52 | 0.50 | 0.54 | -0.02 | -0.06 | 0.07 | 2.96 | 3.01 | 3.01 | -0.07 | 0.07 | 0.04 | 1.334 | 1.122 | 153.55 | 20.4 |
| 13.6 | 0.46 | 0.46 | 0.50 | 0.00 | -0.05 | 0.07 | 2.91 | 3.00 | 3.02 | -0.04 | 0.03 | 0.06 | 1.321 | 1.128 | 155.43 | 20.7 |
| 13.7 | 0.42 | 0.37 | 0.41 | -0.02 | -0.04 | 0.05 | 2.87 | 2.95 | 3.01 | -0.01 | 0.03 | 0.05 | 1.299 | 1.134 | 157.46 | 20.9 |
| 14.0 | 0.26 | 0.27 | 0.15 | -0.04 | 0.00 | 0.05 | 2.78 | 2.84 | 2.92 | -0.04 | 0.00 | 0.06 | 1.241 | 1.146 | 162.66 | 21.7 |
| 14.5 | 0.02 | -0.01 | -0.06 | 0.04 | 0.00 | -0.04 | 2.55 | 2.69 | 2.58 | -0.06 | 0.00 | 0.06 | 1.138 | 1.144 | 168.16 | 22.6 |
| 15.0 | -0.26 | -0.32 | -0.27 | 0.02 | -0.03 | 0.00 | 2.30 | 2.32 | 2.28 | 0.03 | 0.04 | 0.04 | 1.009 | 1.140 | 173.26 | 24.4 |
| 15.5 | -0.25 | -0.39 | -0.32 | -0.01 | -0.04 | -0.01 | 1.96 | 1.93 | 1.93 | 0.03 | 0.01 | -0.02 | 0.907 | 1.070 | 168.04 | 24.1 |
| 16.0 | -0.39 | -0.36 | -0.29 | -0.03 | -0.02 | 0.00 | 1.75 | 1.62 | 1.71 | -0.03 | -0.01 | 0.03 | 0.832 | 1.019 | 165.29 | 24.3 |
| 16.5 | -0.32 | -0.31 | -0.33 | 0.04 | 0.01 | -0.01 | 1.44 | 1.42 | 1.48 | -0.05 | -0.01 | 0.00 | 0.762 | 0.949 | 158.69 | 23.9 |
| 17.0 | -0.23 | -0.23 | -0.25 | 0.02 | 0.00 | -0.02 | 1.23 | 1.23 | 1.23 | 0.02 | 0.01 | 0.00 | 0.714 | 0.863 | 148.73 | 22.5 |
| 17.5 | -0.20 | -0.24 | -0.20 | 0.02 | -0.01 | -0.02 | 1.26 | 1.24 | 1.29 | -0.04 | 0.00 | 0.01 | 0.732 | 0.864 | 153.24 | 21.9 |
| 18.0 | -0.13 | -0.08 | -0.12 | 0.00 | 0.00 | 0.00 | 1.15 | 1.16 | 1.15 | 0.04 | 0.00 | -0.03 | 0.724 | 0.797 | 145.32 | 19.7 |
| 18.5 | -0.14 | -0.12 | -0.14 | 0.01 | 0.01 | 0.01 | 0.92 | 0.88 | 0.88 | 0.01 | 0.01 | 0.00 | 0.622 | 0.720 | 135.10 | 21.0 |
| 19.0 | -0.09 | -0.07 | -0.09 | 0.00 | 0.00 | 0.00 | 0.88 | 0.89 | 0.90 | 0.00 | 0.01 | -0.01 | 0.637 | 0.700 | 134.87 | 19.6 |
| 19.5 | -0.05 | -0.04 | -0.06 | 0.00 | -0.01 | 0.02 | 0.77 | 0.80 | 0.78 | 0.01 | 0.00 | -0.01 | 0.606 | 0.645 | 127.38 | 19.1 |
| 20.0 | -0.03 | -0.03 | -0.04 | 0.00 | -0.01 | 0.00 | 0.73 | 0.74 | 0.72 | 0.02 | -0.01 | 0.00 | 0.591 | 0.619 | 125.48 | 18.9 |
| 20.5 | -0.02 | -0.03 | -0.02 | -0.01 | 0.00 | 0.01 | 0.66 | 0.67 | 0.66 | 0.01 | -0.02 | 0.00 | 0.564 | 0.585 | 121.51 | 19.1 |
| 21.0 | -0.01 | -0.02 | 0.00 | 0.00 | 0.00 | 0.00 | 0.58 | 0.59 | 0.58 | 0.01 | -0.01 | 0.01 | 0.534 | 0.546 | 116.13 | 19.4 |
| 21.5 | 0.03 | 0.02 | 0.03 | -0.01 | 0.01 | 0.00 | 0.51 | 0.50 | 0.49 | 0.00 | 0.00 | 0.00 | 0.513 | 0.486 | 105.83 | 18.8 |
| 22.0 | 0.06 | 0.07 | 0.07 | 0.00 | 0.00 | 0.01 | 0.44 | 0.43 | 0.43 | -0.01 | 0.00 | 0.01 | 0.502 | 0.431 | 96.02 | 17.8 |
| 22.5 | 0.11 | 0.11 | 0.11 | 0.00 | 0.01 | 0.00 | 0.38 | 0.38 | 0.37 | -0.01 | 0.00 | 0.00 | 0.499 | 0.376 | 85.71 | 16.4 |
| 23.0 | 0.15 | 0.15 | 0.17 | 0.00 | 0.01 | 0.00 | 0.33 | 0.33 | 0.33 | 0.00 | 0.01 | 0.00 | 0.511 | 0.323 | 75.27 | 14.4 |
| 23.5 | 0.19 | 0.19 | 0.19 | 0.00 | 0.00 | 0.00 | 0.30 | 0.30 | 0.30 | -0.01 | 0.01 | 0.00 | 0.521 | 0.286 | 68.15 | 13.0 |
| 24.0 | 0.23 | 0.23 | 0.22 | 0.01 | 0.00 | 0.00 | 0.26 | 0.27 | 0.26 | 0.00 | 0.00 | 0.00 | 0.534 | 0.245 | 59.61 | 11.5 |
| 24.5 | 0.26 | 0.26 | 0.26 | 0.00 | 0.00 | 0.00 | 0.23 | 0.23 | 0.23 | 0.00 | 0.00 | 0.01 | 0.552 | 0.209 | 52.00 | 10.0 |
| 25.0 | 0.29 | 0.29 | 0.29 | 0.00 | 0.00 | 0.00 | 0.21 | 0.21 | 0.21 | 0.00 | 0.00 | 0.00 | 0.568 | 0.182 | 46.13 | 8.8 |

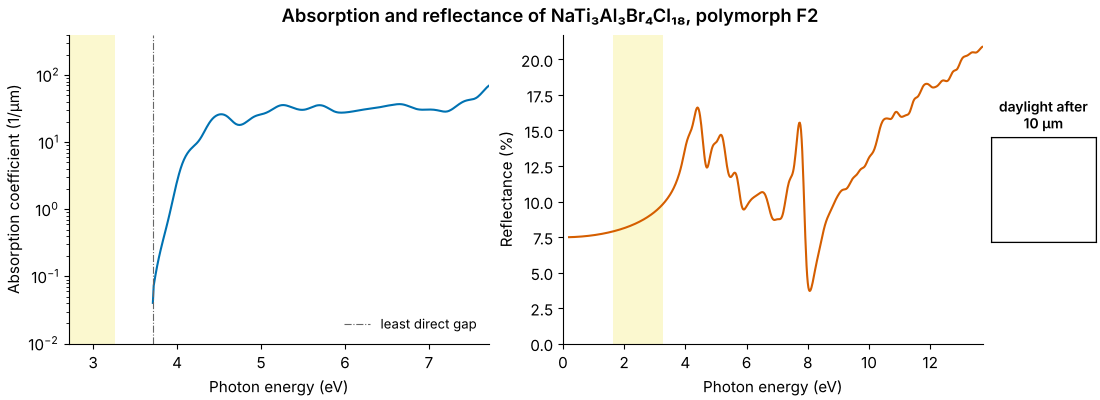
Ordering F2-411 (P1). The absorption coefficient of the mean permittivity (left), and the reflectance face on as a mean over polarisations, smoothed by 0.05 eV (middle), moved up by 0.91 eV to HSE06's gap. Yellow marks the visible range. The square is the colour of daylight after 10 µm of the crystal, with no loss to reflection.

Daylight that has passed 10 µm of the crystal has the CIELAB coordinates L* 100, a* 0, b* 0, which is colourless. With no shift it has L* 100, a* -8, b* 15, which is pale yellow-green. Daylight and the eye are the CIE's standards, D65 and the observer of 1931. Excitons, which are left out, absorb below the gap, and so could colour it.

These are the most prominent peaks of the mean ε₂ between bands below 14 eV, after smoothing by 0.1 eV. The shares are those of the transitions within 0.25 eV of each, by the shells on which they start and end.

| Energy (eV) | ε₂ | Largest shares |
| --- | --- | --- |
| 4.50 | 2.12 | Br p → Ti d 48% and Cl p → Ti d 37% |
| 5.22 | 2.40 | Cl p → Ti d 49% and Br p → Ti d 31% |
| 7.70 | 2.61 | Cl p → Ti d 52% and Cl p → Cl p 8% |
| 11.80 | 3.38 | Cl p → Cl p 19% and Cl p → Al p 9% |

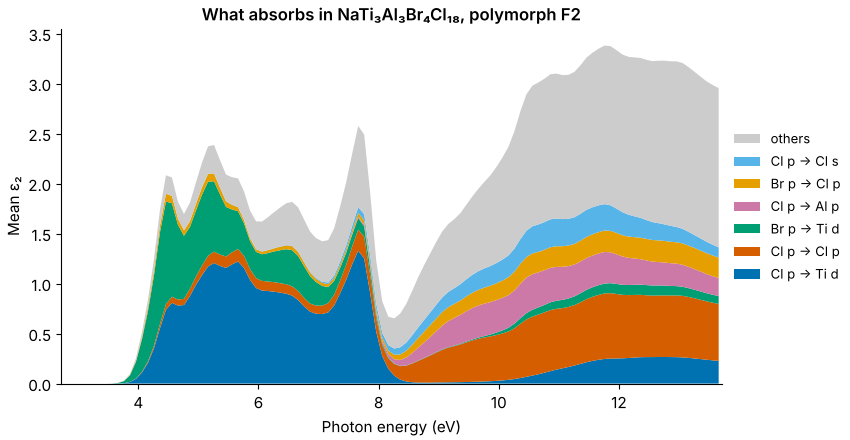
Ordering F2-411 (P1). The mean ε₂, moved up by 0.91 eV to HSE06's gap, smoothed by 0.1 eV and split by the shells on which its transitions start and end. The shares are those at the coarser mesh's points, by the states' weights in the atoms' spheres.

#### Energy loss and films

A fast electron loses energy in proportion to −Im(1/ε), which peaks at a plasmon, where ε₁ passes through zero. A peak at which ε₁ stays far from zero comes from transitions between bands, and the main plasmon can lie above the range shown. Local fields, which are left out, move such peaks, and transitions above 30 eV count here only by their static part.

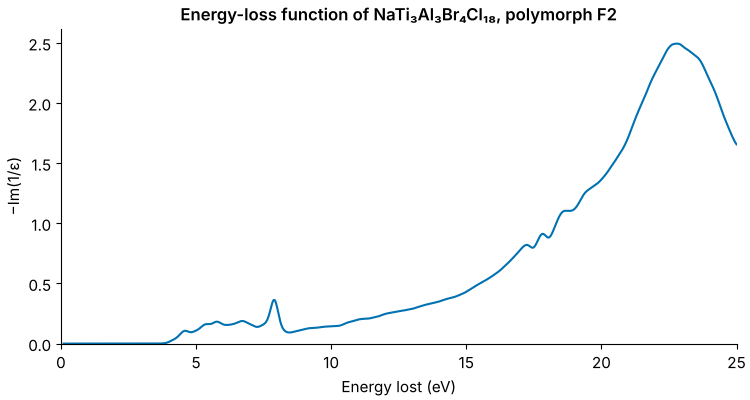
Ordering F2-411 (P1). The loss function of the mean permittivity, as fast electrons would see it at small angles, moved up by 0.91 eV to HSE06's gap, smoothed by 0.1 eV.

| Peak (eV) | −Im(1/ε) | ε₁ there | ε₂ there |
| --- | --- | --- | --- |
| 7.90 | 0.36 | 0.95 | 1.43 |
| 22.80 | 2.49 | 0.14 | 0.35 |

A free-standing film of thickness d passes the share |(1 − r²) e^(iδ) / (1 − r² e^(2iδ))|² of the light, with r = (√ε − 1)/(√ε + 1) and δ = 2π √ε d/λ. The table gives it in %, for the mean permittivity.

| Wavelength (nm) | 50 nm | 200 nm | 1000 nm |
| --- | --- | --- | --- |
| 193 | 17.0 | 0.1 | 0.0 |
| 248 | 22.9 | 0.4 | 0.0 |
| 355 | 66.3 | 84.4 | 99.9 |
| 405 | 68.9 | 92.3 | 77.0 |
| 486 | 73.8 | 70.7 | 71.1 |
| 589 | 79.2 | 85.9 | 94.8 |
| 656 | 82.1 | 97.0 | 72.7 |
| 1064 | 91.8 | 78.6 | 79.5 |
| 1550 | 95.9 | 74.2 | 83.3 |
| 2500 | 98.3 | 82.7 | 75.7 |

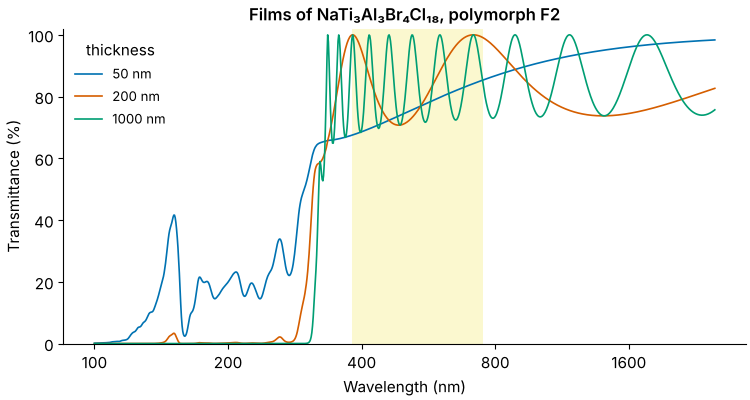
Ordering F2-411 (P1). The transmittance of free-standing films of fine grains, with their interference fringes, moved up by 0.91 eV to HSE06's gap. Yellow marks the visible range.

#### Refractive index

Under the gap the principal indices are the roots of the tensor's eigenvalues, and the birefringence is the greatest less the least. The lattice's part, which lowers the index in the infrared, is left out.

| Wavelength (nm) | Least | Middle | Greatest | Mean | Birefringence |
| --- | --- | --- | --- | --- | --- |
| 355 | 1.914 | 1.971 | 1.981 | 1.955 | 0.068 |
| 405 | 1.855 | 1.892 | 1.902 | 1.883 | 0.047 |
| 486 | 1.811 | 1.838 | 1.848 | 1.832 | 0.036 |
| 589 | 1.785 | 1.807 | 1.816 | 1.803 | 0.031 |
| 656 | 1.776 | 1.796 | 1.805 | 1.792 | 0.029 |
| 1064 | 1.753 | 1.770 | 1.778 | 1.767 | 0.025 |
| 1550 | 1.746 | 1.762 | 1.770 | 1.759 | 0.024 |
| 2500 | 1.742 | 1.758 | 1.766 | 1.755 | 0.024 |
| 5000 | 1.741 | 1.756 | 1.764 | 1.754 | 0.024 |

The Abbe number is (n₅₈₉ − 1)/(n₄₈₆ − n₆₅₆) = 0.8029/0.04011 = 20. Infrared phonons and excitons, which are missing, would both lower it.

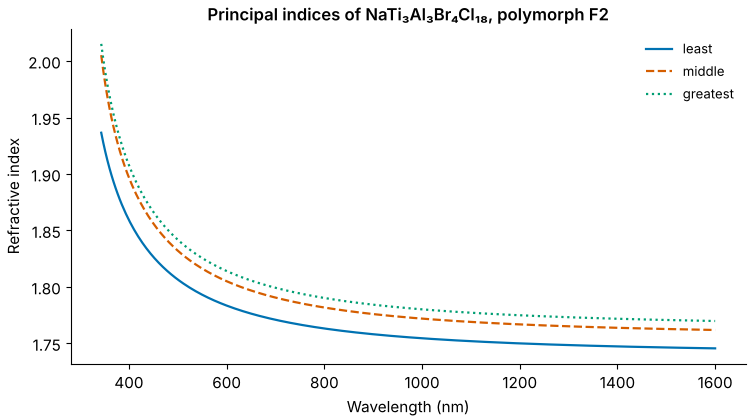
Ordering F2-411 (P1). The three principal refractive indices where the crystal doesn't absorb by direct transitions, moved up by 0.91 eV to HSE06's gap. The lattice's part is left out.

Up to 2.78 eV the mean permittivity fits Sellmeier's form n² = 2.0735 + 1.0000 λ²/(λ² − 0.05223), with λ in µm, and misses by 2.1e-04 as a root mean square. From it come the group index, n − λ dn/dλ, and the dispersion of the group velocity, λ³/(2πc²) d²n/dλ². The lattice's part, which turns the dispersion negative in the infrared, is left out.

| Wavelength (nm) | Index | Group index | Dispersion (fs²/mm) |
| --- | --- | --- | --- |
| 486 | 1.832 | 2.031 | 690 |
| 589 | 1.803 | 1.919 | 440 |
| 656 | 1.792 | 1.880 | 357 |
| 1064 | 1.767 | 1.796 | 172 |
| 1550 | 1.759 | 1.772 | 109 |
| 2500 | 1.756 | 1.760 | 65 |

#### Excitons

The band structure's run gave the edges' curvatures along x, y and z, as inverse masses in units of the free electron's: 0.462, 0.021, 0.010 for holes and 0.231, 0.000, 0.000 for electrons. Their means are 0.164 and 0.077, so the reduced mass is μ = 1/(0.164 + 0.077) = 4.144. With the electronic permittivity ε = 3.07, the hydrogen model binds an exciton by 13.606 eV × μ/ε² = 5969 meV, at a radius of 0.529 Å × ε/μ = 0.4 Å. That radius is under 8 Å, the least at which the model is trusted here, so the number only says that the exciton is tightly bound.

#### As a solar absorber

A film of thickness d with a mirror behind it absorbs the share 1 − exp(−2αd) of each energy in the standard spectrum AM1.5G (ASTM G173, 1000 W/m²), which gives its short-circuit current J. Its dark current is taken as the emission of a perfect absorber with its gap of 3.7114 eV, without spin–orbit coupling, at 300 K: J₀ = 2πq (kT)³ (x² + 2x + 2) exp(−x)/(h³c²) = 2.56e-56 mA/cm², with q the electron's charge and x the gap over kT. So a weak edge lowers the current, and isn't allowed to raise the open-circuit voltage, V = kT ln(J/J₀ + 1)/q. The efficiency is the greatest power on the diode's curve, J × V × the fill factor, over the sunlight's. All the sunlight above the gap would give 0.2 mA/cm² and 0.5%, which is Shockley and Queisser's limit. Defects, reflection and transport are left out.

| Thickness (nm) | J (mA/cm²) | Share of the light above the gap (%) | V (V) | Fill factor | Efficiency (%) |
| --- | --- | --- | --- | --- | --- |
| 50 | 0.01 | 5 | 3.184 | 0.953 | 0.0 |
| 100 | 0.01 | 9 | 3.200 | 0.953 | 0.0 |
| 200 | 0.03 | 15 | 3.215 | 0.953 | 0.1 |
| 500 | 0.05 | 30 | 3.232 | 0.954 | 0.2 |
| 1000 | 0.08 | 45 | 3.242 | 0.954 | 0.2 |
| 2000 | 0.10 | 62 | 3.251 | 0.954 | 0.3 |
| 5000 | 0.14 | 83 | 3.258 | 0.954 | 0.4 |

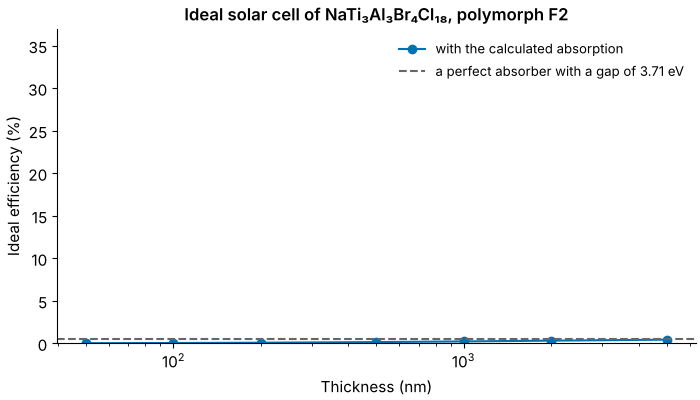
Ordering F2-411 (P1). An ideal solar cell's efficiency against the film's thickness, with two passes of the light and a perfect absorber's dark current.

#### Error bars

Each value was found again from the coarser mesh's spectrum, and with the gap raised by its own error bar. Its error bar is the root of the sum of the two changes' squares. That covers the sampling of the Brillouin zone alone. The last column has each value with r²SCAN+rVV10's own gap, and so shows how much it hangs on the functional. Neither covers excitons, local fields or the lattice's motion.

|  | Finer mesh | Coarser mesh | Gap raised by its error bar | ± | With no shift |
| --- | --- | --- | --- | --- | --- |
| Mean electronic permittivity after the shift | 3.073 | 3.074 | 3.073 | 0.000 | 3.327 |
| Least principal permittivity | 3.028 | 3.028 | 3.028 | 0.000 | 3.267 |
| Greatest principal permittivity | 3.110 | 3.110 | 3.110 | 0.000 | 3.374 |
| Mean index at 589 nm | 1.8029 | 1.8030 | 1.8028 | 0.0001 | 1.9129 |
| Birefringence at 589 nm without local fields | 0.0310 | 0.0309 | 0.0309 | 0.0000 | 0.0474 |
| Abbe number | 20.0 | 20.0 | 20.0 | 0.0 | 10.4 |
| Energy at which absorption first reaches 1 per µm (eV) | 3.924 | 3.922 | 3.924 | 0.002 | 3.036 |
| Absorption 0.5 eV above the least direct gap (1/µm) | 9.05 | 9.06 | 9.05 | 0.01 | 7.01 |
| Absorption 1 eV above the least direct gap (1/µm) | 18.42 | 18.44 | 18.42 | 0.02 | 14.63 |
| Ideal solar efficiency of a 500 nm film (%) | 0.15 | 0.15 | 0.15 | 0.00 | 4.41 |
| Ideal solar efficiency of a 2 µm film (%) | 0.32 | 0.33 | 0.32 | 0.00 | 5.71 |
| Solar limit of a perfect absorber with the same gap (%) | 0.52 | 0.52 | 0.52 | 0.00 | 7.10 |
| Reflectance at 589 nm (%) | 8.21 | 8.21 | 8.20 | 0.00 | 9.82 |

The error bar of HSE06's gaps is the 0.0008 eV between its two meshes, and covers the mesh alone.

### Ordering F2-799 (P1)

#### Set-up

The cell has 58 atoms, and these vectors in Å, which fix the axes x, y and z and all fractional coordinates: a₁ = (6.5263, 0.0000, 0.0000); a₂ = (1.5651, 16.4255, 0.0000); a₃ = (1.0042, 7.4886, 16.2565). The ground state is that of r²SCAN+rVV10 in VASP, at 600 eV on a 3×1×1 mesh, with 412 valence electrons.

```
       N       E                     dE             d eps       ncg     rms          rms(c)
DAV:   1    -0.549893798335E+03   -0.54989E+03   -0.10299E+01  1680   0.172E+01    0.765E+00
DAV:   2    -0.549575924753E+03    0.31787E+00   -0.21603E+00  1950   0.156E+01    0.601E+00
DAV:   3    -0.549170498448E+03    0.40543E+00   -0.45624E-01  1965   0.957E+00    0.351E+00
DAV:   4    -0.549171483446E+03   -0.98500E-03   -0.14916E-01  2025   0.240E+00    0.717E-01
DAV:   5    -0.549169703287E+03    0.17802E-02   -0.48377E-02  1950   0.158E+00    0.543E-01
DAV:   6    -0.549165386444E+03    0.43168E-02   -0.58576E-03  1965   0.715E-01    0.310E-01
DAV:   7    -0.549165169483E+03    0.21696E-03   -0.28425E-03  1935   0.145E-01    0.106E-01
DAV:   8    -0.549165159091E+03    0.10392E-04   -0.22622E-04  1665   0.941E-02    0.600E-02
DAV:   9    -0.549165133961E+03    0.25130E-04   -0.22852E-05  1020   0.610E-02    0.306E-02
DAV:  10    -0.549165124060E+03    0.99013E-05   -0.32645E-05   960   0.382E-02
   1 F= -.54916512E+03 E0= -.54916512E+03  d E =-.311787E-33
```

Its density was then held while many empty bands were found on other meshes. ε₂ is the sum of the squared dipoles of all the vertical transitions at each energy, broadened by Gaussians of 0.1 eV, since tetrahedra need too much memory in so large a cell. This treats electrons and holes as independent, so it has no excitons, no local fields and no transitions that need a phonon. These are the optical run's main settings.

```
ENCUT = 600
NBANDS = 679
ISMEAR = 0
SIGMA = 0.1
METAGGA = R2SCAN
LUSE_VDW = True
BPARAM = 11.95
CPARAM = 0.0093
ICHARG = 11
LOPTICS = True
OMEGAMAX = 120
NEDOS = 12001
CSHIFT = 1e-06
```

#### Convergence

On the 4×1×1 mesh VASP's real part begins with the static tensor:

```
  frequency dependent      REAL DIELECTRIC FUNCTION (independent particle, no local field effects) density-density
     E(ev)        X           Y           Z
    0.000000    3.365162    3.271204    3.292005
```

On the 5×2×2 mesh VASP's real part begins with the static tensor:

```
  frequency dependent      REAL DIELECTRIC FUNCTION (independent particle, no local field effects) density-density
     E(ev)        X           Y           Z
    0.000000    3.365068    3.270465    3.291754
```

| Mesh | Distinct points | Bands | Complete to (eV) | Least direct gap (eV) | ε₁(0) along x | Along y | Along z | Mean |
| --- | --- | --- | --- | --- | --- | --- | --- | --- |
| 4×1×1 | 3 | 720 | 25.27 | 2.842 | 3.365 | 3.271 | 3.292 | 3.309 |
| 5×2×2 | 12 | 720 | 25.24 | 2.842 | 3.365 | 3.270 | 3.291 | 3.309 |

A run is complete up to its top band's lowest level, measured from the valence top. VASP rounds the number of bands up to suit its processors, so two meshes can have unlike numbers. The finer mesh is the one used from here on. As a check, the static limit was also summed directly from the dipoles at the mesh's points, as ε = 1 + (8π e²/V) Σ w r²/ΔE, where r² is the squared dipole as a mean over x, y and z, with e² = 14.400 eV Å, V = 1742.67 Å³ and w each point's weight with its spins. That gives 3.309, against 3.309 from VASP. Up to 23 eV, where both runs are complete, this sum is 3.279 on the coarser mesh and 3.279 on the finer. The table shows how this sum and the oscillator strengths build up with the transitions' energy.

| Up to (eV) | ε₁(0) so far | Electrons' worth of strength |
| --- | --- | --- |
| 3 | 1.001 | 0.01 |
| 4 | 1.228 | 3.76 |
| 5 | 1.541 | 11.65 |
| 6 | 1.729 | 18.82 |
| 7 | 1.924 | 29.46 |
| 8 | 2.002 | 35.12 |
| 9 | 2.134 | 47.21 |
| 10 | 2.314 | 67.92 |
| 12 | 2.686 | 124.59 |
| 14 | 2.962 | 182.88 |
| 16 | 3.112 | 225.03 |
| 18 | 3.193 | 254.34 |
| 20 | 3.243 | 276.91 |
| 22 | 3.270 | 292.05 |
| 24 | 3.285 | 301.90 |
| 26 | 3.293 | 308.30 |
| 28 | 3.296 | 310.71 |
| 30 | 3.296 | 311.04 |
| all | 3.309 | 334.35 |

A complete set of bands would give about the cell's 412 electrons, so 78 are missing, all in transitions above 25.24 eV. One electron's strength at the energy ΔE adds (4π e² ħ²/mV)/ΔE² = 0.79 eV²/ΔE² to the static permittivity. So the permittivity here is too low, by at most 78 × 0.79/25.24² = 0.10, and by less as far as those transitions lie higher.

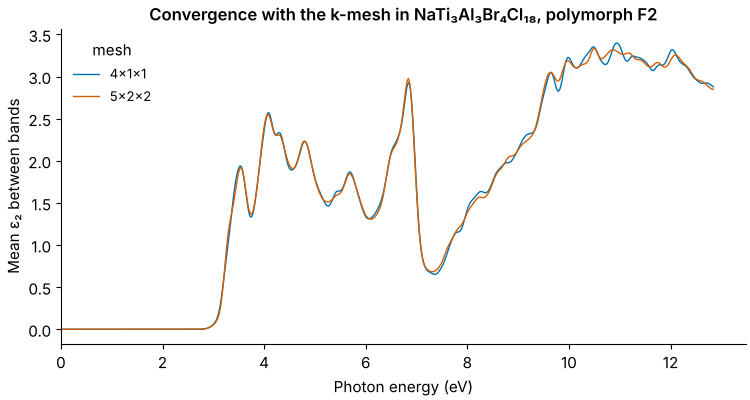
Ordering F2-799 (P1). The mean ε₂ of transitions between bands on each k-mesh, as calculated, with no shift and no further smoothing.

#### The gap

The band edges were sought on the finer mesh and in a further run at the held density, at Γ and at the band edges' own points. These are VASP's levels in eV round the gap, where the edges and the least direct gap lie.

```
 k-point     2 :       0.5000    0.0000    0.0000
  band No.  band energies     occupation
    205      -0.8243      2.00000
    206      -0.7990      2.00000
    207       2.0628      0.00000
    208       2.1167      0.00000
 k-point     1 :       0.0000    0.0000    0.0000
  band No.  band energies     occupation
    205      -0.9046      2.00000
    206      -0.8238      2.00000
    207       2.0184      0.00000
    208       2.0525      0.00000
```

So r²SCAN+rVV10 has the valence top at (0.5, 0, 0) and the conduction bottom at Γ, and its gap is 2.0184 − (-0.7990) = 2.817 eV. The least direct gap is 2.842 eV, at Γ.

A semilocal functional tends to make gaps too narrow, so the levels were calculated again in the hybrid HSE06. A gap needs fewer k-points than a spectrum does. It was run at 500 eV on a 3×1×1 mesh, with the band edges' own points added at no weight where the mesh lacks them. r²SCAN was run first with the same settings and no rVV10, to give the starting orbitals and a gap to compare with.

```
 k-point     3 :       0.5000    0.0000    0.0000
  band No.  band energies     occupation
    205      -0.8187      2.00000
    206      -0.7959      2.00000
    207       2.0661      0.00000
    208       2.1193      0.00000
 k-point     1 :       0.0000    0.0000    0.0000
  band No.  band energies     occupation
    205      -0.8994      2.00000
    206      -0.8182      2.00000
    207       2.0227      0.00000
    208       2.0563      0.00000
```

Its gap is 2.0227 − (-0.7959) = 2.819 eV, and its least direct gap among these few points 2.841 eV. The hybrid then took these settings and cycles.

```
ENCUT = 500
NBANDS = 240
GGA = PE
LHFCALC = True
HFSCREEN = 0.20787
PRECFOCK = Fast
```

```
       N       E                     dE             d eps       ncg     rms          rms(c)
DAV:   1    -0.304154623886E+03   -0.30415E+03   -0.65199E+00  2208   0.192E+01    0.109E+01
DAV:   2    -0.303918068209E+03    0.23656E+00   -0.77903E-01  2656   0.559E+00    0.138E+01
DAV:   3    -0.303941198429E+03   -0.23130E-01   -0.25541E-01  2640   0.316E+00    0.112E+01
DAV:   4    -0.303942418523E+03   -0.12201E-02   -0.35290E-02  2272   0.715E-01    0.853E+00
DAV:   5    -0.303933351327E+03    0.90672E-02   -0.70223E-03  1568   0.775E-01    0.639E+00
DAV:   6    -0.303934932379E+03   -0.15811E-02   -0.19106E-02  1888   0.351E-01    0.478E+00
DAV:   7    -0.303934233231E+03    0.69915E-03   -0.62219E-04  1056   0.332E-01    0.357E+00
DAV:   8    -0.303934108479E+03    0.12475E-03   -0.81822E-04   928   0.206E-01
   1 F= -.30393411E+03 E0= -.30393411E+03  d E =-.267241E-15
```

These are its levels at every point that was run.

```
 k-point     1 :       0.0000    0.0000    0.0000
  band No.  band energies     occupation
    205      -1.3858      2.00000
    206      -1.3098      2.00000
    207       2.4918      0.00000
    208       2.5269      0.00000
 k-point     2 :       0.3333    0.0000    0.0000
  band No.  band energies     occupation
    205      -1.3338      2.00000
    206      -1.2906      2.00000
    207       2.5342      0.00000
    208       2.5671      0.00000
 k-point     3 :       0.5000    0.0000    0.0000
  band No.  band energies     occupation
    205      -1.3116      2.00000
    206      -1.2400      2.00000
    207       2.5380      0.00000
    208       2.5950      0.00000
```

The valence top lies at (0.5, 0, 0) and the conduction bottom at Γ, so the gap is 2.4918 − (-1.2400) = 3.732 eV. Among these points the least direct gap is 3.778 eV, at (0.5, 0, 0). At the same settings the hybrid thus changes the gap by +0.913 eV. Those settings, with no rVV10, a lower cutoff and fewer points, take the gap from r²SCAN+rVV10's 2.817 to 2.819 eV, which no error bar here covers. Against the gap of the spectrum's own bands, HSE06's lies 3.7318 − 2.8174 = 0.9144 eV higher. Moving all their empty levels up by that puts their least direct gap at 2.842 + 0.914 = 3.76 eV.

For an error bar both were run again on a 2×1×1 mesh. First r²SCAN, then HSE06:

```
 k-point     2 :       0.5000    0.0000    0.0000
  band No.  band energies     occupation
    205      -0.8177      2.00000
    206      -0.7936      2.00000
    207       2.0660      0.00000
    208       2.1191      0.00000
 k-point     1 :       0.0000    0.0000    0.0000
  band No.  band energies     occupation
    205      -0.8981      2.00000
    206      -0.8173      2.00000
    207       2.0225      0.00000
    208       2.0563      0.00000
```

```
 k-point     2 :       0.5000    0.0000    0.0000
  band No.  band energies     occupation
    205      -1.3123      2.00000
    206      -1.2424      2.00000
    207       2.5386      0.00000
    208       2.5953      0.00000
 k-point     1 :       0.0000    0.0000    0.0000
  band No.  band energies     occupation
    205      -1.3864      2.00000
    206      -1.3104      2.00000
    207       2.4925      0.00000
    208       2.5275      0.00000
```

Here the gaps are 2.0225 − (-0.7936) = 2.816 eV and 2.4925 − (-1.2424) = 3.735 eV, so the hybrid's change is +0.919 eV. HSE06's gaps on the two meshes differ by |3.7318 − 3.7349| = 0.0031 eV.

Heavy atoms' orbitals make up part of the band edges, so r²SCAN was also run with spinors and spin–orbit coupling, self-consistently on a 2×1×1 mesh with the band edges' own points added. Without the coupling it gave edges that are already printed above. These are the edges with it, where each level holds one electron.

```
 k-point     2 :       0.5000    0.0000    0.0000
  band No.  band energies     occupation
    409      -0.7949      1.00000
    410      -0.7948      1.00000
    411      -0.7106      1.00000
    412      -0.7106      1.00000
    413       2.0686      0.00000
    414       2.0686      0.00000
    415       2.1237      0.00000
    416       2.1238      0.00000
 k-point     1 :       0.0000    0.0000    0.0000
  band No.  band energies     occupation
    409      -0.8828      1.00000
    410      -0.8828      1.00000
    411      -0.7492      1.00000
    412      -0.7492      1.00000
    413       2.0252      0.00000
    414       2.0252      0.00000
    415       2.0609      0.00000
    416       2.0609      0.00000
```

The gap goes from 2.0225 − (-0.7936) = 2.816 eV to 2.0252 − (-0.7106) = 2.736 eV, a change of -0.080 eV. Added to HSE06's gap, that gives 3.65 eV. The spectrum below leaves the coupling out.

#### Which transitions are allowed

A transition's oscillator strength along an axis is f = ΔE |r|² / (ħ²/2m), with r the dipole between its two states, read from VASP's file WAVEDER. It is added up over degenerate levels, for one spin. ħ²/2m is 3.810 eV Å². Here and below, physical constants are CODATA's. V1 is the highest filled band and C1 the lowest empty one. Here a transition counts as allowed if f reaches 0.05 along some axis, as forbidden if it stays under 0.001, and as weak in between. These are the lowest at the points of the further run, among those from at most the 11 highest filled bands to at most the 7 lowest empty ones, with r²SCAN+rVV10's own energies.

At Γ:

| ΔE (eV) | From | To | r² along x, y, z (Å²) | f along x | f along y | f along z | Kind |
| --- | --- | --- | --- | --- | --- | --- | --- |
| 2.842 | V1 (Br p 79% and Cl p 18%) | C1 (Ti d 89%) | 0.0000, 0.0007, 0.0000 | 0.0000 | 0.0006 | 0.0000 | forbidden |
| 2.876 | V1 (Br p 79% and Cl p 18%) | C2 (Ti d 88%) | 0.0002, 0.0000, 0.0001 | 0.0001 | 0.0000 | 0.0001 | forbidden |
| 2.910 | V1 (Br p 79% and Cl p 18%) | C3 (Ti d 90%) | 0.0000, 0.0051, 0.0002 | 0.0000 | 0.0039 | 0.0002 | weak |
| 2.923 | V2 (Br p 82% and Cl p 17%) | C1 (Ti d 89%) | 0.0000, 0.0000, 0.0001 | 0.0000 | 0.0000 | 0.0001 | forbidden |
| 2.957 | V2 (Br p 82% and Cl p 17%) | C2 (Ti d 88%) | 0.0003, 0.0000, 0.0002 | 0.0002 | 0.0000 | 0.0002 | forbidden |
| 2.972 | V1 (Br p 79% and Cl p 18%) | C4 (Ti d 89% and Cl p 11%) | 0.0002, 0.0000, 0.0001 | 0.0002 | 0.0000 | 0.0001 | forbidden |
| 2.991 | V2 (Br p 82% and Cl p 17%) | C3 (Ti d 90%) | 0.0000, 0.0076, 0.0000 | 0.0000 | 0.0060 | 0.0000 | weak |
| 3.039 | V3 (Br p 83% and Cl p 14%) | C1 (Ti d 89%) | 0.0008, 0.0020, 0.0004 | 0.0006 | 0.0016 | 0.0003 | weak |
| 3.052 | V4 (Br p 83% and Cl p 14%) | C1 (Ti d 89%) | 0.0005, 0.0045, 0.0000 | 0.0004 | 0.0036 | 0.0000 | weak |
| 3.053 | V2 (Br p 82% and Cl p 17%) | C4 (Ti d 89% and Cl p 11%) | 0.0004, 0.0003, 0.0005 | 0.0003 | 0.0002 | 0.0004 | forbidden |
| 3.073 | V3 (Br p 83% and Cl p 14%) | C2 (Ti d 88%) | 0.0000, 0.0002, 0.0001 | 0.0000 | 0.0001 | 0.0001 | forbidden |
| 3.087 | V4 (Br p 83% and Cl p 14%) | C2 (Ti d 88%) | 0.0000, 0.0009, 0.0000 | 0.0000 | 0.0007 | 0.0000 | forbidden |

At (0.5, 0, 0):

| ΔE (eV) | From | To | r² along x, y, z (Å²) | f along x | f along y | f along z | Kind |
| --- | --- | --- | --- | --- | --- | --- | --- |
| 2.862 | V1 (Br p 88% and Cl p 10%) | C1 (Ti d 88%) | 0.0000, 0.0000, 0.0007 | 0.0000 | 0.0000 | 0.0006 | forbidden |
| 2.887 | V2 (Br p 80% and Cl p 19%) | C1 (Ti d 88%) | 0.0000, 0.0000, 0.0009 | 0.0000 | 0.0000 | 0.0007 | forbidden |
| 2.916 | V1 (Br p 88% and Cl p 10%) | C2 (Ti d 87%) | 0.0000, 0.0000, 0.0001 | 0.0000 | 0.0000 | 0.0001 | forbidden |
| 2.939 | V1 (Br p 88% and Cl p 10%) | C3 (Ti d 89% and Cl p 11%) | 0.0033, 0.0001, 0.0012 | 0.0025 | 0.0000 | 0.0009 | weak |
| 2.941 | V2 (Br p 80% and Cl p 19%) | C2 (Ti d 87%) | 0.0003, 0.0028, 0.0000 | 0.0002 | 0.0022 | 0.0000 | weak |
| 2.953 | V3 (Br p 86% and Cl p 12%) | C1 (Ti d 88%) | 0.0002, 0.0005, 0.0004 | 0.0002 | 0.0004 | 0.0003 | forbidden |
| 2.964 | V1 (Br p 88% and Cl p 10%) | C4 (Ti d 89% and Cl p 11%) | 0.0053, 0.0008, 0.0003 | 0.0041 | 0.0006 | 0.0002 | weak |
| 2.965 | V2 (Br p 80% and Cl p 19%) | C3 (Ti d 89% and Cl p 11%) | 0.0018, 0.0000, 0.0001 | 0.0014 | 0.0000 | 0.0001 | weak |
| 2.989 | V2 (Br p 80% and Cl p 19%) | C4 (Ti d 89% and Cl p 11%) | 0.0003, 0.0001, 0.0001 | 0.0002 | 0.0001 | 0.0000 | forbidden |
| 3.003 | V4 (Br p 84% and Cl p 15%) | C1 (Ti d 88%) | 0.0001, 0.0000, 0.0014 | 0.0001 | 0.0000 | 0.0011 | weak |
| 3.006 | V3 (Br p 86% and Cl p 12%) | C2 (Ti d 87%) | 0.0000, 0.0121, 0.0001 | 0.0000 | 0.0095 | 0.0001 | weak |
| 3.025 | V5 (Br p 81% and Cl p 16%) | C1 (Ti d 88%) | 0.0000, 0.0016, 0.0020 | 0.0000 | 0.0012 | 0.0016 | weak |

The lowest transition, at Γ, goes from Br p 79% and Cl p 18% to Ti d 89%. It is forbidden. None of the transitions listed is allowed.

#### The spectrum

These are rows of VASP's imaginary part, every 0.1 eV and then every 0.5, on the 5×2×2 mesh, from just under the gap, before any shift.

```
  frequency dependent IMAGINARY DIELECTRIC FUNCTION (independent particle, no local field effects) density-density
     E(ev)      X         Y         Z
    2.600000    0.000000    0.000002    0.000001
    2.700000    0.000042    0.000165    0.000074
    2.800000    0.001633    0.003687    0.001364
    2.900000    0.015263    0.025632    0.007384
    3.000000    0.047056    0.085995    0.021858
    3.100000    0.225854    0.170587    0.059453
    3.200000    1.129859    0.341484    0.200565
    3.300000    2.132909    0.806726    0.594665
    3.400000    2.138351    1.269770    1.109181
    3.500000    2.352934    1.310245    1.949130
    3.600000    1.916694    1.326434    2.157405
    3.700000    1.443200    1.397173    1.411464
    3.800000    1.800965    1.343426    1.214289
    3.900000    2.119003    1.739986    1.787347
    4.000000    2.467426    2.266939    2.462977
    4.100000    2.663875    2.314074    2.652858
    4.200000    2.456720    2.120477    2.404193
    4.300000    2.223034    2.122881    2.564595
    4.400000    1.939365    2.098753    2.379733
    4.500000    1.773763    2.049051    2.020245
    4.600000    1.838613    2.084253    1.829930
    4.700000    2.099577    2.177712    2.020018
    4.800000    2.247737    2.141945    2.318354
    4.900000    2.046313    2.000546    2.141529
    5.000000    1.761805    1.807010    1.783224
    5.100000    1.632499    1.577197    1.596798
    5.200000    1.689174    1.434905    1.438500
    5.300000    1.778620    1.427057    1.354253
    5.400000    1.909490    1.447448    1.385260
    5.500000    1.916660    1.498219    1.438576
    5.600000    1.967016    1.634622    1.643896
    5.700000    2.030797    1.710389    1.775460
    5.800000    1.820175    1.654082    1.647781
    5.900000    1.589141    1.502259    1.431904
    6.000000    1.473801    1.351617    1.242166
    6.100000    1.437309    1.306748    1.182397
    6.200000    1.462365    1.337786    1.247142
    6.300000    1.509344    1.560606    1.359217
    6.400000    1.600423    2.087383    1.653388
    6.500000    1.753084    2.375702    2.119096
    6.600000    1.895668    2.293596    2.420945
    6.700000    1.957955    2.506160    2.853724
    6.800000    2.192928    3.257006    3.246456
    6.900000    2.223560    2.993154    2.941260
    7.000000    1.409822    1.582254    1.890656
    7.100000    0.767866    0.943435    0.985371
    7.200000    0.635345    0.758187    0.759263
    7.300000    0.625816    0.699322    0.721079
    7.400000    0.662039    0.718132    0.742325
    7.500000    0.750410    0.788613    0.856194
    7.600000    0.928043    0.925795    1.004183
    7.700000    1.054300    1.023456    1.153035
    7.800000    1.150898    1.134560    1.256394
    7.900000    1.269247    1.176728    1.310271
    8.000000    1.378090    1.293338    1.492608
    8.100000    1.491338    1.408959    1.550673
    8.200000    1.562814    1.525982    1.589528
    8.300000    1.534976    1.553861    1.596800
    8.400000    1.528867    1.642750    1.629278
    8.500000    1.629168    1.878018    1.704930
    8.600000    1.779869    2.108630    1.717755
    8.700000    1.921377    2.134229    1.759064
    8.800000    2.034530    2.130382    1.941461
    8.900000    2.019320    2.131063    2.024902
    9.000000    2.096116    2.221639    2.057470
    9.100000    2.199464    2.252768    2.168339
    9.200000    2.218067    2.286342    2.262185
    9.300000    2.351239    2.327773    2.299907
    9.400000    2.656882    2.476503    2.461302
    9.500000    3.067068    2.761027    2.683407
    9.600000    3.345066    2.908031    2.850008
    9.700000    3.224379    2.960894    2.851695
    9.800000    3.061731    2.918299    2.856442
    9.900000    3.184141    2.957329    3.193319
   10.000000    3.182714    2.951320    3.408012
   10.100000    3.187172    3.064970    3.095948
   10.200000    3.178408    3.173625    3.018054
   10.300000    3.122114    3.193718    3.139936
   10.400000    3.192328    3.340798    3.129799
   10.500000    3.267943    3.573743    3.149177
   10.600000    3.221927    3.314588    3.129241
   10.700000    3.238790    3.184867    3.271846
   10.800000    3.265629    3.254622    3.396296
   10.900000    3.332780    3.269101    3.329350
   11.000000    3.310665    3.306248    3.204285
   11.100000    3.312993    3.311152    3.173351
   11.200000    3.317319    3.275425    3.239251
   11.300000    3.232026    3.179843    3.222495
   11.400000    3.172486    3.157308    3.264240
   11.500000    3.103720    3.146455    3.206481
   11.600000    3.060163    3.114813    3.166259
   11.700000    3.068441    3.174861    3.221216
   11.800000    3.048094    3.202972    3.195471
   11.900000    3.041542    3.152960    3.138968
   12.000000    3.033063    3.199046    3.333978
   12.100000    3.070132    3.277406    3.435152
   12.200000    3.104170    3.252906    3.241790
   12.300000    3.076076    3.193306    3.128029
   12.400000    3.009722    3.142212    3.016968
   12.500000    2.978200    2.992762    2.953574
   12.600000    2.939428    2.924930    2.981674
   12.700000    2.881820    2.892579    2.938291
   12.800000    2.848611    2.835106    2.885817
   13.000000    2.773691    2.778688    2.892703
   13.500000    2.547681    2.636448    2.550591
   14.000000    2.335963    2.247560    2.280880
   14.500000    2.073444    2.034564    2.038106
   15.000000    1.786600    1.695020    1.736846
   15.500000    1.461231    1.454392    1.501413
   16.000000    1.257971    1.288179    1.291587
   16.500000    1.215549    1.253375    1.235776
   17.000000    1.140310    1.056022    1.080408
   17.500000    0.932123    0.935259    0.932144
   18.000000    0.910499    0.882232    0.864013
   18.500000    0.790159    0.788958    0.794176
   19.000000    0.731803    0.762562    0.739420
   19.500000    0.665875    0.699368    0.670875
   20.000000    0.602427    0.600298    0.582607
   20.500000    0.513333    0.517052    0.504966
   21.000000    0.447014    0.443210    0.437779
   21.500000    0.387626    0.379864    0.377816
   22.000000    0.338581    0.335106    0.337361
   22.500000    0.294610    0.301949    0.298472
   23.000000    0.258250    0.265449    0.261770
   23.500000    0.230820    0.233704    0.233846
   24.000000    0.215253    0.206578    0.208996
```

Every transition under 30 eV was moved up by the 0.914 eV that brings the gap to HSE06's, with its dipole kept, and ε₁ was found again. That takes the mean static permittivity from 3.31 to 3.06, with principal values from 3.02 to 3.11.

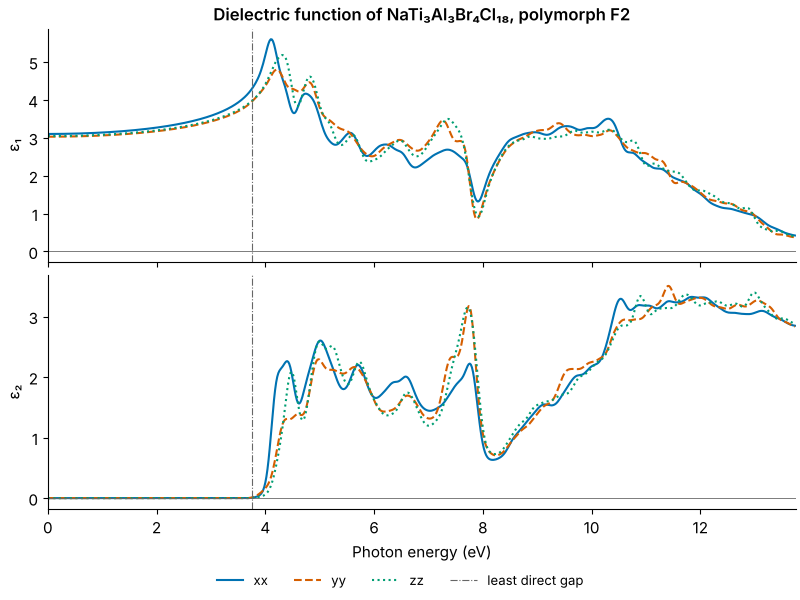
Ordering F2-799 (P1). The real (top) and imaginary (bottom) diagonal parts of the dielectric tensor from independent transitions in r²SCAN+rVV10, moved up by 0.91 eV to HSE06's gap, smoothed by 0.05 eV.

The table gives the tensor that results, in the axes above, each value as a mean over 0.02 eV. The complex index is n + ik = √ε, the absorption coefficient is α = 4πk/λ, and the reflectance face on is |(√ε − 1)/(√ε + 1)|². In the table n, k and α are those of the mean of the tensor's diagonal, and R is the mean over its three principal polarisations.

| Energy (eV) | ε₁ xx | ε₁ yy | ε₁ zz | ε₁ xy | ε₁ xz | ε₁ yz | ε₂ xx | ε₂ yy | ε₂ zz | ε₂ xy | ε₂ xz | ε₂ yz | n | k | α (1/µm) | R (%) |
| --- | --- | --- | --- | --- | --- | --- | --- | --- | --- | --- | --- | --- | --- | --- | --- | --- |
| 0.0 | 3.10 | 3.03 | 3.04 | -0.02 | -0.01 | 0.01 | 0.00 | 0.00 | 0.00 | 0.00 | 0.00 | 0.00 | 1.749 | 0.000 | 0.00 | 7.4 |
| 0.5 | 3.11 | 3.04 | 3.05 | -0.02 | -0.01 | 0.01 | 0.00 | 0.00 | 0.00 | 0.00 | 0.00 | 0.00 | 1.751 | 0.000 | 0.00 | 7.5 |
| 1.0 | 3.14 | 3.06 | 3.08 | -0.02 | -0.01 | 0.01 | 0.00 | 0.00 | 0.00 | 0.00 | 0.00 | 0.00 | 1.758 | 0.000 | 0.00 | 7.6 |
| 1.5 | 3.19 | 3.10 | 3.12 | -0.02 | -0.01 | 0.02 | 0.00 | 0.00 | 0.00 | 0.00 | 0.00 | 0.00 | 1.772 | 0.000 | 0.00 | 7.8 |
| 2.0 | 3.27 | 3.17 | 3.19 | -0.02 | -0.01 | 0.02 | 0.00 | 0.00 | 0.00 | 0.00 | 0.00 | 0.00 | 1.792 | 0.000 | 0.00 | 8.0 |
| 2.5 | 3.39 | 3.27 | 3.30 | -0.03 | -0.01 | 0.02 | 0.00 | 0.00 | 0.00 | 0.00 | 0.00 | 0.00 | 1.822 | 0.000 | 0.00 | 8.5 |
| 2.8 | 3.49 | 3.36 | 3.38 | -0.03 | -0.01 | 0.02 | 0.00 | 0.00 | 0.00 | 0.00 | 0.00 | 0.00 | 1.847 | 0.000 | 0.00 | 8.8 |
| 2.9 | 3.53 | 3.39 | 3.42 | -0.03 | -0.01 | 0.02 | 0.00 | 0.00 | 0.00 | 0.00 | 0.00 | 0.00 | 1.857 | 0.000 | 0.00 | 9.0 |
| 3.0 | 3.58 | 3.43 | 3.46 | -0.03 | -0.01 | 0.03 | 0.00 | 0.00 | 0.00 | 0.00 | 0.00 | 0.00 | 1.868 | 0.000 | 0.00 | 9.2 |
| 3.1 | 3.63 | 3.47 | 3.50 | -0.04 | -0.01 | 0.03 | 0.00 | 0.00 | 0.00 | 0.00 | 0.00 | 0.00 | 1.880 | 0.000 | 0.00 | 9.3 |
| 3.2 | 3.69 | 3.52 | 3.55 | -0.04 | -0.01 | 0.03 | 0.00 | 0.00 | 0.00 | 0.00 | 0.00 | 0.00 | 1.893 | 0.000 | 0.00 | 9.5 |
| 3.3 | 3.76 | 3.57 | 3.60 | -0.04 | -0.01 | 0.03 | 0.00 | 0.00 | 0.00 | 0.00 | 0.00 | 0.00 | 1.908 | 0.000 | 0.00 | 9.8 |
| 3.4 | 3.84 | 3.63 | 3.66 | -0.05 | -0.01 | 0.04 | 0.00 | 0.00 | 0.00 | 0.00 | 0.00 | 0.00 | 1.925 | 0.000 | 0.00 | 10.0 |
| 3.5 | 3.93 | 3.70 | 3.73 | -0.05 | -0.01 | 0.04 | 0.00 | 0.00 | 0.00 | 0.00 | 0.00 | 0.00 | 1.945 | 0.000 | 0.00 | 10.3 |
| 3.6 | 4.04 | 3.78 | 3.81 | -0.06 | -0.01 | 0.04 | 0.00 | 0.00 | 0.00 | 0.00 | 0.00 | 0.00 | 1.969 | 0.000 | 0.00 | 10.6 |
| 3.7 | 4.19 | 3.88 | 3.91 | -0.07 | -0.01 | 0.05 | 0.00 | 0.00 | 0.00 | 0.00 | 0.00 | 0.00 | 1.998 | 0.000 | 0.00 | 11.1 |
| 3.8 | 4.38 | 4.02 | 4.03 | -0.08 | 0.00 | 0.06 | 0.01 | 0.02 | 0.01 | 0.00 | 0.00 | 0.00 | 2.036 | 0.003 | 0.12 | 11.6 |
| 3.9 | 4.66 | 4.18 | 4.19 | -0.09 | 0.00 | 0.08 | 0.04 | 0.08 | 0.02 | -0.01 | 0.00 | 0.00 | 2.084 | 0.011 | 0.43 | 12.3 |
| 4.0 | 5.16 | 4.35 | 4.40 | -0.11 | 0.01 | 0.09 | 0.17 | 0.16 | 0.05 | 0.00 | 0.01 | 0.01 | 2.153 | 0.030 | 1.20 | 13.4 |
| 4.1 | 5.75 | 4.62 | 4.72 | -0.17 | 0.02 | 0.12 | 0.97 | 0.30 | 0.17 | 0.00 | 0.03 | 0.03 | 2.245 | 0.106 | 4.41 | 14.8 |
| 4.2 | 5.22 | 4.85 | 5.04 | -0.28 | -0.01 | 0.12 | 2.07 | 0.72 | 0.52 | -0.09 | 0.12 | 0.08 | 2.258 | 0.244 | 10.40 | 15.5 |
| 4.3 | 4.59 | 4.68 | 5.20 | -0.23 | -0.23 | 0.13 | 2.11 | 1.23 | 1.03 | -0.38 | 0.09 | 0.06 | 2.221 | 0.328 | 14.29 | 15.4 |
| 4.4 | 4.19 | 4.33 | 5.12 | 0.13 | -0.21 | 0.23 | 2.34 | 1.32 | 1.81 | -0.38 | -0.25 | 0.17 | 2.173 | 0.420 | 18.72 | 15.2 |
| 4.5 | 3.57 | 4.31 | 4.16 | 0.17 | 0.14 | 0.11 | 2.02 | 1.31 | 2.22 | -0.12 | -0.30 | 0.38 | 2.053 | 0.450 | 20.53 | 13.9 |
| 4.6 | 3.79 | 4.20 | 3.71 | 0.06 | 0.26 | -0.18 | 1.46 | 1.42 | 1.52 | -0.05 | -0.06 | 0.40 | 2.009 | 0.365 | 17.02 | 12.6 |
| 4.7 | 4.20 | 4.28 | 4.24 | -0.03 | 0.23 | -0.27 | 1.73 | 1.33 | 1.18 | -0.11 | 0.08 | 0.15 | 2.086 | 0.339 | 16.17 | 13.5 |
| 4.8 | 4.14 | 4.53 | 4.69 | 0.05 | 0.17 | -0.18 | 2.08 | 1.66 | 1.69 | -0.21 | 0.27 | 0.06 | 2.151 | 0.420 | 20.44 | 14.9 |
| 4.9 | 3.98 | 4.29 | 4.48 | 0.15 | -0.11 | -0.17 | 2.41 | 2.22 | 2.39 | -0.13 | 0.34 | 0.08 | 2.133 | 0.548 | 27.22 | 15.7 |
| 5.0 | 3.53 | 3.75 | 3.83 | 0.08 | -0.26 | -0.25 | 2.65 | 2.33 | 2.66 | -0.06 | 0.14 | 0.03 | 2.025 | 0.629 | 31.87 | 15.2 |
| 5.1 | 3.07 | 3.52 | 3.50 | 0.04 | -0.29 | -0.23 | 2.50 | 2.13 | 2.42 | -0.14 | 0.01 | -0.10 | 1.932 | 0.608 | 31.44 | 13.9 |
| 5.2 | 2.88 | 3.45 | 3.37 | 0.17 | -0.27 | -0.12 | 2.25 | 2.12 | 2.54 | -0.21 | -0.26 | -0.18 | 1.898 | 0.607 | 32.02 | 13.4 |
| 5.3 | 2.79 | 3.31 | 2.90 | 0.26 | 0.10 | -0.01 | 1.99 | 2.11 | 2.44 | -0.10 | -0.37 | -0.12 | 1.831 | 0.595 | 31.96 | 12.6 |
| 5.4 | 2.92 | 3.22 | 2.78 | 0.32 | 0.32 | -0.04 | 1.79 | 2.05 | 2.06 | -0.01 | -0.07 | -0.11 | 1.808 | 0.544 | 29.77 | 11.7 |
| 5.5 | 3.10 | 3.19 | 2.91 | 0.27 | 0.17 | 0.04 | 1.82 | 2.07 | 1.85 | 0.18 | 0.17 | -0.12 | 1.829 | 0.523 | 29.14 | 11.6 |
| 5.6 | 3.15 | 3.06 | 3.13 | 0.11 | 0.02 | 0.07 | 2.06 | 2.17 | 1.97 | 0.22 | 0.17 | -0.05 | 1.851 | 0.558 | 31.68 | 12.3 |
| 5.7 | 2.86 | 2.82 | 2.92 | 0.05 | -0.07 | 0.05 | 2.25 | 2.16 | 2.29 | 0.19 | 0.13 | -0.02 | 1.804 | 0.619 | 35.74 | 12.5 |
| 5.8 | 2.55 | 2.63 | 2.47 | -0.02 | -0.08 | 0.03 | 2.08 | 2.02 | 2.19 | 0.18 | 0.05 | 0.01 | 1.711 | 0.613 | 36.03 | 11.4 |
| 5.9 | 2.50 | 2.52 | 2.35 | -0.08 | -0.02 | -0.01 | 1.79 | 1.84 | 1.82 | 0.14 | 0.03 | -0.02 | 1.661 | 0.548 | 32.75 | 10.0 |
| 6.0 | 2.65 | 2.50 | 2.41 | -0.12 | 0.00 | 0.03 | 1.64 | 1.61 | 1.62 | 0.09 | 0.13 | -0.03 | 1.661 | 0.489 | 29.76 | 9.3 |
| 6.1 | 2.80 | 2.63 | 2.48 | -0.14 | -0.14 | 0.02 | 1.68 | 1.44 | 1.46 | 0.03 | 0.17 | -0.01 | 1.685 | 0.453 | 28.01 | 9.1 |
| 6.2 | 2.83 | 2.77 | 2.63 | -0.15 | -0.23 | 0.01 | 1.77 | 1.42 | 1.36 | -0.03 | 0.08 | -0.05 | 1.714 | 0.443 | 27.81 | 9.3 |
| 6.3 | 2.80 | 2.84 | 2.77 | -0.14 | -0.25 | 0.08 | 1.89 | 1.44 | 1.38 | -0.12 | -0.01 | -0.08 | 1.735 | 0.453 | 28.90 | 9.7 |
| 6.4 | 2.67 | 2.92 | 2.88 | -0.05 | -0.27 | 0.18 | 1.92 | 1.48 | 1.42 | -0.19 | -0.08 | -0.04 | 1.743 | 0.461 | 29.92 | 9.9 |
| 6.5 | 2.65 | 2.96 | 2.96 | 0.05 | -0.28 | 0.22 | 1.95 | 1.61 | 1.61 | -0.17 | -0.26 | 0.13 | 1.759 | 0.491 | 32.32 | 10.4 |
| 6.6 | 2.44 | 2.84 | 2.76 | 0.09 | -0.05 | 0.06 | 2.04 | 1.71 | 1.78 | -0.14 | -0.40 | 0.26 | 1.723 | 0.535 | 35.80 | 10.6 |
| 6.7 | 2.21 | 2.71 | 2.55 | 0.17 | 0.16 | -0.09 | 1.86 | 1.66 | 1.68 | -0.11 | -0.28 | 0.19 | 1.662 | 0.521 | 35.39 | 9.9 |
| 6.8 | 2.22 | 2.64 | 2.49 | 0.18 | 0.20 | -0.13 | 1.62 | 1.53 | 1.47 | 0.02 | -0.13 | 0.10 | 1.634 | 0.471 | 32.43 | 8.9 |
| 6.9 | 2.32 | 2.72 | 2.60 | 0.09 | 0.18 | -0.10 | 1.48 | 1.36 | 1.26 | 0.07 | -0.03 | 0.03 | 1.650 | 0.415 | 29.04 | 8.3 |
| 7.0 | 2.44 | 2.90 | 2.82 | 0.01 | 0.14 | -0.09 | 1.44 | 1.31 | 1.18 | 0.02 | 0.03 | 0.02 | 1.694 | 0.386 | 27.39 | 8.6 |
| 7.1 | 2.55 | 3.11 | 3.04 | 0.04 | 0.09 | -0.07 | 1.45 | 1.33 | 1.23 | -0.09 | 0.05 | -0.03 | 1.746 | 0.383 | 27.57 | 9.2 |
| 7.2 | 2.61 | 3.39 | 3.24 | 0.20 | 0.06 | 0.01 | 1.50 | 1.51 | 1.34 | -0.07 | 0.04 | -0.02 | 1.801 | 0.403 | 29.39 | 10.1 |
| 7.3 | 2.69 | 3.50 | 3.48 | 0.26 | 0.07 | -0.02 | 1.59 | 2.01 | 1.59 | 0.09 | 0.03 | 0.08 | 1.854 | 0.466 | 34.49 | 11.3 |
| 7.4 | 2.68 | 3.12 | 3.50 | 0.16 | 0.12 | -0.16 | 1.73 | 2.37 | 2.05 | 0.24 | 0.07 | 0.05 | 1.847 | 0.556 | 41.66 | 12.2 |
| 7.5 | 2.61 | 2.87 | 3.30 | -0.01 | 0.10 | -0.17 | 1.87 | 2.30 | 2.38 | 0.25 | 0.21 | -0.16 | 1.814 | 0.602 | 45.77 | 12.4 |
| 7.6 | 2.47 | 2.96 | 3.11 | -0.06 | -0.08 | 0.04 | 1.95 | 2.44 | 2.78 | 0.16 | 0.26 | -0.27 | 1.811 | 0.659 | 50.75 | 13.1 |
| 7.7 | 2.37 | 2.65 | 2.45 | -0.12 | -0.16 | 0.28 | 2.14 | 3.14 | 3.22 | 0.19 | 0.17 | -0.15 | 1.770 | 0.801 | 62.50 | 14.9 |
| 7.8 | 1.72 | 1.24 | 1.44 | -0.23 | -0.27 | 0.23 | 2.28 | 3.15 | 3.02 | 0.05 | 0.11 | 0.13 | 1.523 | 0.925 | 73.09 | 15.8 |
| 7.9 | 1.22 | 0.72 | 0.81 | -0.10 | -0.22 | 0.10 | 1.54 | 1.77 | 2.07 | -0.09 | -0.08 | 0.12 | 1.211 | 0.740 | 59.28 | 11.1 |
| 8.0 | 1.53 | 1.26 | 1.12 | -0.02 | -0.11 | 0.08 | 0.83 | 1.00 | 1.08 | -0.02 | -0.04 | 0.14 | 1.210 | 0.401 | 32.52 | 4.2 |
| 8.1 | 2.00 | 1.75 | 1.71 | -0.06 | -0.13 | 0.02 | 0.64 | 0.77 | 0.77 | 0.03 | -0.04 | 0.13 | 1.374 | 0.265 | 21.72 | 3.7 |
| 8.2 | 2.31 | 2.09 | 2.10 | -0.10 | -0.12 | 0.02 | 0.63 | 0.70 | 0.72 | 0.00 | -0.04 | 0.12 | 1.490 | 0.230 | 19.09 | 4.7 |
| 8.3 | 2.55 | 2.39 | 2.40 | -0.11 | -0.13 | 0.01 | 0.66 | 0.71 | 0.74 | -0.05 | -0.04 | 0.12 | 1.581 | 0.222 | 18.69 | 5.8 |
| 8.4 | 2.78 | 2.63 | 2.67 | -0.10 | -0.15 | 0.02 | 0.73 | 0.77 | 0.83 | -0.10 | -0.04 | 0.15 | 1.658 | 0.235 | 20.01 | 6.9 |
| 8.5 | 2.96 | 2.80 | 2.82 | -0.05 | -0.18 | -0.04 | 0.90 | 0.91 | 0.99 | -0.16 | -0.10 | 0.19 | 1.713 | 0.272 | 23.44 | 7.9 |
| 8.6 | 3.01 | 2.90 | 2.91 | 0.03 | -0.15 | -0.08 | 1.04 | 1.01 | 1.13 | -0.14 | -0.14 | 0.16 | 1.742 | 0.304 | 26.49 | 8.5 |
| 8.7 | 3.08 | 2.98 | 2.93 | 0.05 | -0.15 | -0.10 | 1.14 | 1.12 | 1.25 | -0.10 | -0.18 | 0.16 | 1.762 | 0.332 | 29.24 | 9.0 |
| 8.8 | 3.12 | 3.04 | 3.00 | 0.06 | -0.11 | -0.16 | 1.26 | 1.17 | 1.30 | -0.10 | -0.22 | 0.14 | 1.782 | 0.349 | 31.09 | 9.4 |
| 8.9 | 3.14 | 3.14 | 3.05 | 0.08 | -0.05 | -0.18 | 1.36 | 1.27 | 1.47 | -0.09 | -0.24 | 0.09 | 1.804 | 0.379 | 34.16 | 9.9 |
| 9.0 | 3.15 | 3.19 | 2.98 | 0.11 | -0.01 | -0.17 | 1.47 | 1.39 | 1.54 | -0.06 | -0.26 | 0.03 | 1.808 | 0.406 | 37.02 | 10.2 |
| 9.1 | 3.10 | 3.21 | 2.98 | 0.11 | 0.08 | -0.13 | 1.56 | 1.51 | 1.58 | -0.02 | -0.25 | 0.02 | 1.810 | 0.428 | 39.44 | 10.4 |
| 9.2 | 3.07 | 3.21 | 2.97 | 0.10 | 0.11 | -0.11 | 1.54 | 1.55 | 1.60 | -0.02 | -0.16 | 0.04 | 1.807 | 0.433 | 40.33 | 10.4 |
| 9.3 | 3.14 | 3.32 | 3.01 | 0.14 | 0.09 | -0.15 | 1.53 | 1.62 | 1.63 | 0.00 | -0.14 | 0.07 | 1.830 | 0.435 | 40.97 | 10.8 |
| 9.4 | 3.27 | 3.41 | 3.03 | 0.13 | 0.10 | -0.19 | 1.61 | 1.84 | 1.70 | 0.06 | -0.14 | 0.02 | 1.857 | 0.462 | 44.00 | 11.4 |
| 9.5 | 3.31 | 3.30 | 3.03 | 0.09 | 0.11 | -0.18 | 1.76 | 2.09 | 1.72 | 0.12 | -0.12 | 0.00 | 1.861 | 0.498 | 48.00 | 11.8 |
| 9.6 | 3.31 | 3.14 | 3.14 | 0.01 | 0.13 | -0.20 | 1.90 | 2.13 | 1.74 | 0.12 | -0.11 | -0.04 | 1.861 | 0.517 | 50.32 | 12.0 |
| 9.7 | 3.25 | 3.07 | 3.20 | -0.03 | 0.12 | -0.16 | 2.02 | 2.14 | 1.92 | 0.09 | -0.08 | -0.11 | 1.862 | 0.544 | 53.47 | 12.3 |
| 9.8 | 3.19 | 3.07 | 3.13 | -0.08 | 0.11 | -0.11 | 2.03 | 2.13 | 2.02 | 0.06 | -0.08 | -0.10 | 1.854 | 0.555 | 55.15 | 12.3 |
| 9.9 | 3.26 | 3.08 | 3.14 | -0.11 | 0.12 | -0.10 | 2.08 | 2.21 | 2.05 | -0.03 | -0.06 | -0.10 | 1.866 | 0.566 | 56.84 | 12.6 |
| 10.0 | 3.25 | 3.03 | 3.17 | -0.05 | 0.10 | -0.07 | 2.19 | 2.25 | 2.15 | -0.10 | -0.06 | -0.08 | 1.869 | 0.587 | 59.54 | 12.8 |
| 10.1 | 3.27 | 3.06 | 3.14 | 0.00 | 0.12 | -0.09 | 2.21 | 2.27 | 2.25 | -0.12 | -0.09 | -0.07 | 1.875 | 0.599 | 61.28 | 13.1 |
| 10.2 | 3.43 | 3.08 | 3.15 | 0.05 | 0.16 | -0.07 | 2.32 | 2.33 | 2.29 | -0.13 | -0.11 | -0.10 | 1.896 | 0.610 | 63.08 | 13.4 |
| 10.3 | 3.52 | 3.21 | 3.22 | 0.11 | 0.35 | -0.03 | 2.62 | 2.44 | 2.43 | -0.15 | -0.10 | -0.10 | 1.932 | 0.646 | 67.45 | 14.3 |
| 10.4 | 3.45 | 3.17 | 3.20 | 0.24 | 0.41 | 0.03 | 3.01 | 2.73 | 2.64 | -0.10 | 0.25 | -0.02 | 1.946 | 0.718 | 75.68 | 15.3 |
| 10.5 | 3.08 | 3.01 | 3.05 | 0.23 | 0.07 | -0.07 | 3.32 | 2.89 | 2.84 | 0.06 | 0.42 | 0.06 | 1.914 | 0.787 | 83.79 | 16.0 |
| 10.6 | 2.66 | 2.81 | 2.88 | 0.17 | -0.16 | -0.16 | 3.25 | 2.97 | 2.86 | 0.08 | 0.24 | 0.00 | 1.857 | 0.815 | 87.54 | 15.9 |
| 10.7 | 2.61 | 2.70 | 2.89 | 0.18 | -0.15 | -0.16 | 3.07 | 2.93 | 2.85 | 0.12 | 0.09 | -0.06 | 1.838 | 0.802 | 86.99 | 15.5 |
| 10.8 | 2.59 | 2.64 | 2.96 | 0.09 | -0.16 | -0.15 | 3.17 | 2.96 | 3.12 | 0.20 | 0.06 | -0.10 | 1.850 | 0.833 | 91.24 | 16.1 |
| 10.9 | 2.42 | 2.59 | 2.55 | 0.01 | -0.18 | -0.13 | 3.19 | 2.95 | 3.42 | 0.12 | -0.08 | -0.12 | 1.814 | 0.878 | 96.97 | 16.5 |
| 11.0 | 2.34 | 2.61 | 2.21 | 0.04 | -0.03 | -0.14 | 3.18 | 3.04 | 3.15 | 0.08 | -0.16 | -0.12 | 1.777 | 0.878 | 97.92 | 16.2 |
| 11.1 | 2.22 | 2.51 | 2.32 | 0.09 | 0.04 | -0.16 | 3.18 | 3.16 | 3.00 | 0.10 | -0.07 | -0.18 | 1.768 | 0.880 | 99.02 | 16.2 |
| 11.2 | 2.18 | 2.40 | 2.30 | 0.07 | 0.00 | -0.10 | 3.12 | 3.19 | 3.13 | 0.14 | -0.03 | -0.24 | 1.759 | 0.894 | 101.49 | 16.3 |
| 11.3 | 2.18 | 2.42 | 2.20 | 0.09 | -0.04 | -0.07 | 3.18 | 3.29 | 3.13 | 0.18 | -0.07 | -0.25 | 1.759 | 0.909 | 104.15 | 16.6 |
| 11.4 | 2.07 | 2.15 | 2.13 | 0.00 | 0.00 | 0.01 | 3.27 | 3.57 | 3.15 | 0.30 | -0.14 | -0.29 | 1.741 | 0.956 | 110.49 | 17.3 |
| 11.5 | 1.94 | 1.78 | 2.11 | -0.21 | 0.09 | 0.09 | 3.23 | 3.37 | 3.13 | 0.22 | -0.14 | -0.25 | 1.692 | 0.959 | 111.78 | 17.2 |
| 11.6 | 1.89 | 1.83 | 2.09 | -0.21 | 0.13 | 0.10 | 3.24 | 3.18 | 3.25 | 0.03 | -0.06 | -0.21 | 1.688 | 0.955 | 112.24 | 17.1 |
| 11.7 | 1.85 | 1.84 | 1.93 | -0.10 | 0.09 | 0.15 | 3.25 | 3.24 | 3.38 | -0.04 | -0.01 | -0.18 | 1.682 | 0.978 | 116.00 | 17.5 |
| 11.8 | 1.75 | 1.76 | 1.71 | -0.05 | 0.04 | 0.16 | 3.33 | 3.27 | 3.35 | -0.02 | -0.04 | -0.14 | 1.656 | 1.001 | 119.73 | 17.8 |
| 11.9 | 1.61 | 1.68 | 1.60 | 0.00 | 0.09 | 0.19 | 3.31 | 3.31 | 3.23 | -0.02 | -0.10 | -0.08 | 1.627 | 1.009 | 121.67 | 17.9 |
| 12.0 | 1.53 | 1.56 | 1.62 | 0.03 | 0.18 | 0.15 | 3.31 | 3.32 | 3.17 | 0.03 | -0.05 | -0.01 | 1.611 | 1.013 | 123.24 | 17.9 |
| 12.1 | 1.40 | 1.42 | 1.59 | 0.01 | 0.14 | 0.09 | 3.32 | 3.28 | 3.23 | 0.09 | 0.05 | 0.01 | 1.591 | 1.030 | 126.38 | 18.2 |
| 12.2 | 1.26 | 1.35 | 1.50 | -0.04 | 0.10 | 0.04 | 3.25 | 3.19 | 3.22 | 0.08 | 0.04 | 0.00 | 1.561 | 1.032 | 127.60 | 18.1 |
| 12.3 | 1.20 | 1.34 | 1.43 | -0.05 | 0.09 | 0.01 | 3.18 | 3.16 | 3.26 | 0.06 | 0.04 | -0.04 | 1.547 | 1.034 | 128.95 | 18.1 |
| 12.4 | 1.15 | 1.28 | 1.30 | -0.03 | 0.07 | 0.02 | 3.11 | 3.15 | 3.22 | 0.04 | 0.04 | -0.07 | 1.524 | 1.037 | 130.39 | 18.1 |
| 12.5 | 1.14 | 1.26 | 1.28 | -0.02 | 0.05 | 0.01 | 3.06 | 3.12 | 3.17 | 0.06 | 0.03 | -0.10 | 1.512 | 1.030 | 130.45 | 17.9 |
| 12.6 | 1.12 | 1.26 | 1.25 | -0.03 | 0.08 | 0.04 | 3.07 | 3.16 | 3.21 | 0.10 | -0.02 | -0.16 | 1.513 | 1.040 | 132.79 | 18.2 |
| 12.7 | 1.06 | 1.14 | 1.13 | -0.09 | 0.15 | 0.13 | 3.05 | 3.21 | 3.21 | 0.11 | 0.02 | -0.16 | 1.493 | 1.057 | 136.07 | 18.6 |
| 12.8 | 1.03 | 1.07 | 1.14 | -0.13 | 0.14 | 0.15 | 3.04 | 3.16 | 3.13 | 0.08 | 0.08 | -0.10 | 1.479 | 1.052 | 136.50 | 18.5 |
| 12.9 | 0.98 | 1.06 | 1.17 | -0.15 | 0.12 | 0.17 | 3.04 | 3.18 | 3.30 | 0.02 | 0.15 | -0.11 | 1.487 | 1.067 | 139.56 | 18.8 |
| 13.0 | 0.95 | 0.96 | 0.88 | -0.11 | 0.03 | 0.23 | 3.06 | 3.26 | 3.44 | -0.02 | 0.17 | -0.05 | 1.469 | 1.108 | 146.00 | 19.8 |
| 13.1 | 0.86 | 0.78 | 0.64 | -0.09 | -0.01 | 0.19 | 3.10 | 3.26 | 3.27 | -0.03 | 0.12 | 0.02 | 1.425 | 1.126 | 149.48 | 20.3 |
| 13.2 | 0.74 | 0.67 | 0.59 | -0.07 | -0.01 | 0.17 | 3.08 | 3.20 | 3.14 | -0.03 | 0.11 | 0.03 | 1.393 | 1.128 | 150.93 | 20.4 |
| 13.3 | 0.65 | 0.54 | 0.53 | -0.05 | -0.05 | 0.16 | 3.02 | 3.16 | 3.04 | -0.02 | 0.10 | 0.06 | 1.360 | 1.130 | 152.31 | 20.6 |
| 13.4 | 0.60 | 0.44 | 0.55 | -0.05 | -0.04 | 0.13 | 2.98 | 3.01 | 2.95 | 0.00 | 0.06 | 0.07 | 1.334 | 1.118 | 151.81 | 20.4 |
| 13.5 | 0.52 | 0.45 | 0.54 | -0.08 | -0.04 | 0.13 | 2.95 | 2.93 | 2.98 | 0.00 | 0.05 | 0.08 | 1.323 | 1.116 | 152.64 | 20.4 |
| 13.6 | 0.47 | 0.41 | 0.44 | -0.08 | -0.03 | 0.10 | 2.89 | 2.90 | 2.95 | -0.02 | 0.02 | 0.12 | 1.302 | 1.119 | 154.29 | 20.5 |
| 13.7 | 0.43 | 0.38 | 0.41 | -0.07 | 0.00 | 0.04 | 2.85 | 2.84 | 2.89 | -0.04 | 0.05 | 0.11 | 1.283 | 1.114 | 154.72 | 20.5 |
| 14.0 | 0.27 | 0.28 | 0.18 | -0.06 | 0.00 | 0.07 | 2.74 | 2.75 | 2.83 | -0.07 | 0.01 | 0.06 | 1.231 | 1.127 | 159.89 | 21.2 |
| 14.5 | 0.05 | -0.01 | -0.05 | 0.02 | -0.03 | -0.02 | 2.51 | 2.61 | 2.48 | -0.07 | 0.03 | 0.07 | 1.124 | 1.127 | 165.59 | 22.2 |
| 15.0 | -0.13 | -0.19 | -0.17 | 0.02 | -0.01 | -0.01 | 2.30 | 2.23 | 2.25 | -0.03 | 0.02 | 0.06 | 1.025 | 1.103 | 167.65 | 22.9 |
| 15.5 | -0.30 | -0.32 | -0.32 | -0.01 | -0.02 | -0.05 | 2.01 | 1.99 | 1.95 | 0.00 | -0.01 | 0.03 | 0.921 | 1.079 | 169.47 | 24.1 |
| 16.0 | -0.39 | -0.33 | -0.30 | 0.00 | 0.01 | -0.05 | 1.73 | 1.65 | 1.69 | -0.04 | -0.01 | 0.01 | 0.833 | 1.015 | 164.68 | 24.1 |
| 16.5 | -0.31 | -0.30 | -0.27 | 0.02 | 0.03 | -0.04 | 1.43 | 1.43 | 1.49 | -0.02 | 0.01 | -0.01 | 0.770 | 0.942 | 157.54 | 23.4 |
| 17.0 | -0.19 | -0.25 | -0.25 | 0.01 | 0.00 | -0.01 | 1.25 | 1.25 | 1.25 | 0.01 | 0.03 | -0.01 | 0.722 | 0.867 | 149.31 | 22.3 |
| 17.5 | -0.17 | -0.21 | -0.18 | -0.02 | 0.01 | 0.02 | 1.21 | 1.23 | 1.24 | 0.02 | 0.01 | -0.01 | 0.727 | 0.846 | 150.09 | 21.4 |
| 18.0 | -0.09 | -0.06 | -0.11 | 0.01 | 0.00 | 0.02 | 1.22 | 1.16 | 1.15 | 0.00 | -0.04 | -0.01 | 0.738 | 0.795 | 145.03 | 19.2 |
| 18.5 | -0.15 | -0.13 | -0.14 | 0.00 | 0.01 | 0.01 | 0.90 | 0.90 | 0.91 | 0.00 | 0.00 | -0.01 | 0.622 | 0.724 | 135.71 | 21.1 |
| 19.0 | -0.08 | -0.07 | -0.05 | 0.01 | 0.01 | 0.00 | 0.89 | 0.86 | 0.86 | 0.00 | 0.01 | -0.01 | 0.635 | 0.686 | 132.11 | 19.2 |
| 19.5 | -0.06 | -0.02 | -0.06 | 0.01 | 0.00 | 0.02 | 0.78 | 0.78 | 0.78 | 0.01 | 0.00 | 0.00 | 0.606 | 0.643 | 127.05 | 19.0 |
| 20.0 | -0.02 | -0.02 | -0.04 | 0.00 | -0.01 | 0.01 | 0.72 | 0.74 | 0.72 | 0.02 | 0.00 | 0.00 | 0.594 | 0.615 | 124.69 | 18.6 |
| 20.5 | -0.01 | -0.04 | -0.02 | -0.01 | -0.01 | 0.01 | 0.66 | 0.68 | 0.65 | 0.01 | -0.01 | 0.02 | 0.567 | 0.587 | 121.87 | 19.0 |
| 21.0 | -0.01 | -0.01 | 0.00 | -0.01 | 0.00 | -0.01 | 0.58 | 0.59 | 0.58 | 0.01 | -0.02 | 0.01 | 0.536 | 0.543 | 115.64 | 19.2 |
| 21.5 | 0.03 | 0.02 | 0.03 | -0.01 | 0.01 | 0.00 | 0.51 | 0.50 | 0.50 | 0.00 | 0.00 | 0.00 | 0.515 | 0.489 | 106.46 | 18.7 |
| 22.0 | 0.07 | 0.07 | 0.07 | -0.01 | 0.01 | 0.01 | 0.44 | 0.43 | 0.43 | 0.00 | 0.00 | 0.01 | 0.502 | 0.430 | 95.95 | 17.8 |
| 22.5 | 0.11 | 0.11 | 0.12 | 0.00 | 0.01 | 0.00 | 0.38 | 0.37 | 0.37 | -0.01 | 0.00 | 0.01 | 0.499 | 0.372 | 84.94 | 16.4 |
| 23.0 | 0.15 | 0.16 | 0.16 | 0.00 | 0.01 | 0.00 | 0.33 | 0.33 | 0.33 | -0.01 | 0.01 | 0.01 | 0.509 | 0.325 | 75.69 | 14.5 |
| 23.5 | 0.19 | 0.19 | 0.20 | 0.00 | 0.00 | 0.00 | 0.29 | 0.30 | 0.29 | -0.01 | 0.00 | 0.01 | 0.521 | 0.280 | 66.78 | 12.9 |
| 24.0 | 0.23 | 0.23 | 0.23 | 0.00 | 0.00 | 0.00 | 0.25 | 0.26 | 0.25 | 0.00 | 0.00 | 0.00 | 0.535 | 0.240 | 58.36 | 11.3 |
| 24.5 | 0.26 | 0.26 | 0.26 | 0.01 | 0.00 | -0.01 | 0.23 | 0.23 | 0.23 | 0.00 | 0.00 | 0.01 | 0.554 | 0.207 | 51.43 | 9.9 |
| 25.0 | 0.29 | 0.29 | 0.30 | 0.00 | 0.00 | -0.01 | 0.21 | 0.20 | 0.21 | 0.00 | 0.00 | 0.00 | 0.570 | 0.182 | 46.09 | 8.7 |

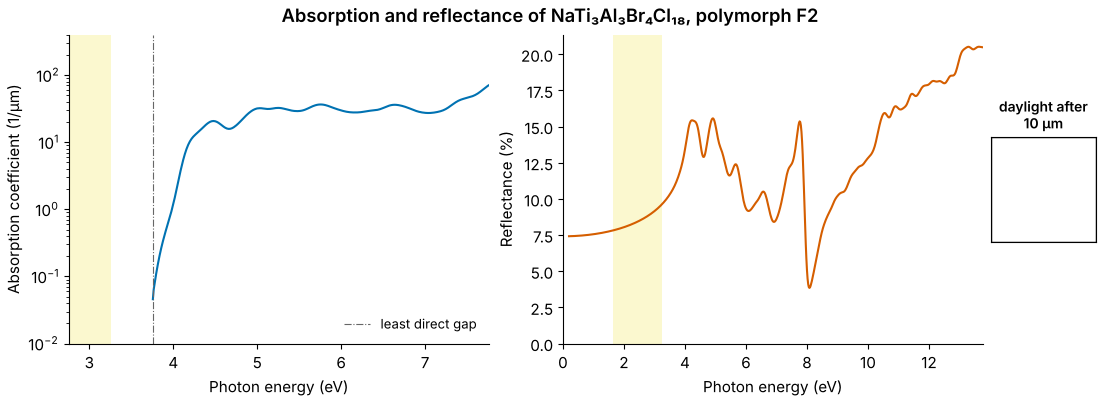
Ordering F2-799 (P1). The absorption coefficient of the mean permittivity (left), and the reflectance face on as a mean over polarisations, smoothed by 0.05 eV (middle), moved up by 0.91 eV to HSE06's gap. Yellow marks the visible range. The square is the colour of daylight after 10 µm of the crystal, with no loss to reflection.

Daylight that has passed 10 µm of the crystal has the CIELAB coordinates L* 100, a* 0, b* 0, which is colourless. With no shift it has L* 100, a* -5, b* 9, which is pale yellow-green. Daylight and the eye are the CIE's standards, D65 and the observer of 1931. Excitons, which are left out, absorb below the gap, and so could colour it.

These are the most prominent peaks of the mean ε₂ between bands below 14 eV, after smoothing by 0.1 eV. The shares are those of the transitions within 0.25 eV of each, by the shells on which they start and end.

| Energy (eV) | ε₂ | Largest shares |
| --- | --- | --- |
| 5.04 | 2.40 | Cl p → Ti d 50% and Br p → Ti d 32% |
| 7.72 | 2.62 | Cl p → Ti d 51% and Cl p → Cl p 9% |
| 11.82 | 3.29 | Cl p → Cl p 19% and Cl p → Al p 9% |

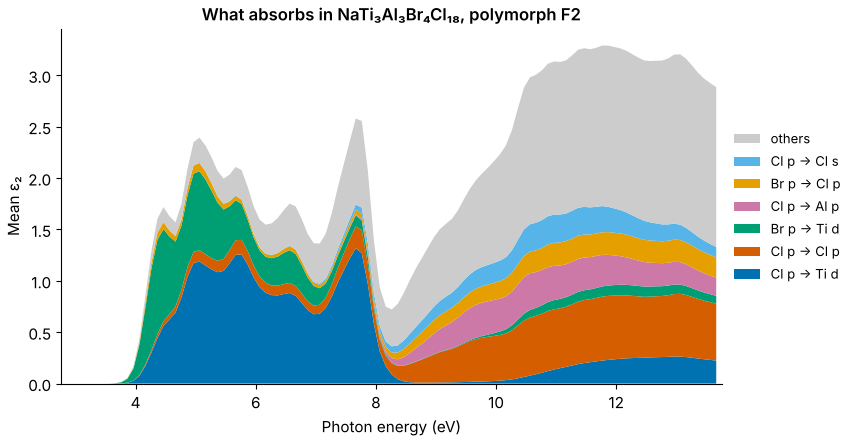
Ordering F2-799 (P1). The mean ε₂, moved up by 0.91 eV to HSE06's gap, smoothed by 0.1 eV and split by the shells on which its transitions start and end. The shares are those at the coarser mesh's points, by the states' weights in the atoms' spheres.

#### Energy loss and films

A fast electron loses energy in proportion to −Im(1/ε), which peaks at a plasmon, where ε₁ passes through zero. A peak at which ε₁ stays far from zero comes from transitions between bands, and the main plasmon can lie above the range shown. Local fields, which are left out, move such peaks, and transitions above 30 eV count here only by their static part.

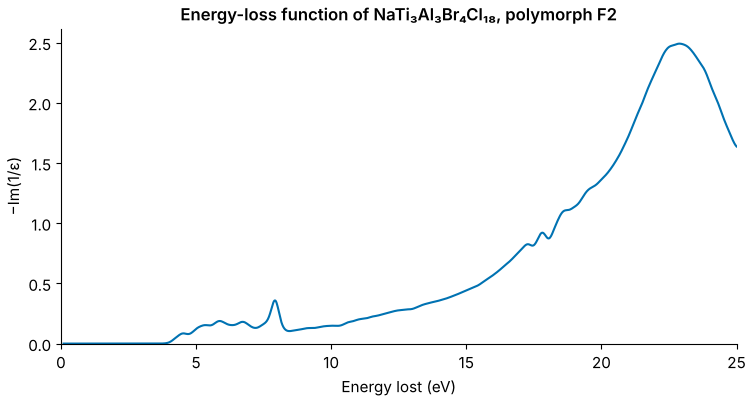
Ordering F2-799 (P1). The loss function of the mean permittivity, as fast electrons would see it at small angles, moved up by 0.91 eV to HSE06's gap, smoothed by 0.1 eV.

| Peak (eV) | −Im(1/ε) | ε₁ there | ε₂ there |
| --- | --- | --- | --- |
| 7.92 | 0.36 | 0.94 | 1.58 |
| 22.88 | 2.49 | 0.14 | 0.34 |

A free-standing film of thickness d passes the share |(1 − r²) e^(iδ) / (1 − r² e^(2iδ))|² of the light, with r = (√ε − 1)/(√ε + 1) and δ = 2π √ε d/λ. The table gives it in %, for the mean permittivity.

| Wavelength (nm) | 50 nm | 200 nm | 1000 nm |
| --- | --- | --- | --- |
| 193 | 20.0 | 0.2 | 0.0 |
| 248 | 17.0 | 0.1 | 0.0 |
| 355 | 66.7 | 86.1 | 98.8 |
| 405 | 69.3 | 91.7 | 80.8 |
| 486 | 74.1 | 71.0 | 71.0 |
| 589 | 79.5 | 86.4 | 96.3 |
| 656 | 82.3 | 97.2 | 73.2 |
| 1064 | 91.9 | 78.6 | 80.2 |
| 1550 | 95.9 | 74.4 | 84.0 |
| 2500 | 98.4 | 82.9 | 76.0 |

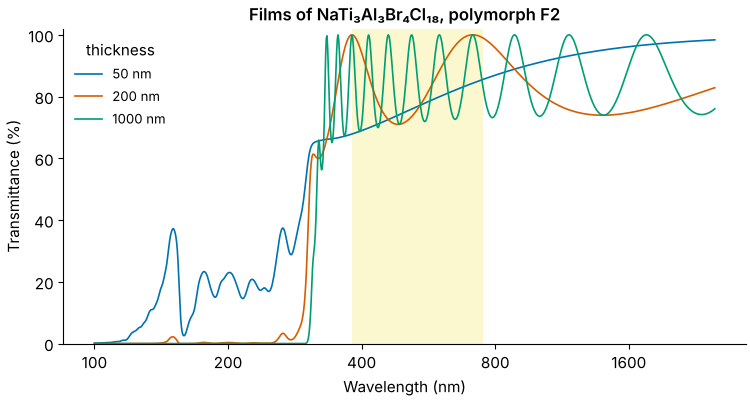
Ordering F2-799 (P1). The transmittance of free-standing films of fine grains, with their interference fringes, moved up by 0.91 eV to HSE06's gap. Yellow marks the visible range.

#### Refractive index

Under the gap the principal indices are the roots of the tensor's eigenvalues, and the birefringence is the greatest less the least. The lattice's part, which lowers the index in the infrared, is left out.

| Wavelength (nm) | Least | Middle | Greatest | Mean | Birefringence |
| --- | --- | --- | --- | --- | --- |
| 355 | 1.913 | 1.935 | 1.983 | 1.943 | 0.071 |
| 405 | 1.853 | 1.869 | 1.902 | 1.875 | 0.050 |
| 486 | 1.809 | 1.822 | 1.847 | 1.826 | 0.038 |
| 589 | 1.783 | 1.794 | 1.815 | 1.797 | 0.033 |
| 656 | 1.773 | 1.783 | 1.804 | 1.787 | 0.031 |
| 1064 | 1.750 | 1.759 | 1.777 | 1.762 | 0.027 |
| 1550 | 1.743 | 1.752 | 1.769 | 1.755 | 0.026 |
| 2500 | 1.740 | 1.748 | 1.765 | 1.751 | 0.025 |
| 5000 | 1.738 | 1.746 | 1.763 | 1.749 | 0.025 |

The Abbe number is (n₅₈₉ − 1)/(n₄₈₆ − n₆₅₆) = 0.7973/0.03907 = 20. Infrared phonons and excitons, which are missing, would both lower it.

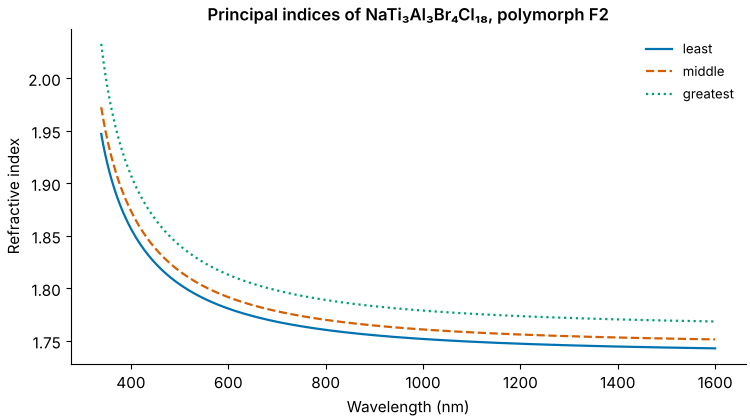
Ordering F2-799 (P1). The three principal refractive indices where the crystal doesn't absorb by direct transitions, moved up by 0.91 eV to HSE06's gap. The lattice's part is left out.

Up to 2.82 eV the mean permittivity fits Sellmeier's form n² = 2.0610 + 0.9965 λ²/(λ² − 0.05130), with λ in µm, and misses by 2.2e-04 as a root mean square. From it come the group index, n − λ dn/dλ, and the dispersion of the group velocity, λ³/(2πc²) d²n/dλ². The lattice's part, which turns the dispersion negative in the infrared, is left out.

| Wavelength (nm) | Index | Group index | Dispersion (fs²/mm) |
| --- | --- | --- | --- |
| 486 | 1.826 | 2.019 | 667 |
| 589 | 1.797 | 1.910 | 428 |
| 656 | 1.787 | 1.872 | 348 |
| 1064 | 1.762 | 1.790 | 168 |
| 1550 | 1.755 | 1.767 | 107 |
| 2500 | 1.751 | 1.756 | 64 |

#### Excitons

The gap is indirect, so this is the exciton between the two band edges, and not the one that light makes directly. The band structure's run gave the edges' curvatures along x, y and z, as inverse masses in units of the free electron's: 0.493, 0.031, 0.010 for holes and 0.231, 0.000, 0.000 for electrons. Their means are 0.178 and 0.077, so the reduced mass is μ = 1/(0.178 + 0.077) = 3.922. With the electronic permittivity ε = 3.06, the hydrogen model binds an exciton by 13.606 eV × μ/ε² = 5708 meV, at a radius of 0.529 Å × ε/μ = 0.4 Å. That radius is under 8 Å, the least at which the model is trusted here, so the number only says that the exciton is tightly bound.

#### As a solar absorber

A film of thickness d with a mirror behind it absorbs the share 1 − exp(−2αd) of each energy in the standard spectrum AM1.5G (ASTM G173, 1000 W/m²), which gives its short-circuit current J. Its dark current is taken as the emission of a perfect absorber with its gap of 3.7318 eV, without spin–orbit coupling, at 300 K: J₀ = 2πq (kT)³ (x² + 2x + 2) exp(−x)/(h³c²) = 1.18e-56 mA/cm², with q the electron's charge and x the gap over kT. So a weak edge lowers the current, and isn't allowed to raise the open-circuit voltage, V = kT ln(J/J₀ + 1)/q. The efficiency is the greatest power on the diode's curve, J × V × the fill factor, over the sunlight's. All the sunlight above the gap would give 0.1 mA/cm² and 0.5%, which is Shockley and Queisser's limit. Defects, reflection and transport are left out.

| Thickness (nm) | J (mA/cm²) | Share of the light above the gap (%) | V (V) | Fill factor | Efficiency (%) |
| --- | --- | --- | --- | --- | --- |
| 50 | 0.00 | 3 | 3.187 | 0.953 | 0.0 |
| 100 | 0.01 | 5 | 3.203 | 0.953 | 0.0 |
| 200 | 0.01 | 10 | 3.219 | 0.954 | 0.0 |
| 500 | 0.03 | 20 | 3.238 | 0.954 | 0.1 |
| 1000 | 0.05 | 32 | 3.250 | 0.954 | 0.1 |
| 2000 | 0.07 | 47 | 3.260 | 0.954 | 0.2 |
| 5000 | 0.10 | 66 | 3.269 | 0.954 | 0.3 |

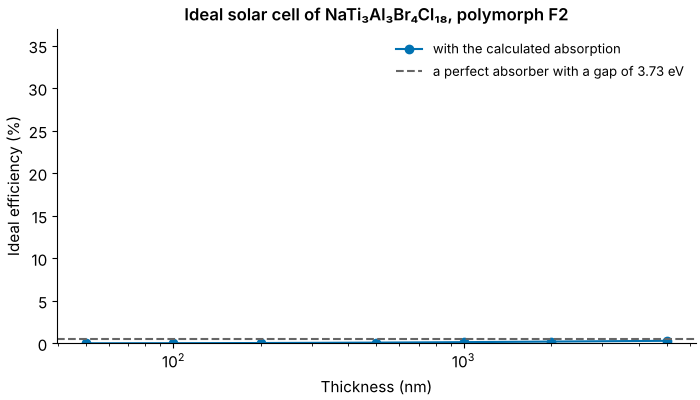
Ordering F2-799 (P1). An ideal solar cell's efficiency against the film's thickness, with two passes of the light and a perfect absorber's dark current.

#### Error bars

Each value was found again from the coarser mesh's spectrum, and with the gap raised by its own error bar. Its error bar is the root of the sum of the two changes' squares. That covers the sampling of the Brillouin zone alone. The last column has each value with r²SCAN+rVV10's own gap, and so shows how much it hangs on the functional. Neither covers excitons, local fields or the lattice's motion.

|  | Finer mesh | Coarser mesh | Gap raised by its error bar | ± | With no shift |
| --- | --- | --- | --- | --- | --- |
| Mean electronic permittivity after the shift | 3.057 | 3.058 | 3.057 | 0.001 | 3.309 |
| Least principal permittivity | 3.019 | 3.019 | 3.018 | 0.001 | 3.259 |
| Greatest principal permittivity | 3.105 | 3.106 | 3.105 | 0.001 | 3.371 |
| Mean index at 589 nm | 1.7973 | 1.7974 | 1.7970 | 0.0003 | 1.9054 |
| Birefringence at 589 nm without local fields | 0.0326 | 0.0324 | 0.0326 | 0.0002 | 0.0498 |
| Abbe number | 20.4 | 20.4 | 20.4 | 0.0 | 10.7 |
| Energy at which absorption first reaches 1 per µm (eV) | 3.984 | 3.969 | 3.987 | 0.015 | 3.093 |
| Absorption 0.5 eV above the least direct gap (1/µm) | 12.77 | 12.22 | 12.78 | 0.54 | 9.93 |
| Absorption 1 eV above the least direct gap (1/µm) | 18.11 | 18.15 | 18.11 | 0.03 | 14.46 |
| Ideal solar efficiency of a 500 nm film (%) | 0.09 | 0.10 | 0.09 | 0.01 | 3.86 |
| Ideal solar efficiency of a 2 µm film (%) | 0.21 | 0.22 | 0.21 | 0.01 | 5.12 |
| Solar limit of a perfect absorber with the same gap (%) | 0.46 | 0.46 | 0.45 | 0.01 | 6.86 |
| Reflectance at 589 nm (%) | 8.12 | 8.13 | 8.12 | 0.00 | 9.71 |

The error bar of HSE06's gaps is the 0.0031 eV between its two meshes, and covers the mesh alone.

### Ordering F2-251 (P1)

#### Set-up

The cell has 58 atoms, and these vectors in Å, which fix the axes x, y and z and all fractional coordinates: a₁ = (6.4604, 0.0046, 0.0115); a₂ = (1.4676, 16.5729, 0.0694); a₃ = (0.9935, 7.6212, 16.2540). The ground state is that of r²SCAN+rVV10 in VASP, at 600 eV on a 3×1×1 mesh, with 412 valence electrons.

```
       N       E                     dE             d eps       ncg     rms          rms(c)
DAV:   1    -0.549884224647E+03   -0.54988E+03   -0.10486E+01  1755   0.165E+01    0.759E+00
DAV:   2    -0.549617947273E+03    0.26628E+00   -0.18836E+00  1965   0.144E+01    0.584E+00
DAV:   3    -0.549253904474E+03    0.36404E+00   -0.48750E-01  1995   0.925E+00    0.345E+00
DAV:   4    -0.549252563769E+03    0.13407E-02   -0.13901E-01  2010   0.220E+00    0.648E-01
DAV:   5    -0.549251771551E+03    0.79222E-03   -0.38159E-02  1950   0.149E+00    0.508E-01
DAV:   6    -0.549247885693E+03    0.38859E-02   -0.51579E-03  1980   0.692E-01    0.288E-01
DAV:   7    -0.549247809034E+03    0.76659E-04   -0.20951E-03  1890   0.129E-01    0.128E-01
DAV:   8    -0.549247800410E+03    0.86239E-05   -0.17802E-04  1515   0.841E-02    0.617E-02
DAV:   9    -0.549247778958E+03    0.21452E-04   -0.30206E-05  1020   0.710E-02    0.282E-02
DAV:  10    -0.549247778018E+03    0.93968E-06   -0.79035E-05  1020   0.417E-02
   1 F= -.54924778E+03 E0= -.54924778E+03  d E =-.218936E-13
```

Its density was then held while many empty bands were found on other meshes. ε₂ is the sum of the squared dipoles of all the vertical transitions at each energy, broadened by Gaussians of 0.1 eV, since tetrahedra need too much memory in so large a cell. This treats electrons and holes as independent, so it has no excitons, no local fields and no transitions that need a phonon. These are the optical run's main settings.

```
ENCUT = 600
NBANDS = 678
ISMEAR = 0
SIGMA = 0.1
METAGGA = R2SCAN
LUSE_VDW = True
BPARAM = 11.95
CPARAM = 0.0093
ICHARG = 11
LOPTICS = True
OMEGAMAX = 120
NEDOS = 12001
CSHIFT = 1e-06
```

#### Convergence

On the 4×1×1 mesh VASP's real part begins with the static tensor:

```
  frequency dependent      REAL DIELECTRIC FUNCTION (independent particle, no local field effects) density-density
     E(ev)        X           Y           Z
    0.000000    3.309726    3.315582    3.346574
```

On the 5×2×2 mesh VASP's real part begins with the static tensor:

```
  frequency dependent      REAL DIELECTRIC FUNCTION (independent particle, no local field effects) density-density
     E(ev)        X           Y           Z
    0.000000    3.309712    3.314935    3.346274
```

| Mesh | Distinct points | Bands | Complete to (eV) | Least direct gap (eV) | ε₁(0) along x | Along y | Along z | Mean |
| --- | --- | --- | --- | --- | --- | --- | --- | --- |
| 4×1×1 | 3 | 720 | 25.41 | 2.980 | 3.309 | 3.315 | 3.346 | 3.324 |
| 5×2×2 | 12 | 720 | 25.41 | 2.980 | 3.309 | 3.315 | 3.346 | 3.323 |

A run is complete up to its top band's lowest level, measured from the valence top. VASP rounds the number of bands up to suit its processors, so two meshes can have unlike numbers. The finer mesh is the one used from here on. As a check, the static limit was also summed directly from the dipoles at the mesh's points, as ε = 1 + (8π e²/V) Σ w r²/ΔE, where r² is the squared dipole as a mean over x, y and z, with e² = 14.400 eV Å, V = 1736.69 Å³ and w each point's weight with its spins. That gives 3.323, against 3.324 from VASP. Up to 23 eV, where both runs are complete, this sum is 3.293 on the coarser mesh and 3.293 on the finer. The table shows how this sum and the oscillator strengths build up with the transitions' energy.

| Up to (eV) | ε₁(0) so far | Electrons' worth of strength |
| --- | --- | --- |
| 3 | 1.001 | 0.01 |
| 4 | 1.247 | 4.01 |
| 5 | 1.557 | 11.79 |
| 6 | 1.750 | 19.18 |
| 7 | 1.938 | 29.38 |
| 8 | 2.009 | 34.50 |
| 9 | 2.139 | 46.44 |
| 10 | 2.321 | 67.19 |
| 12 | 2.697 | 124.46 |
| 14 | 2.977 | 183.41 |
| 16 | 3.126 | 225.13 |
| 18 | 3.207 | 254.43 |
| 20 | 3.257 | 276.91 |
| 22 | 3.284 | 291.96 |
| 24 | 3.299 | 301.88 |
| 26 | 3.308 | 308.30 |
| 28 | 3.310 | 310.74 |
| 30 | 3.311 | 311.08 |
| all | 3.323 | 334.41 |

A complete set of bands would give about the cell's 412 electrons, so 78 are missing, all in transitions above 25.41 eV. One electron's strength at the energy ΔE adds (4π e² ħ²/mV)/ΔE² = 0.79 eV²/ΔE² to the static permittivity. So the permittivity here is too low, by at most 78 × 0.79/25.41² = 0.10, and by less as far as those transitions lie higher.

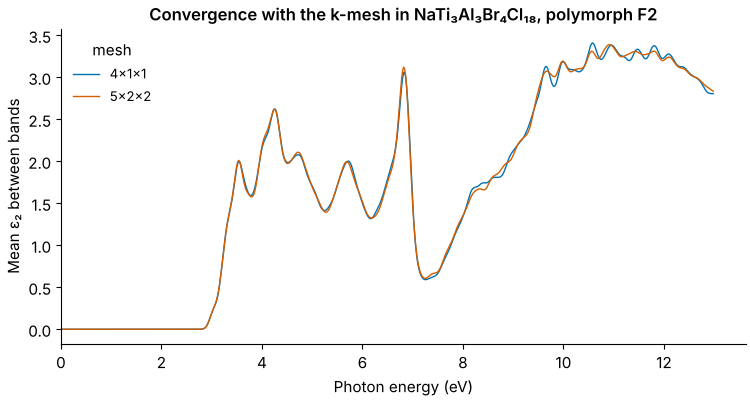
Ordering F2-251 (P1). The mean ε₂ of transitions between bands on each k-mesh, as calculated, with no shift and no further smoothing.

#### The gap

The band edges were sought on the finer mesh and in a further run at the held density, at Γ and at the band edges' own points. These are VASP's levels in eV round the gap, where the edges and the least direct gap lie.

```
 k-point     2 :       0.5000    0.0000    0.0000
  band No.  band energies     occupation
    205      -0.9899      2.00000
    206      -0.8908      2.00000
    207       2.1302      0.00000
    208       2.1791      0.00000
 k-point     1 :       0.0000    0.0000    0.0000
  band No.  band energies     occupation
    205      -0.9509      2.00000
    206      -0.8997      2.00000
    207       2.0804      0.00000
    208       2.1165      0.00000
```

So r²SCAN+rVV10 has the valence top at (0.5, 0, 0) and the conduction bottom at Γ, and its gap is 2.0804 − (-0.8908) = 2.971 eV. The least direct gap is 2.980 eV, at Γ.

A semilocal functional tends to make gaps too narrow, so the levels were calculated again in the hybrid HSE06. A gap needs fewer k-points than a spectrum does. It was run at 500 eV on a 3×1×1 mesh, with the band edges' own points added at no weight where the mesh lacks them. r²SCAN was run first with the same settings and no rVV10, to give the starting orbitals and a gap to compare with.

```
 k-point     3 :       0.5000    0.0000    0.0000
  band No.  band energies     occupation
    205      -0.9869      2.00000
    206      -0.8874      2.00000
    207       2.1350      0.00000
    208       2.1832      0.00000
 k-point     1 :       0.0000    0.0000    0.0000
  band No.  band energies     occupation
    205      -0.9482      2.00000
    206      -0.8964      2.00000
    207       2.0865      0.00000
    208       2.1219      0.00000
```

Its gap is 2.0865 − (-0.8874) = 2.974 eV, and its least direct gap among these few points 2.983 eV. The hybrid then took these settings and cycles.

```
ENCUT = 500
NBANDS = 240
GGA = PE
LHFCALC = True
HFSCREEN = 0.20787
PRECFOCK = Fast
```

```
       N       E                     dE             d eps       ncg     rms          rms(c)
DAV:   1    -0.304188872929E+03   -0.30419E+03   -0.65765E+00  2272   0.192E+01    0.108E+01
DAV:   2    -0.303951747506E+03    0.23713E+00   -0.76255E-01  2608   0.545E+00    0.135E+01
DAV:   3    -0.303976136513E+03   -0.24389E-01   -0.25733E-01  2656   0.314E+00    0.112E+01
DAV:   4    -0.303976402879E+03   -0.26637E-03   -0.34950E-02  2208   0.727E-01    0.856E+00
DAV:   5    -0.303967586860E+03    0.88160E-02   -0.84541E-03  1728   0.771E-01    0.644E+00
DAV:   6    -0.303969094664E+03   -0.15078E-02   -0.16964E-02  1728   0.330E-01    0.482E+00
DAV:   7    -0.303968340376E+03    0.75429E-03   -0.98740E-04  1088   0.370E-01    0.361E+00
DAV:   8    -0.303968243065E+03    0.97310E-04   -0.11066E-03   928   0.208E-01
   1 F= -.30396824E+03 E0= -.30396824E+03  d E =-.184907E-20
```

These are its levels at every point that was run.

```
 k-point     1 :       0.0000    0.0000    0.0000
  band No.  band energies     occupation
    205      -1.4205      2.00000
    206      -1.3444      2.00000
    207       2.5487      0.00000
    208       2.5817      0.00000
 k-point     2 :       0.3333    0.0000    0.0000
  band No.  band energies     occupation
    205      -1.4493      2.00000
    206      -1.3399      2.00000
    207       2.5927      0.00000
    208       2.6236      0.00000
 k-point     3 :       0.5000    0.0000    0.0000
  band No.  band energies     occupation
    205      -1.4445      2.00000
    206      -1.3297      2.00000
    207       2.5971      0.00000
    208       2.6517      0.00000
```

The valence top lies at (0.5, 0, 0) and the conduction bottom at Γ, so the gap is 2.5487 − (-1.3297) = 3.878 eV. Among these points the least direct gap is 3.893 eV, at Γ. At the same settings the hybrid thus changes the gap by +0.905 eV. Those settings, with no rVV10, a lower cutoff and fewer points, take the gap from r²SCAN+rVV10's 2.971 to 2.974 eV, which no error bar here covers. Against the gap of the spectrum's own bands, HSE06's lies 3.8784 − 2.9712 = 0.9072 eV higher. Moving all their empty levels up by that puts their least direct gap at 2.980 + 0.907 = 3.89 eV.

For an error bar both were run again on a 2×1×1 mesh. First r²SCAN, then HSE06:

```
 k-point     2 :       0.5000    0.0000    0.0000
  band No.  band energies     occupation
    205      -0.9869      2.00000
    206      -0.8872      2.00000
    207       2.1350      0.00000
    208       2.1832      0.00000
 k-point     1 :       0.0000    0.0000    0.0000
  band No.  band energies     occupation
    205      -0.9483      2.00000
    206      -0.8963      2.00000
    207       2.0864      0.00000
    208       2.1219      0.00000
```

```
 k-point     2 :       0.5000    0.0000    0.0000
  band No.  band energies     occupation
    205      -1.4452      2.00000
    206      -1.3301      2.00000
    207       2.5970      0.00000
    208       2.6513      0.00000
 k-point     1 :       0.0000    0.0000    0.0000
  band No.  band energies     occupation
    205      -1.4209      2.00000
    206      -1.3446      2.00000
    207       2.5487      0.00000
    208       2.5816      0.00000
```

Here the gaps are 2.0864 − (-0.8872) = 2.974 eV and 2.5487 − (-1.3301) = 3.879 eV, so the hybrid's change is +0.905 eV. HSE06's gaps on the two meshes differ by |3.8784 − 3.8788| = 0.0004 eV.

Heavy atoms' orbitals make up part of the band edges, so r²SCAN was also run with spinors and spin–orbit coupling, self-consistently on a 2×1×1 mesh with the band edges' own points added. Without the coupling it gave edges that are already printed above. These are the edges with it, where each level holds one electron.

```
 k-point     2 :       0.5000    0.0000    0.0000
  band No.  band energies     occupation
    409      -0.9073      1.00000
    410      -0.9073      1.00000
    411      -0.8269      1.00000
    412      -0.8268      1.00000
    413       2.1368      0.00000
    414       2.1368      0.00000
    415       2.1874      0.00000
    416       2.1874      0.00000
 k-point     1 :       0.0000    0.0000    0.0000
  band No.  band energies     occupation
    409      -0.8657      1.00000
    410      -0.8657      1.00000
    411      -0.8347      1.00000
    412      -0.8346      1.00000
    413       2.0882      0.00000
    414       2.0882      0.00000
    415       2.1261      0.00000
    416       2.1261      0.00000
```

The gap goes from 2.0864 − (-0.8872) = 2.974 eV to 2.0882 − (-0.8268) = 2.915 eV, a change of -0.059 eV. Added to HSE06's gap, that gives 3.82 eV. The spectrum below leaves the coupling out.

#### Which transitions are allowed

A transition's oscillator strength along an axis is f = ΔE |r|² / (ħ²/2m), with r the dipole between its two states, read from VASP's file WAVEDER. It is added up over degenerate levels, for one spin. ħ²/2m is 3.810 eV Å². Here and below, physical constants are CODATA's. V1 is the highest filled band and C1 the lowest empty one. Here a transition counts as allowed if f reaches 0.05 along some axis, as forbidden if it stays under 0.001, and as weak in between. These are the lowest at the points of the further run, among those from at most the 11 highest filled bands to at most the 7 lowest empty ones, with r²SCAN+rVV10's own energies.

At Γ:

| ΔE (eV) | From | To | r² along x, y, z (Å²) | f along x | f along y | f along z | Kind |
| --- | --- | --- | --- | --- | --- | --- | --- |
| 2.980 | V1 (Br p 81% and Cl p 17%) | C1 (Ti d 88%) | 0.0006, 0.0023, 0.0451 | 0.0005 | 0.0018 | 0.0353 | weak |
| 3.016 | V1 (Br p 81% and Cl p 17%) | C2 (Ti d 87%) | 0.0217, 0.0015, 0.0572 | 0.0172 | 0.0012 | 0.0453 | weak |
| 3.031 | V2 (Br p 69% and Cl p 28%) | C1 (Ti d 88%) | 0.0006, 0.0001, 0.0107 | 0.0005 | 0.0001 | 0.0085 | weak |
| 3.061 | V1 (Br p 81% and Cl p 17%) | C3 (Ti d 89%) | 0.0006, 0.0138, 0.0014 | 0.0005 | 0.0111 | 0.0011 | weak |
| 3.067 | V2 (Br p 69% and Cl p 28%) | C2 (Ti d 87%) | 0.0050, 0.0006, 0.0037 | 0.0040 | 0.0005 | 0.0030 | weak |
| 3.069 | V3 (Br p 74% and Cl p 22%) | C1 (Ti d 88%) | 0.0000, 0.0027, 0.0036 | 0.0000 | 0.0022 | 0.0029 | weak |
| 3.105 | V3 (Br p 74% and Cl p 22%) | C2 (Ti d 87%) | 0.0066, 0.0095, 0.0002 | 0.0054 | 0.0077 | 0.0002 | weak |
| 3.112 | V2 (Br p 69% and Cl p 28%) | C3 (Ti d 89%) | 0.0351, 0.0235, 0.0271 | 0.0287 | 0.0192 | 0.0221 | weak |
| 3.130 | V4 (Br p 77% and Cl p 20%) | C1 (Ti d 88%) | 0.0003, 0.0011, 0.0097 | 0.0003 | 0.0009 | 0.0080 | weak |
| 3.144 | V1 (Br p 81% and Cl p 17%) | C4 (Ti d 86%) | 0.0113, 0.0012, 0.0088 | 0.0094 | 0.0010 | 0.0073 | weak |
| 3.150 | V3 (Br p 74% and Cl p 22%) | C3 (Ti d 89%) | 0.0346, 0.0179, 0.0209 | 0.0286 | 0.0148 | 0.0173 | weak |
| 3.166 | V4 (Br p 77% and Cl p 20%) | C2 (Ti d 87%) | 0.0196, 0.0034, 0.0042 | 0.0163 | 0.0029 | 0.0035 | weak |

At (0.5, 0, 0):

| ΔE (eV) | From | To | r² along x, y, z (Å²) | f along x | f along y | f along z | Kind |
| --- | --- | --- | --- | --- | --- | --- | --- |
| 3.021 | V1 (Br p 87% and Cl p 11%) | C1 (Ti d 86%) | 0.0890, 0.0000, 0.0311 | 0.0706 | 0.0000 | 0.0246 | allowed |
| 3.070 | V1 (Br p 87% and Cl p 11%) | C2 (Ti d 85%) | 0.0003, 0.0066, 0.0054 | 0.0002 | 0.0053 | 0.0044 | weak |
| 3.120 | V2 (Br p 76% and Cl p 21%) | C1 (Ti d 86%) | 0.0094, 0.0000, 0.0007 | 0.0077 | 0.0000 | 0.0006 | weak |
| 3.124 | V1 (Br p 87% and Cl p 11%) | C3 (Ti d 87%) | 0.0232, 0.0006, 0.0139 | 0.0190 | 0.0005 | 0.0114 | weak |
| 3.148 | V3 (Br p 79% and Cl p 18%) | C1 (Ti d 86%) | 0.0000, 0.0034, 0.0010 | 0.0000 | 0.0028 | 0.0008 | weak |
| 3.163 | V4 (Br p 73% and Cl p 25%) | C1 (Ti d 86%) | 0.0034, 0.0041, 0.0186 | 0.0028 | 0.0034 | 0.0155 | weak |
| 3.164 | V1 (Br p 87% and Cl p 11%) | C4 (Ti d 86%) | 0.0031, 0.0002, 0.0162 | 0.0026 | 0.0001 | 0.0135 | weak |
| 3.169 | V2 (Br p 76% and Cl p 21%) | C2 (Ti d 85%) | 0.0021, 0.0000, 0.0009 | 0.0018 | 0.0000 | 0.0008 | weak |
| 3.197 | V3 (Br p 79% and Cl p 18%) | C2 (Ti d 85%) | 0.0057, 0.0076, 0.0205 | 0.0048 | 0.0064 | 0.0172 | weak |
| 3.199 | V1 (Br p 87% and Cl p 11%) | C5 (Ti d 88%) | 0.0003, 0.0079, 0.0065 | 0.0003 | 0.0066 | 0.0054 | weak |
| 3.203 | V1 (Br p 87% and Cl p 11%) | C6 (Ti d 89%) | 0.0000, 0.0148, 0.0068 | 0.0000 | 0.0125 | 0.0057 | weak |
| 3.212 | V4 (Br p 73% and Cl p 25%) | C2 (Ti d 85%) | 0.0009, 0.0014, 0.0001 | 0.0008 | 0.0011 | 0.0001 | weak |

The lowest transition, at Γ, goes from Br p 81% and Cl p 17% to Ti d 88%. It is weak, with f = 0.035 along z. The lowest allowed one at the points listed lies 0.041 eV higher, at (0.5, 0, 0).

#### The spectrum

These are rows of VASP's imaginary part, every 0.1 eV and then every 0.5, on the 5×2×2 mesh, from just under the gap, before any shift.

```
  frequency dependent IMAGINARY DIELECTRIC FUNCTION (independent particle, no local field effects) density-density
     E(ev)      X         Y         Z
    2.700000    0.000005    0.000001    0.000021
    2.800000    0.001218    0.000144    0.002960
    2.900000    0.041748    0.005169    0.070107
    3.000000    0.225472    0.052262    0.297872
    3.100000    0.408150    0.220500    0.437752
    3.200000    0.921707    0.565120    0.709339
    3.300000    1.396394    1.164637    1.083607
    3.400000    1.355453    1.610416    1.641678
    3.500000    1.416086    1.843403    2.628997
    3.600000    1.340619    1.994017    2.315242
    3.700000    1.306247    2.075573    1.522486
    3.800000    1.361102    1.808750    1.551314
    3.900000    1.769078    1.697719    1.872051
    4.000000    2.190874    1.906541    2.440619
    4.100000    2.206128    2.259937    2.609997
    4.200000    2.442088    2.483976    2.747192
    4.300000    2.472335    2.382197    2.775259
    4.400000    2.148023    2.064650    2.227196
    4.500000    2.094272    1.906299    1.931619
    4.600000    2.136587    1.913630    2.013597
    4.700000    2.174064    2.002427    2.138193
    4.800000    2.122479    1.907684    2.099147
    4.900000    1.948978    1.754752    1.890356
    5.000000    1.690545    1.707413    1.682879
    5.100000    1.577893    1.626351    1.483787
    5.200000    1.584791    1.424155    1.303974
    5.300000    1.546617    1.361599    1.288966
    5.400000    1.583071    1.541952    1.443002
    5.500000    1.720147    1.754146    1.666806
    5.600000    1.978686    2.014074    1.732379
    5.700000    2.046976    2.195684    1.751397
    5.800000    1.814139    1.984312    1.777040
    5.900000    1.643176    1.732352    1.655475
    6.000000    1.589799    1.525842    1.434820
    6.100000    1.482432    1.317094    1.292170
    6.200000    1.367738    1.238036    1.374972
    6.300000    1.276217    1.372776    1.512870
    6.400000    1.319921    1.704273    1.617177
    6.500000    1.564687    1.853287    1.838313
    6.600000    1.836951    2.069793    1.934248
    6.700000    2.372154    2.463342    2.367276
    6.800000    3.308252    2.910030    3.022575
    6.900000    3.001934    2.484024    2.556724
    7.000000    1.548671    1.538299    1.371056
    7.100000    0.755141    0.923588    0.752152
    7.200000    0.592990    0.695413    0.584469
    7.300000    0.591334    0.664036    0.605420
    7.400000    0.623738    0.708000    0.655759
    7.500000    0.657504    0.692515    0.712624
    7.600000    0.790447    0.773141    0.858984
    7.700000    0.919360    0.924626    1.013704
    7.800000    1.077975    1.076748    1.089936
    7.900000    1.283620    1.211657    1.210563
    8.000000    1.363228    1.299536    1.386055
    8.100000    1.511454    1.389819    1.559406
    8.200000    1.724430    1.506239    1.631946
    8.300000    1.706600    1.607511    1.702238
    8.400000    1.592860    1.655286    1.736686
    8.500000    1.599984    1.791673    1.755553
    8.600000    1.722822    1.933817    1.776514
    8.700000    1.789401    2.009363    1.771081
    8.800000    1.957854    2.036726    1.823091
    8.900000    2.002338    2.096087    1.884814
    9.000000    2.107477    2.164535    1.948440
    9.100000    2.270294    2.278656    2.069377
    9.200000    2.305843    2.358278    2.170859
    9.300000    2.328956    2.401352    2.319878
    9.400000    2.626647    2.488995    2.608967
    9.500000    3.044568    2.660415    2.825958
    9.600000    3.281717    2.823372    2.989009
    9.700000    3.236219    3.024504    2.933363
    9.800000    3.081442    3.010858    2.946517
    9.900000    3.090007    2.957051    3.218421
   10.000000    3.160697    2.954588    3.441914
   10.100000    3.086059    2.954465    3.242351
   10.200000    3.108209    3.006904    3.110639
   10.300000    3.144482    3.028133    3.133304
   10.400000    3.130391    3.202310    3.045550
   10.500000    3.233657    3.530024    3.000915
   10.600000    3.240473    3.484871    3.139081
   10.700000    3.182478    3.261314    3.234371
   10.800000    3.252418    3.335989    3.350850
   10.900000    3.369591    3.393403    3.401452
   11.000000    3.370578    3.402905    3.290644
   11.100000    3.250738    3.324484    3.221765
   11.200000    3.310155    3.239293    3.207200
   11.300000    3.376331    3.242621    3.216828
   11.400000    3.402594    3.232538    3.276761
   11.500000    3.336904    3.264535    3.271057
   11.600000    3.295340    3.313263    3.206548
   11.700000    3.301202    3.324485    3.223519
   11.800000    3.269340    3.338975    3.316332
   11.900000    3.210237    3.259575    3.257506
   12.000000    3.194321    3.191614    3.233985
   12.100000    3.176358    3.212259    3.333744
   12.200000    3.090233    3.192505    3.266962
   12.300000    3.055937    3.169578    3.135241
   12.400000    3.052140    3.179457    3.070409
   12.500000    3.003889    3.110834    3.013715
   12.600000    2.999430    3.012160    3.003468
   12.700000    2.898316    3.010409    3.023406
   12.800000    2.830327    2.939612    2.980953
   12.900000    2.823474    2.893930    2.897556
   13.000000    2.781400    2.861835    2.829278
   13.500000    2.579875    2.719484    2.677316
   14.000000    2.419032    2.344222    2.362908
   14.500000    1.971137    1.945070    1.958940
   15.000000    1.793809    1.693427    1.727315
   15.500000    1.472346    1.450140    1.518336
   16.000000    1.268315    1.248345    1.249905
   16.500000    1.268064    1.227166    1.235716
   17.000000    1.073921    1.078139    1.077828
   17.500000    0.940292    0.932547    0.919834
   18.000000    0.892542    0.903214    0.911491
   18.500000    0.776229    0.825897    0.793013
   19.000000    0.729113    0.754654    0.735930
   19.500000    0.655463    0.677470    0.671820
   20.000000    0.587213    0.599580    0.590240
   20.500000    0.511036    0.510903    0.505810
   21.000000    0.451704    0.436583    0.435587
   21.500000    0.386586    0.386290    0.381018
   22.000000    0.341094    0.338622    0.339508
   22.500000    0.301904    0.298419    0.313620
   23.000000    0.265795    0.272360    0.264679
   23.500000    0.233226    0.236690    0.235796
   24.000000    0.211692    0.208848    0.205991
```

Every transition under 30 eV was moved up by the 0.907 eV that brings the gap to HSE06's, with its dipole kept, and ε₁ was found again. That takes the mean static permittivity from 3.32 to 3.07, with principal values from 3.02 to 3.10.

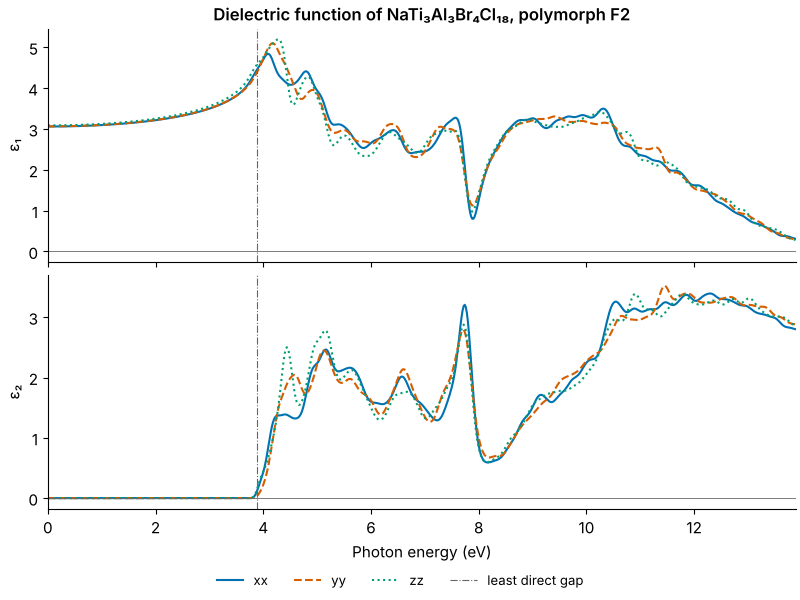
Ordering F2-251 (P1). The real (top) and imaginary (bottom) diagonal parts of the dielectric tensor from independent transitions in r²SCAN+rVV10, moved up by 0.91 eV to HSE06's gap, smoothed by 0.05 eV.

The table gives the tensor that results, in the axes above, each value as a mean over 0.02 eV. The complex index is n + ik = √ε, the absorption coefficient is α = 4πk/λ, and the reflectance face on is |(√ε − 1)/(√ε + 1)|². In the table n, k and α are those of the mean of the tensor's diagonal, and R is the mean over its three principal polarisations.

| Energy (eV) | ε₁ xx | ε₁ yy | ε₁ zz | ε₁ xy | ε₁ xz | ε₁ yz | ε₂ xx | ε₂ yy | ε₂ zz | ε₂ xy | ε₂ xz | ε₂ yz | n | k | α (1/µm) | R (%) |
| --- | --- | --- | --- | --- | --- | --- | --- | --- | --- | --- | --- | --- | --- | --- | --- | --- |
| 0.0 | 3.06 | 3.06 | 3.09 | 0.02 | 0.02 | -0.02 | 0.00 | 0.00 | 0.00 | 0.00 | 0.00 | 0.00 | 1.752 | 0.000 | 0.00 | 7.5 |
| 0.5 | 3.07 | 3.07 | 3.10 | 0.02 | 0.03 | -0.02 | 0.00 | 0.00 | 0.00 | 0.00 | 0.00 | 0.00 | 1.755 | 0.000 | 0.00 | 7.5 |
| 1.0 | 3.09 | 3.10 | 3.12 | 0.02 | 0.03 | -0.02 | 0.00 | 0.00 | 0.00 | 0.00 | 0.00 | 0.00 | 1.762 | 0.000 | 0.00 | 7.6 |
| 1.5 | 3.14 | 3.15 | 3.17 | 0.03 | 0.03 | -0.02 | 0.00 | 0.00 | 0.00 | 0.00 | 0.00 | 0.00 | 1.776 | 0.000 | 0.00 | 7.8 |
| 2.0 | 3.21 | 3.22 | 3.25 | 0.03 | 0.04 | -0.03 | 0.00 | 0.00 | 0.00 | 0.00 | 0.00 | 0.00 | 1.797 | 0.000 | 0.00 | 8.1 |
| 2.5 | 3.32 | 3.33 | 3.37 | 0.04 | 0.04 | -0.03 | 0.00 | 0.00 | 0.00 | 0.00 | 0.00 | 0.00 | 1.828 | 0.000 | 0.00 | 8.6 |
| 2.9 | 3.45 | 3.46 | 3.51 | 0.04 | 0.06 | -0.04 | 0.00 | 0.00 | 0.00 | 0.00 | 0.00 | 0.00 | 1.864 | 0.000 | 0.00 | 9.1 |
| 3.0 | 3.50 | 3.50 | 3.56 | 0.05 | 0.06 | -0.04 | 0.00 | 0.00 | 0.00 | 0.00 | 0.00 | 0.00 | 1.876 | 0.000 | 0.00 | 9.3 |
| 3.1 | 3.54 | 3.55 | 3.61 | 0.05 | 0.07 | -0.04 | 0.00 | 0.00 | 0.00 | 0.00 | 0.00 | 0.00 | 1.888 | 0.000 | 0.00 | 9.5 |
| 3.2 | 3.60 | 3.60 | 3.66 | 0.05 | 0.07 | -0.05 | 0.00 | 0.00 | 0.00 | 0.00 | 0.00 | 0.00 | 1.903 | 0.000 | 0.00 | 9.7 |
| 3.3 | 3.66 | 3.66 | 3.73 | 0.06 | 0.08 | -0.05 | 0.00 | 0.00 | 0.00 | 0.00 | 0.00 | 0.00 | 1.919 | 0.000 | 0.00 | 9.9 |
| 3.4 | 3.73 | 3.73 | 3.81 | 0.07 | 0.09 | -0.06 | 0.00 | 0.00 | 0.00 | 0.00 | 0.00 | 0.00 | 1.937 | 0.000 | 0.00 | 10.2 |
| 3.5 | 3.81 | 3.81 | 3.90 | 0.07 | 0.11 | -0.06 | 0.00 | 0.00 | 0.00 | 0.00 | 0.00 | 0.00 | 1.959 | 0.000 | 0.00 | 10.5 |
| 3.6 | 3.91 | 3.90 | 4.01 | 0.09 | 0.13 | -0.07 | 0.00 | 0.00 | 0.00 | 0.00 | 0.00 | 0.00 | 1.986 | 0.000 | 0.00 | 10.9 |
| 3.7 | 4.05 | 4.02 | 4.17 | 0.10 | 0.17 | -0.08 | 0.00 | 0.00 | 0.00 | 0.00 | 0.00 | 0.00 | 2.020 | 0.000 | 0.00 | 11.4 |
| 3.8 | 4.27 | 4.19 | 4.41 | 0.12 | 0.25 | -0.09 | 0.00 | 0.00 | 0.00 | 0.00 | 0.00 | 0.00 | 2.071 | 0.000 | 0.00 | 12.1 |
| 3.9 | 4.49 | 4.42 | 4.61 | 0.15 | 0.28 | -0.13 | 0.21 | 0.05 | 0.28 | 0.02 | 0.18 | 0.04 | 2.124 | 0.042 | 1.66 | 13.0 |
| 4.0 | 4.69 | 4.72 | 4.74 | 0.21 | 0.21 | -0.22 | 0.39 | 0.20 | 0.43 | 0.04 | 0.26 | 0.03 | 2.174 | 0.078 | 3.18 | 13.7 |
| 4.1 | 4.92 | 5.03 | 4.97 | 0.25 | 0.15 | -0.37 | 0.88 | 0.53 | 0.68 | 0.14 | 0.37 | -0.06 | 2.235 | 0.156 | 6.48 | 14.8 |
| 4.2 | 4.57 | 5.15 | 5.12 | 0.24 | -0.08 | -0.42 | 1.38 | 1.13 | 1.06 | 0.23 | 0.42 | -0.44 | 2.240 | 0.266 | 11.31 | 15.3 |
| 4.3 | 4.27 | 4.83 | 5.26 | 0.15 | -0.20 | 0.06 | 1.35 | 1.59 | 1.60 | 0.40 | 0.21 | -0.67 | 2.214 | 0.342 | 14.91 | 15.4 |
| 4.4 | 4.16 | 4.62 | 4.79 | -0.08 | -0.11 | 0.40 | 1.41 | 1.81 | 2.56 | 0.40 | 0.09 | -0.31 | 2.172 | 0.443 | 19.75 | 15.4 |
| 4.5 | 4.06 | 4.29 | 3.59 | -0.10 | -0.05 | 0.21 | 1.34 | 2.00 | 2.37 | 0.22 | 0.10 | -0.05 | 2.048 | 0.465 | 21.20 | 14.0 |
| 4.6 | 4.12 | 3.96 | 3.62 | -0.04 | -0.03 | 0.16 | 1.31 | 2.08 | 1.56 | 0.37 | 0.10 | -0.13 | 2.017 | 0.410 | 19.10 | 13.1 |
| 4.7 | 4.29 | 3.67 | 4.06 | -0.37 | 0.01 | 0.27 | 1.36 | 1.84 | 1.54 | 0.34 | 0.13 | -0.05 | 2.038 | 0.387 | 18.43 | 13.3 |
| 4.8 | 4.47 | 3.85 | 4.31 | -0.40 | -0.01 | 0.24 | 1.73 | 1.68 | 1.84 | 0.05 | 0.15 | 0.16 | 2.094 | 0.418 | 20.33 | 14.1 |
| 4.9 | 4.20 | 3.97 | 4.22 | -0.27 | 0.04 | -0.04 | 2.17 | 1.89 | 2.40 | -0.07 | 0.20 | 0.28 | 2.096 | 0.514 | 25.51 | 14.9 |
| 5.0 | 3.92 | 3.92 | 3.74 | -0.18 | -0.06 | -0.34 | 2.21 | 2.23 | 2.61 | -0.10 | 0.32 | 0.06 | 2.046 | 0.574 | 29.07 | 14.9 |
| 5.1 | 3.77 | 3.52 | 3.51 | -0.09 | -0.20 | -0.27 | 2.42 | 2.48 | 2.74 | -0.11 | 0.32 | -0.39 | 2.001 | 0.636 | 32.89 | 15.0 |
| 5.2 | 3.28 | 3.08 | 2.88 | -0.04 | -0.36 | 0.24 | 2.48 | 2.40 | 2.81 | -0.06 | 0.19 | -0.52 | 1.883 | 0.681 | 35.88 | 14.4 |
| 5.3 | 3.07 | 2.88 | 2.53 | -0.01 | -0.32 | 0.49 | 2.16 | 2.09 | 2.26 | -0.02 | 0.01 | -0.07 | 1.788 | 0.607 | 32.61 | 12.4 |
| 5.4 | 3.13 | 2.93 | 2.73 | -0.05 | -0.22 | 0.25 | 2.09 | 1.91 | 1.94 | 0.04 | -0.07 | 0.20 | 1.798 | 0.550 | 30.12 | 11.5 |
| 5.5 | 3.07 | 2.99 | 2.87 | -0.10 | -0.12 | 0.04 | 2.13 | 1.91 | 2.00 | 0.00 | -0.04 | 0.14 | 1.813 | 0.556 | 31.00 | 11.8 |
| 5.6 | 2.93 | 2.90 | 2.77 | -0.08 | -0.13 | 0.04 | 2.17 | 2.00 | 2.13 | -0.04 | 0.01 | 0.04 | 1.792 | 0.586 | 33.27 | 11.9 |
| 5.7 | 2.73 | 2.71 | 2.52 | -0.09 | -0.15 | 0.06 | 2.13 | 1.92 | 2.11 | -0.05 | -0.03 | 0.06 | 1.733 | 0.592 | 34.23 | 11.4 |
| 5.8 | 2.55 | 2.70 | 2.36 | -0.08 | -0.12 | 0.04 | 1.97 | 1.76 | 1.90 | -0.13 | -0.05 | 0.08 | 1.686 | 0.556 | 32.70 | 10.4 |
| 5.9 | 2.53 | 2.70 | 2.33 | 0.04 | -0.08 | -0.01 | 1.71 | 1.71 | 1.70 | -0.15 | -0.06 | 0.09 | 1.667 | 0.512 | 30.60 | 9.6 |
| 6.0 | 2.67 | 2.64 | 2.35 | 0.11 | -0.05 | -0.05 | 1.58 | 1.64 | 1.50 | -0.07 | -0.03 | 0.05 | 1.666 | 0.472 | 28.70 | 9.1 |
| 6.1 | 2.74 | 2.67 | 2.51 | 0.08 | -0.04 | -0.07 | 1.59 | 1.44 | 1.31 | 0.00 | 0.00 | 0.03 | 1.680 | 0.430 | 26.60 | 8.8 |
| 6.2 | 2.80 | 2.92 | 2.74 | 0.07 | -0.08 | -0.10 | 1.55 | 1.36 | 1.29 | -0.03 | 0.03 | 0.00 | 1.727 | 0.405 | 25.43 | 9.1 |
| 6.3 | 2.91 | 3.10 | 2.92 | 0.14 | -0.13 | -0.14 | 1.58 | 1.53 | 1.43 | -0.02 | -0.02 | -0.08 | 1.777 | 0.425 | 27.17 | 10.0 |
| 6.4 | 2.99 | 3.13 | 2.92 | 0.21 | -0.07 | -0.10 | 1.71 | 1.74 | 1.66 | 0.07 | -0.09 | -0.21 | 1.798 | 0.474 | 30.73 | 10.7 |
| 6.5 | 2.92 | 3.07 | 2.77 | 0.20 | 0.04 | 0.04 | 1.96 | 1.99 | 1.73 | 0.22 | -0.06 | -0.25 | 1.789 | 0.529 | 34.85 | 11.2 |
| 6.6 | 2.60 | 2.73 | 2.70 | 0.07 | 0.06 | 0.13 | 2.05 | 2.19 | 1.75 | 0.37 | 0.05 | -0.21 | 1.735 | 0.575 | 38.45 | 11.2 |
| 6.7 | 2.39 | 2.38 | 2.57 | -0.15 | -0.02 | 0.22 | 1.83 | 2.01 | 1.77 | 0.35 | 0.14 | -0.17 | 1.663 | 0.562 | 38.18 | 10.4 |
| 6.8 | 2.42 | 2.31 | 2.43 | -0.27 | -0.11 | 0.26 | 1.65 | 1.75 | 1.67 | 0.24 | 0.11 | -0.04 | 1.630 | 0.518 | 35.72 | 9.5 |
| 6.9 | 2.45 | 2.31 | 2.40 | -0.30 | -0.14 | 0.21 | 1.60 | 1.54 | 1.45 | 0.10 | 0.09 | 0.03 | 1.616 | 0.474 | 33.12 | 8.7 |
| 7.0 | 2.44 | 2.44 | 2.60 | -0.26 | -0.20 | 0.16 | 1.49 | 1.33 | 1.30 | 0.01 | 0.07 | 0.06 | 1.633 | 0.421 | 29.86 | 8.2 |
| 7.1 | 2.51 | 2.69 | 2.81 | -0.23 | -0.26 | 0.15 | 1.38 | 1.24 | 1.36 | -0.03 | -0.03 | 0.05 | 1.681 | 0.394 | 28.38 | 8.5 |
| 7.2 | 2.67 | 2.99 | 2.88 | -0.18 | -0.20 | 0.16 | 1.28 | 1.36 | 1.51 | -0.09 | -0.15 | 0.11 | 1.733 | 0.398 | 29.04 | 9.1 |
| 7.3 | 2.93 | 3.08 | 2.95 | -0.12 | -0.08 | 0.01 | 1.31 | 1.68 | 1.61 | -0.05 | -0.18 | 0.15 | 1.781 | 0.431 | 31.88 | 10.1 |
| 7.4 | 3.13 | 2.99 | 2.96 | -0.16 | 0.01 | -0.04 | 1.54 | 1.85 | 1.83 | -0.04 | -0.12 | -0.08 | 1.805 | 0.482 | 36.14 | 10.9 |
| 7.5 | 3.21 | 3.01 | 2.92 | -0.14 | 0.00 | 0.24 | 1.81 | 2.05 | 1.93 | -0.08 | -0.05 | -0.19 | 1.824 | 0.529 | 40.24 | 11.7 |
| 7.6 | 3.34 | 2.90 | 3.01 | -0.17 | -0.02 | 0.50 | 2.31 | 2.43 | 2.32 | -0.01 | -0.04 | 0.13 | 1.866 | 0.631 | 48.57 | 13.4 |
| 7.7 | 2.74 | 2.29 | 2.37 | -0.34 | -0.01 | 0.20 | 3.26 | 2.90 | 2.99 | -0.15 | -0.02 | 0.49 | 1.788 | 0.852 | 66.51 | 15.8 |
| 7.8 | 1.18 | 1.32 | 1.16 | -0.14 | -0.02 | -0.08 | 3.09 | 2.54 | 2.63 | -0.46 | 0.02 | 0.32 | 1.454 | 0.946 | 74.80 | 15.8 |
| 7.9 | 0.65 | 1.05 | 0.90 | 0.22 | -0.07 | -0.08 | 1.65 | 1.60 | 1.45 | -0.32 | 0.02 | 0.21 | 1.153 | 0.679 | 54.39 | 9.7 |
| 8.0 | 1.26 | 1.40 | 1.41 | 0.19 | -0.08 | -0.09 | 0.79 | 0.95 | 0.78 | -0.05 | -0.01 | 0.16 | 1.215 | 0.346 | 28.05 | 3.5 |
| 8.1 | 1.83 | 1.83 | 1.91 | 0.09 | -0.06 | -0.09 | 0.60 | 0.70 | 0.59 | 0.01 | 0.01 | 0.11 | 1.382 | 0.227 | 18.67 | 3.5 |
| 8.2 | 2.20 | 2.19 | 2.27 | 0.02 | -0.10 | -0.08 | 0.59 | 0.66 | 0.60 | 0.03 | 0.04 | 0.08 | 1.505 | 0.205 | 17.03 | 4.7 |
| 8.3 | 2.45 | 2.41 | 2.51 | -0.02 | -0.13 | -0.06 | 0.62 | 0.70 | 0.65 | 0.00 | 0.01 | 0.07 | 1.582 | 0.209 | 17.58 | 5.7 |
| 8.4 | 2.69 | 2.60 | 2.73 | -0.05 | -0.15 | -0.07 | 0.65 | 0.69 | 0.71 | -0.02 | 0.01 | 0.06 | 1.649 | 0.207 | 17.63 | 6.6 |
| 8.5 | 2.92 | 2.85 | 2.93 | -0.07 | -0.21 | -0.05 | 0.78 | 0.76 | 0.85 | -0.07 | -0.01 | 0.03 | 1.719 | 0.231 | 19.93 | 7.7 |
| 8.6 | 3.05 | 3.01 | 3.01 | -0.03 | -0.23 | -0.01 | 0.91 | 0.92 | 1.01 | -0.11 | -0.09 | 0.04 | 1.759 | 0.269 | 23.42 | 8.4 |
| 8.7 | 3.19 | 3.11 | 3.08 | 0.01 | -0.22 | 0.02 | 1.06 | 1.06 | 1.08 | -0.09 | -0.15 | 0.07 | 1.793 | 0.298 | 26.29 | 9.1 |
| 8.8 | 3.23 | 3.14 | 3.19 | -0.01 | -0.19 | 0.00 | 1.27 | 1.21 | 1.20 | -0.08 | -0.20 | 0.13 | 1.816 | 0.337 | 30.09 | 9.7 |
| 8.9 | 3.21 | 3.17 | 3.25 | 0.00 | -0.15 | -0.05 | 1.36 | 1.29 | 1.37 | -0.14 | -0.24 | 0.16 | 1.829 | 0.367 | 33.14 | 10.1 |
| 9.0 | 3.28 | 3.21 | 3.21 | 0.09 | -0.11 | -0.11 | 1.50 | 1.39 | 1.55 | -0.12 | -0.30 | 0.15 | 1.843 | 0.401 | 36.58 | 10.6 |
| 9.1 | 3.19 | 3.25 | 3.13 | 0.09 | 0.01 | -0.14 | 1.71 | 1.50 | 1.63 | -0.05 | -0.33 | 0.09 | 1.839 | 0.438 | 40.39 | 10.9 |
| 9.2 | 3.03 | 3.24 | 3.13 | 0.06 | 0.07 | -0.13 | 1.71 | 1.60 | 1.69 | -0.08 | -0.28 | 0.08 | 1.827 | 0.456 | 42.49 | 10.9 |
| 9.3 | 3.02 | 3.26 | 3.06 | 0.13 | 0.14 | -0.18 | 1.60 | 1.65 | 1.74 | -0.08 | -0.24 | 0.08 | 1.822 | 0.456 | 43.01 | 10.9 |
| 9.4 | 3.17 | 3.32 | 3.06 | 0.15 | 0.16 | -0.20 | 1.59 | 1.78 | 1.75 | 0.02 | -0.15 | 0.01 | 1.844 | 0.463 | 44.10 | 11.2 |
| 9.5 | 3.23 | 3.27 | 3.04 | 0.08 | 0.13 | -0.18 | 1.72 | 1.94 | 1.78 | 0.05 | -0.09 | -0.04 | 1.850 | 0.490 | 47.21 | 11.5 |
| 9.6 | 3.28 | 3.20 | 3.07 | 0.08 | 0.11 | -0.15 | 1.78 | 2.01 | 1.77 | 0.05 | -0.09 | -0.08 | 1.852 | 0.501 | 48.70 | 11.7 |
| 9.7 | 3.32 | 3.17 | 3.13 | 0.03 | 0.09 | -0.11 | 1.94 | 2.03 | 1.82 | 0.12 | -0.06 | -0.09 | 1.864 | 0.518 | 50.92 | 12.0 |
| 9.8 | 3.28 | 3.17 | 3.17 | -0.08 | 0.04 | -0.08 | 2.00 | 2.08 | 1.88 | 0.09 | -0.07 | -0.10 | 1.868 | 0.532 | 52.84 | 12.2 |
| 9.9 | 3.35 | 3.21 | 3.24 | -0.09 | 0.04 | -0.05 | 2.10 | 2.16 | 1.94 | 0.01 | -0.14 | -0.09 | 1.888 | 0.546 | 54.83 | 12.6 |
| 10.0 | 3.32 | 3.17 | 3.29 | -0.11 | 0.11 | -0.04 | 2.26 | 2.28 | 2.06 | -0.03 | -0.16 | -0.09 | 1.897 | 0.580 | 58.83 | 13.1 |
| 10.1 | 3.26 | 3.14 | 3.32 | -0.10 | 0.14 | 0.00 | 2.30 | 2.35 | 2.17 | -0.13 | -0.15 | -0.09 | 1.897 | 0.599 | 61.32 | 13.3 |
| 10.2 | 3.37 | 3.11 | 3.41 | 0.01 | 0.22 | 0.03 | 2.32 | 2.40 | 2.31 | -0.16 | -0.17 | -0.05 | 1.915 | 0.612 | 63.23 | 13.7 |
| 10.3 | 3.53 | 3.16 | 3.42 | 0.02 | 0.37 | 0.03 | 2.60 | 2.48 | 2.59 | -0.12 | -0.09 | -0.01 | 1.950 | 0.656 | 68.45 | 14.6 |
| 10.4 | 3.42 | 3.14 | 3.28 | 0.06 | 0.41 | 0.04 | 3.02 | 2.65 | 2.81 | -0.20 | 0.15 | 0.03 | 1.951 | 0.724 | 76.36 | 15.5 |
| 10.5 | 3.07 | 3.10 | 3.07 | 0.21 | 0.23 | -0.01 | 3.27 | 2.81 | 2.98 | -0.14 | 0.38 | 0.10 | 1.923 | 0.786 | 83.60 | 16.0 |
| 10.6 | 2.71 | 2.93 | 2.87 | 0.17 | -0.07 | -0.09 | 3.24 | 3.02 | 2.94 | -0.02 | 0.34 | 0.09 | 1.873 | 0.819 | 87.99 | 16.1 |
| 10.7 | 2.57 | 2.68 | 2.92 | 0.17 | -0.14 | -0.14 | 3.09 | 3.02 | 2.93 | -0.04 | 0.16 | 0.07 | 1.841 | 0.818 | 88.71 | 15.8 |
| 10.8 | 2.59 | 2.61 | 2.93 | 0.21 | -0.13 | -0.20 | 3.09 | 2.96 | 3.20 | 0.03 | 0.13 | 0.04 | 1.846 | 0.834 | 91.33 | 16.1 |
| 10.9 | 2.44 | 2.54 | 2.56 | 0.13 | -0.24 | -0.25 | 3.17 | 2.96 | 3.45 | 0.08 | 0.06 | -0.06 | 1.814 | 0.880 | 97.21 | 16.6 |
| 11.0 | 2.35 | 2.53 | 2.23 | 0.12 | -0.20 | -0.22 | 3.08 | 2.95 | 3.25 | 0.03 | -0.11 | -0.14 | 1.770 | 0.874 | 97.40 | 16.1 |
| 11.1 | 2.34 | 2.51 | 2.24 | 0.19 | -0.09 | -0.17 | 3.11 | 3.01 | 3.11 | 0.07 | -0.16 | -0.21 | 1.767 | 0.871 | 97.96 | 16.0 |
| 11.2 | 2.25 | 2.51 | 2.18 | 0.15 | -0.04 | -0.12 | 3.14 | 3.02 | 3.14 | 0.13 | -0.12 | -0.25 | 1.758 | 0.882 | 100.16 | 16.1 |
| 11.3 | 2.22 | 2.57 | 2.08 | 0.17 | -0.06 | -0.06 | 3.12 | 3.18 | 3.05 | 0.14 | -0.16 | -0.27 | 1.754 | 0.888 | 101.73 | 16.2 |
| 11.4 | 2.19 | 2.42 | 2.17 | 0.14 | 0.02 | 0.01 | 3.23 | 3.51 | 2.99 | 0.29 | -0.22 | -0.30 | 1.762 | 0.920 | 106.28 | 16.8 |
| 11.5 | 2.02 | 1.97 | 2.19 | -0.08 | 0.12 | 0.14 | 3.26 | 3.51 | 3.13 | 0.30 | -0.20 | -0.26 | 1.725 | 0.956 | 111.45 | 17.3 |
| 11.6 | 1.97 | 1.91 | 2.12 | -0.11 | 0.18 | 0.15 | 3.18 | 3.27 | 3.23 | 0.14 | -0.14 | -0.16 | 1.703 | 0.947 | 111.36 | 17.0 |
| 11.7 | 1.98 | 1.94 | 2.02 | -0.06 | 0.20 | 0.16 | 3.25 | 3.33 | 3.34 | 0.11 | -0.05 | -0.15 | 1.708 | 0.968 | 114.77 | 17.4 |
| 11.8 | 1.88 | 1.82 | 1.80 | -0.06 | 0.16 | 0.17 | 3.36 | 3.39 | 3.40 | 0.14 | 0.00 | -0.11 | 1.686 | 1.004 | 120.06 | 18.0 |
| 11.9 | 1.68 | 1.68 | 1.64 | -0.11 | 0.15 | 0.20 | 3.37 | 3.40 | 3.30 | 0.12 | 0.01 | -0.07 | 1.645 | 1.021 | 123.12 | 18.2 |
| 12.0 | 1.61 | 1.53 | 1.60 | -0.10 | 0.16 | 0.19 | 3.25 | 3.33 | 3.23 | 0.09 | 0.05 | 0.02 | 1.614 | 1.013 | 123.23 | 17.9 |
| 12.1 | 1.63 | 1.50 | 1.57 | -0.13 | 0.13 | 0.13 | 3.30 | 3.24 | 3.21 | 0.10 | 0.09 | 0.07 | 1.608 | 1.010 | 123.87 | 17.8 |
| 12.2 | 1.52 | 1.48 | 1.54 | -0.18 | 0.07 | 0.06 | 3.37 | 3.25 | 3.21 | 0.04 | 0.12 | 0.07 | 1.601 | 1.024 | 126.57 | 18.0 |
| 12.3 | 1.39 | 1.43 | 1.48 | -0.14 | 0.01 | 0.03 | 3.40 | 3.23 | 3.27 | -0.07 | 0.09 | 0.04 | 1.587 | 1.041 | 129.83 | 18.4 |
| 12.4 | 1.23 | 1.40 | 1.35 | -0.05 | -0.01 | 0.00 | 3.35 | 3.26 | 3.27 | -0.07 | 0.05 | 0.03 | 1.562 | 1.055 | 132.57 | 18.6 |
| 12.5 | 1.19 | 1.32 | 1.28 | 0.00 | -0.02 | -0.02 | 3.29 | 3.31 | 3.21 | -0.03 | 0.01 | -0.03 | 1.544 | 1.059 | 134.11 | 18.7 |
| 12.6 | 1.10 | 1.22 | 1.29 | -0.01 | 0.02 | 0.01 | 3.30 | 3.32 | 3.22 | 0.02 | -0.04 | -0.06 | 1.533 | 1.070 | 136.67 | 18.9 |
| 12.7 | 1.01 | 1.10 | 1.20 | -0.03 | 0.07 | 0.04 | 3.27 | 3.35 | 3.32 | 0.03 | -0.05 | -0.08 | 1.515 | 1.093 | 140.65 | 19.4 |
| 12.8 | 0.92 | 0.95 | 1.03 | -0.06 | 0.14 | 0.09 | 3.22 | 3.27 | 3.27 | 0.04 | -0.02 | -0.05 | 1.476 | 1.101 | 142.83 | 19.6 |
| 12.9 | 0.88 | 0.93 | 1.04 | -0.07 | 0.15 | 0.06 | 3.19 | 3.19 | 3.22 | 0.01 | 0.07 | -0.04 | 1.465 | 1.093 | 142.91 | 19.4 |
| 13.0 | 0.78 | 0.89 | 0.93 | -0.06 | 0.09 | 0.10 | 3.18 | 3.21 | 3.33 | 0.01 | 0.14 | -0.06 | 1.453 | 1.115 | 146.97 | 20.0 |
| 13.1 | 0.70 | 0.79 | 0.71 | -0.06 | 0.02 | 0.12 | 3.10 | 3.19 | 3.28 | 0.01 | 0.13 | -0.01 | 1.416 | 1.127 | 149.58 | 20.3 |
| 13.2 | 0.68 | 0.74 | 0.63 | -0.09 | 0.00 | 0.12 | 3.06 | 3.17 | 3.14 | 0.01 | 0.09 | 0.02 | 1.393 | 1.121 | 149.99 | 20.2 |
| 13.3 | 0.61 | 0.65 | 0.60 | -0.09 | 0.01 | 0.08 | 3.05 | 3.18 | 3.07 | -0.05 | 0.08 | 0.05 | 1.375 | 1.128 | 152.01 | 20.4 |
| 13.4 | 0.55 | 0.51 | 0.57 | -0.05 | 0.01 | 0.07 | 3.01 | 3.12 | 3.02 | -0.05 | 0.10 | 0.02 | 1.349 | 1.130 | 153.48 | 20.6 |
| 13.5 | 0.48 | 0.47 | 0.55 | -0.05 | -0.02 | 0.10 | 3.00 | 3.02 | 3.01 | -0.03 | 0.10 | 0.03 | 1.332 | 1.129 | 154.51 | 20.6 |
| 13.6 | 0.37 | 0.43 | 0.48 | -0.05 | -0.04 | 0.08 | 2.90 | 3.01 | 3.02 | -0.04 | 0.09 | 0.06 | 1.311 | 1.136 | 156.56 | 20.9 |
| 13.7 | 0.39 | 0.34 | 0.37 | -0.04 | -0.04 | 0.06 | 2.83 | 2.94 | 2.98 | -0.04 | 0.08 | 0.06 | 1.286 | 1.135 | 157.55 | 21.0 |
| 13.8 | 0.34 | 0.33 | 0.30 | -0.04 | -0.07 | 0.06 | 2.83 | 2.89 | 2.90 | -0.04 | 0.07 | 0.06 | 1.268 | 1.133 | 158.46 | 21.1 |
| 14.0 | 0.24 | 0.20 | 0.24 | -0.03 | -0.05 | 0.03 | 2.75 | 2.81 | 2.82 | -0.07 | 0.02 | 0.08 | 1.230 | 1.135 | 161.07 | 21.4 |
| 14.5 | 0.07 | -0.06 | -0.06 | 0.02 | -0.03 | -0.04 | 2.58 | 2.69 | 2.62 | -0.07 | 0.00 | 0.06 | 1.143 | 1.150 | 169.00 | 22.7 |
| 15.0 | -0.23 | -0.33 | -0.26 | 0.05 | -0.04 | -0.04 | 2.33 | 2.26 | 2.32 | 0.01 | -0.01 | 0.02 | 1.012 | 1.138 | 173.08 | 24.3 |
| 15.5 | -0.28 | -0.38 | -0.31 | -0.01 | 0.00 | -0.01 | 1.95 | 1.88 | 1.91 | 0.01 | -0.01 | -0.02 | 0.900 | 1.063 | 167.03 | 24.1 |
| 16.0 | -0.36 | -0.36 | -0.31 | -0.04 | -0.01 | -0.01 | 1.76 | 1.62 | 1.69 | -0.02 | 0.00 | 0.04 | 0.832 | 1.017 | 164.86 | 24.2 |
| 16.5 | -0.34 | -0.31 | -0.32 | 0.02 | 0.01 | -0.02 | 1.44 | 1.38 | 1.47 | -0.05 | -0.01 | -0.02 | 0.756 | 0.947 | 158.40 | 24.0 |
| 17.0 | -0.22 | -0.21 | -0.23 | 0.04 | 0.00 | -0.02 | 1.24 | 1.21 | 1.22 | 0.01 | 0.01 | 0.00 | 0.717 | 0.855 | 147.29 | 22.1 |
| 17.5 | -0.23 | -0.17 | -0.18 | 0.01 | 0.04 | 0.00 | 1.25 | 1.23 | 1.27 | -0.01 | 0.00 | 0.02 | 0.732 | 0.853 | 151.38 | 21.5 |
| 18.0 | -0.09 | -0.06 | -0.09 | 0.02 | 0.01 | -0.01 | 1.16 | 1.18 | 1.16 | 0.03 | 0.01 | -0.04 | 0.738 | 0.790 | 144.20 | 19.0 |
| 18.5 | -0.15 | -0.11 | -0.13 | 0.01 | 0.02 | 0.01 | 0.92 | 0.92 | 0.89 | 0.01 | 0.01 | 0.00 | 0.627 | 0.724 | 135.84 | 21.0 |
| 19.0 | -0.09 | -0.06 | -0.09 | 0.00 | 0.00 | -0.01 | 0.89 | 0.90 | 0.91 | 0.00 | 0.01 | 0.00 | 0.641 | 0.701 | 135.03 | 19.5 |
| 19.5 | -0.05 | -0.05 | -0.06 | 0.00 | 0.00 | 0.01 | 0.77 | 0.80 | 0.79 | 0.02 | 0.00 | 0.00 | 0.606 | 0.649 | 128.27 | 19.2 |
| 20.0 | -0.03 | -0.04 | -0.04 | 0.00 | -0.01 | 0.00 | 0.71 | 0.74 | 0.72 | 0.02 | -0.01 | -0.01 | 0.586 | 0.618 | 125.30 | 19.1 |
| 20.5 | -0.01 | -0.03 | -0.03 | 0.00 | 0.00 | 0.01 | 0.65 | 0.66 | 0.66 | 0.01 | -0.01 | 0.01 | 0.563 | 0.584 | 121.33 | 19.1 |
| 21.0 | -0.01 | -0.01 | -0.01 | -0.01 | 0.00 | -0.01 | 0.57 | 0.58 | 0.58 | 0.00 | -0.01 | 0.01 | 0.533 | 0.542 | 115.27 | 19.4 |
| 21.5 | 0.03 | 0.02 | 0.03 | 0.00 | 0.00 | 0.00 | 0.50 | 0.50 | 0.49 | 0.00 | 0.00 | 0.00 | 0.510 | 0.486 | 105.85 | 18.9 |
| 22.0 | 0.06 | 0.07 | 0.07 | 0.00 | 0.01 | 0.00 | 0.44 | 0.43 | 0.42 | -0.01 | 0.00 | 0.00 | 0.499 | 0.430 | 95.78 | 17.9 |
| 22.5 | 0.11 | 0.11 | 0.11 | 0.00 | 0.01 | 0.00 | 0.38 | 0.38 | 0.37 | -0.01 | 0.00 | 0.01 | 0.502 | 0.375 | 85.48 | 16.2 |
| 23.0 | 0.15 | 0.15 | 0.17 | 0.00 | 0.00 | 0.00 | 0.33 | 0.33 | 0.34 | 0.00 | 0.00 | 0.00 | 0.511 | 0.326 | 75.90 | 14.4 |
| 23.5 | 0.19 | 0.19 | 0.19 | 0.00 | 0.00 | 0.00 | 0.29 | 0.29 | 0.31 | -0.01 | 0.00 | 0.00 | 0.520 | 0.284 | 67.70 | 13.0 |
| 24.0 | 0.23 | 0.22 | 0.23 | 0.00 | 0.00 | 0.00 | 0.26 | 0.27 | 0.26 | 0.00 | 0.00 | 0.00 | 0.534 | 0.244 | 59.46 | 11.5 |
| 24.5 | 0.26 | 0.26 | 0.26 | 0.00 | 0.00 | 0.00 | 0.23 | 0.23 | 0.23 | 0.00 | 0.00 | 0.01 | 0.551 | 0.209 | 51.97 | 10.0 |
| 25.0 | 0.29 | 0.29 | 0.29 | 0.00 | 0.00 | 0.00 | 0.21 | 0.21 | 0.20 | 0.00 | 0.00 | 0.00 | 0.569 | 0.180 | 45.69 | 8.8 |

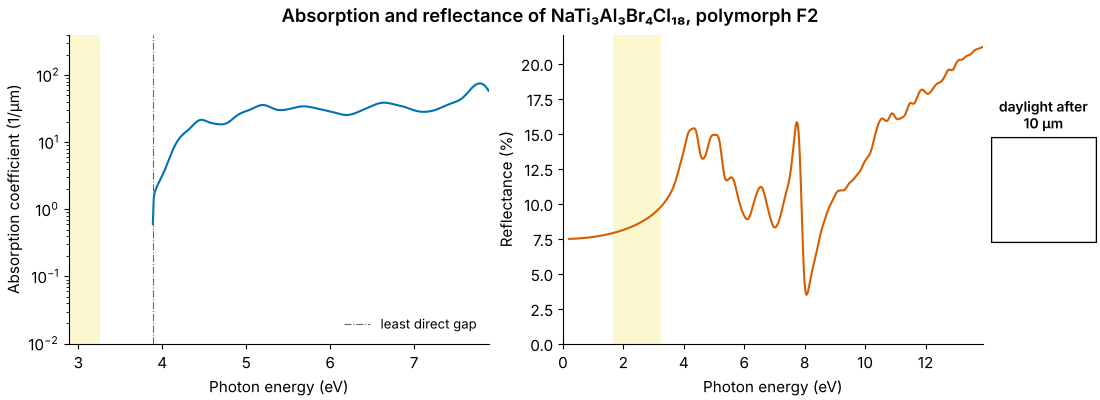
Ordering F2-251 (P1). The absorption coefficient of the mean permittivity (left), and the reflectance face on as a mean over polarisations, smoothed by 0.05 eV (middle), moved up by 0.91 eV to HSE06's gap. Yellow marks the visible range. The square is the colour of daylight after 10 µm of the crystal, with no loss to reflection.

Daylight that has passed 10 µm of the crystal has the CIELAB coordinates L* 100, a* 0, b* 0, which is colourless. With no shift it has L* 100, a* -1, b* 2, which is colourless. Daylight and the eye are the CIE's standards, D65 and the observer of 1931. Excitons, which are left out, absorb below the gap, and so could colour it.

These are the most prominent peaks of the mean ε₂ between bands below 14 eV, after smoothing by 0.1 eV. The shares are those of the transitions within 0.25 eV of each, by the shells on which they start and end.

| Energy (eV) | ε₂ | Largest shares |
| --- | --- | --- |
| 5.14 | 2.46 | Cl p → Ti d 48% and Br p → Ti d 33% |
| 6.60 | 1.90 | Cl p → Ti d 48%, Br p → Ti d 20% and Ti d → Ti d 10% |
| 7.70 | 2.65 | Cl p → Ti d 51% and Cl p → Cl p 9% |
| 11.84 | 3.35 | Cl p → Cl p 20% and Cl p → Al p 9% |

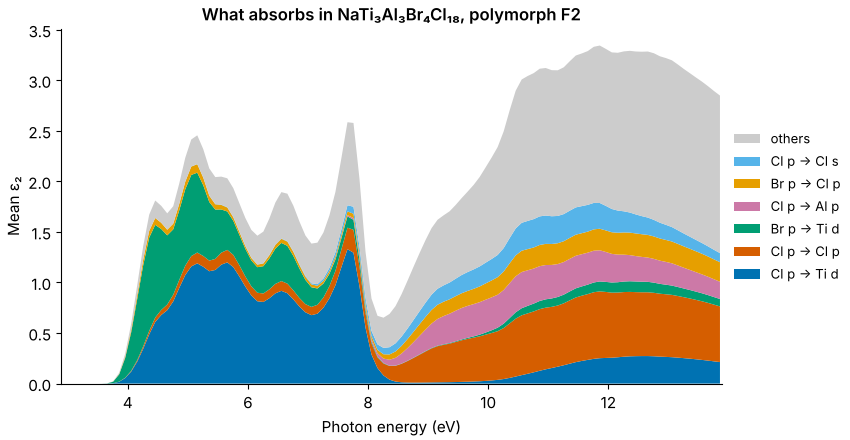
Ordering F2-251 (P1). The mean ε₂, moved up by 0.91 eV to HSE06's gap, smoothed by 0.1 eV and split by the shells on which its transitions start and end. The shares are those at the coarser mesh's points, by the states' weights in the atoms' spheres.

#### Energy loss and films

A fast electron loses energy in proportion to −Im(1/ε), which peaks at a plasmon, where ε₁ passes through zero. A peak at which ε₁ stays far from zero comes from transitions between bands, and the main plasmon can lie above the range shown. Local fields, which are left out, move such peaks, and transitions above 30 eV count here only by their static part.

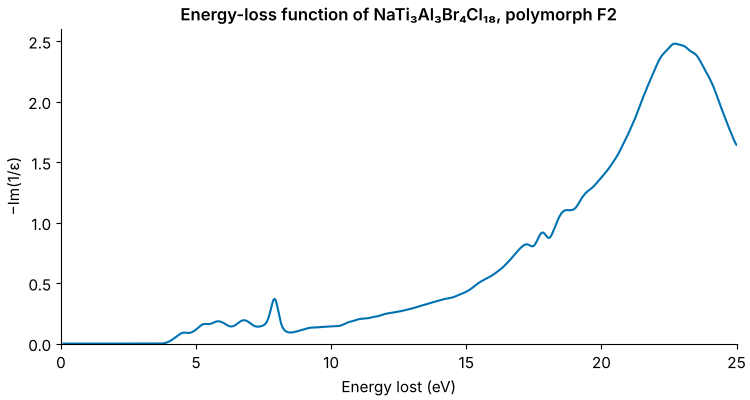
Ordering F2-251 (P1). The loss function of the mean permittivity, as fast electrons would see it at small angles, moved up by 0.91 eV to HSE06's gap, smoothed by 0.1 eV.

| Peak (eV) | −Im(1/ε) | ε₁ there | ε₂ there |
| --- | --- | --- | --- |
| 7.90 | 0.37 | 0.87 | 1.57 |
| 22.72 | 2.48 | 0.13 | 0.35 |

A free-standing film of thickness d passes the share |(1 − r²) e^(iδ) / (1 − r² e^(2iδ))|² of the light, with r = (√ε − 1)/(√ε + 1) and δ = 2π √ε d/λ. The table gives it in %, for the mean permittivity.

| Wavelength (nm) | 50 nm | 200 nm | 1000 nm |
| --- | --- | --- | --- |
| 193 | 18.3 | 0.2 | 0.0 |
| 248 | 19.5 | 0.2 | 0.0 |
| 355 | 66.2 | 84.1 | 99.6 |
| 405 | 68.9 | 92.4 | 76.9 |
| 486 | 73.8 | 70.8 | 71.1 |
| 589 | 79.3 | 86.0 | 95.0 |
| 656 | 82.1 | 97.0 | 72.7 |
| 1064 | 91.8 | 78.6 | 79.6 |
| 1550 | 95.9 | 74.3 | 83.4 |
| 2500 | 98.3 | 82.7 | 75.8 |

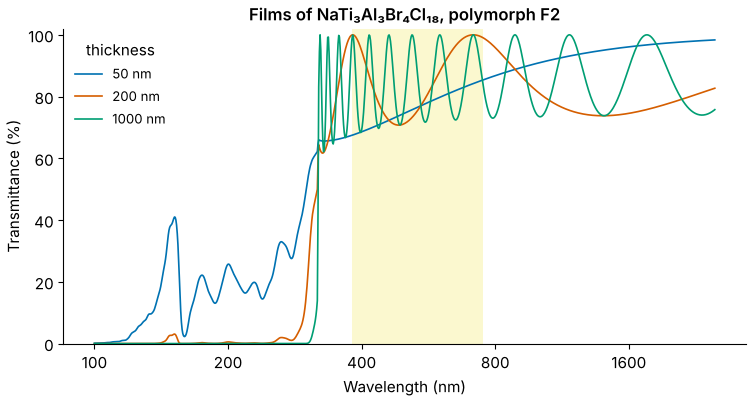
Ordering F2-251 (P1). The transmittance of free-standing films of fine grains, with their interference fringes, moved up by 0.91 eV to HSE06's gap. Yellow marks the visible range.

#### Refractive index

Under the gap the principal indices are the roots of the tensor's eigenvalues, and the birefringence is the greatest less the least. The lattice's part, which lowers the index in the infrared, is left out.

| Wavelength (nm) | Least | Middle | Greatest | Mean | Birefringence |
| --- | --- | --- | --- | --- | --- |
| 355 | 1.914 | 1.966 | 1.991 | 1.957 | 0.076 |
| 405 | 1.854 | 1.890 | 1.905 | 1.883 | 0.050 |
| 486 | 1.810 | 1.838 | 1.848 | 1.832 | 0.037 |
| 589 | 1.784 | 1.807 | 1.815 | 1.802 | 0.031 |
| 656 | 1.774 | 1.796 | 1.804 | 1.791 | 0.029 |
| 1064 | 1.752 | 1.770 | 1.776 | 1.766 | 0.025 |
| 1550 | 1.745 | 1.763 | 1.768 | 1.759 | 0.024 |
| 2500 | 1.741 | 1.759 | 1.764 | 1.755 | 0.023 |
| 5000 | 1.739 | 1.757 | 1.762 | 1.753 | 0.023 |

The Abbe number is (n₅₈₉ − 1)/(n₄₈₆ − n₆₅₆) = 0.8023/0.04040 = 20. Infrared phonons and excitons, which are missing, would both lower it.

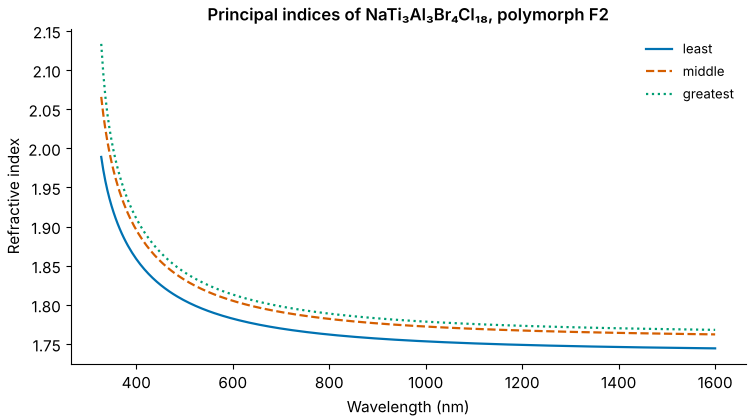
Ordering F2-251 (P1). The three principal refractive indices where the crystal doesn't absorb by direct transitions, moved up by 0.91 eV to HSE06's gap. The lattice's part is left out.

Up to 2.92 eV the mean permittivity fits Sellmeier's form n² = 2.0994 + 0.9713 λ²/(λ² − 0.05368), with λ in µm, and misses by 3.3e-04 as a root mean square. From it come the group index, n − λ dn/dλ, and the dispersion of the group velocity, λ³/(2πc²) d²n/dλ². The lattice's part, which turns the dispersion negative in the infrared, is left out.

| Wavelength (nm) | Index | Group index | Dispersion (fs²/mm) |
| --- | --- | --- | --- |
| 486 | 1.832 | 2.034 | 706 |
| 589 | 1.802 | 1.919 | 446 |
| 656 | 1.791 | 1.880 | 361 |
| 1064 | 1.766 | 1.795 | 172 |
| 1550 | 1.759 | 1.772 | 109 |
| 2500 | 1.755 | 1.760 | 65 |

#### Excitons

The gap is indirect, so this is the exciton between the two band edges, and not the one that light makes directly. The band structure's run gave the edges' curvatures along x, y and z, as inverse masses in units of the free electron's: 0.084, 0.105, 0.105 for holes and 0.241, 0.000, 0.000 for electrons. Their means are 0.098 and 0.080, so the reduced mass is μ = 1/(0.098 + 0.080) = 5.607. With the electronic permittivity ε = 3.07, the hydrogen model binds an exciton by 13.606 eV × μ/ε² = 8093 meV, at a radius of 0.529 Å × ε/μ = 0.3 Å. That radius is under 8 Å, the least at which the model is trusted here, so the number only says that the exciton is tightly bound.

#### As a solar absorber

A film of thickness d with a mirror behind it absorbs the share 1 − exp(−2αd) of each energy in the standard spectrum AM1.5G (ASTM G173, 1000 W/m²), which gives its short-circuit current J. Its dark current is taken as the emission of a perfect absorber with its gap of 3.8784 eV, without spin–orbit coupling, at 300 K: J₀ = 2πq (kT)³ (x² + 2x + 2) exp(−x)/(h³c²) = 4.37e-59 mA/cm², with q the electron's charge and x the gap over kT. So a weak edge lowers the current, and isn't allowed to raise the open-circuit voltage, V = kT ln(J/J₀ + 1)/q. The efficiency is the greatest power on the diode's curve, J × V × the fill factor, over the sunlight's. All the sunlight above the gap would give 0.0 mA/cm² and 0.1%, which is Shockley and Queisser's limit. Defects, reflection and transport are left out.

| Thickness (nm) | J (mA/cm²) | Share of the light above the gap (%) | V (V) | Fill factor | Efficiency (%) |
| --- | --- | --- | --- | --- | --- |
| 50 | 0.01 | 19 | 3.345 | 0.955 | 0.0 |
| 100 | 0.01 | 33 | 3.360 | 0.955 | 0.0 |
| 200 | 0.02 | 53 | 3.372 | 0.955 | 0.1 |
| 500 | 0.03 | 78 | 3.382 | 0.955 | 0.1 |
| 1000 | 0.03 | 87 | 3.385 | 0.955 | 0.1 |
| 2000 | 0.03 | 89 | 3.386 | 0.955 | 0.1 |
| 5000 | 0.03 | 89 | 3.386 | 0.955 | 0.1 |

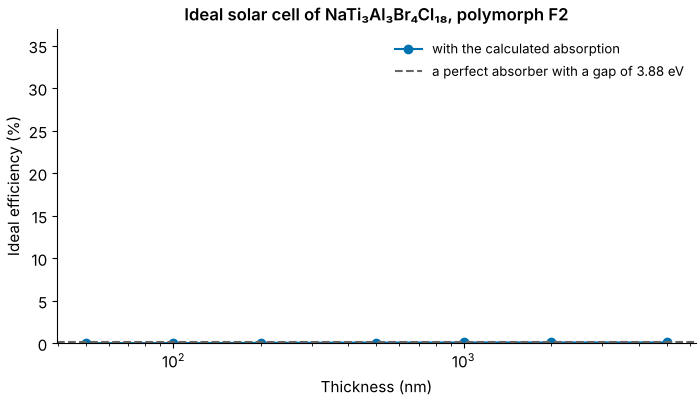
Ordering F2-251 (P1). An ideal solar cell's efficiency against the film's thickness, with two passes of the light and a perfect absorber's dark current.

#### Error bars

Each value was found again from the coarser mesh's spectrum, and with the gap raised by its own error bar. Its error bar is the root of the sum of the two changes' squares. That covers the sampling of the Brillouin zone alone. The last column has each value with r²SCAN+rVV10's own gap, and so shows how much it hangs on the functional. Neither covers excitons, local fields or the lattice's motion.

|  | Finer mesh | Coarser mesh | Gap raised by its error bar | ± | With no shift |
| --- | --- | --- | --- | --- | --- |
| Mean electronic permittivity after the shift | 3.070 | 3.071 | 3.070 | 0.000 | 3.323 |
| Least principal permittivity | 3.024 | 3.024 | 3.024 | 0.000 | 3.262 |
| Greatest principal permittivity | 3.103 | 3.104 | 3.103 | 0.000 | 3.367 |
| Mean index at 589 nm | 1.8023 | 1.8024 | 1.8023 | 0.0001 | 1.9126 |
| Birefringence at 589 nm without local fields | 0.0312 | 0.0312 | 0.0312 | 0.0000 | 0.0500 |
| Abbe number | 19.9 | 19.9 | 19.9 | 0.0 | 10.2 |
| Energy at which absorption first reaches 1 per µm (eV) | 3.892 | 3.892 | 3.892 | 0.000 | 2.995 |
| Absorption 0.5 eV above the least direct gap (1/µm) | 19.08 | 18.88 | 19.08 | 0.20 | 14.99 |
| Absorption 1 eV above the least direct gap (1/µm) | 24.85 | 24.79 | 24.85 | 0.06 | 20.05 |
| Ideal solar efficiency of a 500 nm film (%) | 0.09 | 0.09 | 0.09 | 0.00 | 4.46 |
| Ideal solar efficiency of a 2 µm film (%) | 0.11 | 0.11 | 0.11 | 0.00 | 4.78 |
| Solar limit of a perfect absorber with the same gap (%) | 0.12 | 0.12 | 0.12 | 0.00 | 4.96 |
| Reflectance at 589 nm (%) | 8.20 | 8.20 | 8.20 | 0.00 | 9.82 |

The error bar of HSE06's gaps is the 0.0004 eV between its two meshes, and covers the mesh alone.

### Means over the orderings

The weights are scaled to add to one: 0.370, 0.323 and 0.307. The spread is the weighted standard deviation, and the error bar is the weighted mean of the orderings' own.

|  | F2-411 (P1) | F2-799 (P1) | F2-251 (P1) | Weighted mean | Spread |
| --- | --- | --- | --- | --- | --- |
| Gap in r²SCAN+rVV10 (eV) | 2.80 | 2.82 | 2.97 | 2.86 | 0.08 |
| Least direct gap in r²SCAN+rVV10 (eV) | 2.80 | 2.84 | 2.98 | 2.87 | 0.08 |
| Gap in HSE06 (eV) | 3.71 | 3.73 | 3.88 | 3.77 ± 0.01 | 0.07 |
| Least direct gap after the shift (eV) | 3.71 | 3.76 | 3.89 | 3.78 ± 0.01 | 0.07 |
| Change of the gap by spin–orbit coupling (eV) | -0.05 | -0.08 | -0.06 | -0.06 | 0.01 |
| Gap in HSE06 with r²SCAN's spin–orbit change (eV) | 3.66 | 3.65 | 3.82 | 3.71 ± 0.01 | 0.08 |
| Mean electronic permittivity after the shift | 3.07 | 3.06 | 3.07 | 3.07 ± 0.01 | 0.01 |
| Most that the missing bands could add to it, by the sum rule | 0.10 | 0.10 | 0.10 | 0.10 | 0.00 |
| Least principal permittivity | 3.03 | 3.02 | 3.02 | 3.02 ± 0.01 | 0.00 |
| Greatest principal permittivity | 3.11 | 3.11 | 3.10 | 3.11 ± 0.01 | 0.00 |
| Mean permittivity with no shift | 3.33 | 3.31 | 3.32 | 3.32 | 0.01 |
| Mean index at 589 nm | 1.803 | 1.797 | 1.802 | 1.801 ± 0.001 | 0.003 |
| Birefringence at 589 nm without local fields | 0.031 | 0.033 | 0.031 | 0.032 ± 0.001 | 0.001 |
| Abbe number | 20 | 20 | 20 | 20 ± 1 | 0 |
| Energy at which absorption first reaches 1 per µm (eV) | 3.92 | 3.98 | 3.89 | 3.93 ± 0.01 | 0.04 |
| Absorption 0.5 eV above the least direct gap (1/µm) | 9.1 | 12.8 | 19.1 | 13.3 ± 0.2 | 4.1 |
| Absorption 1 eV above the least direct gap (1/µm) | 18.4 | 18.1 | 24.9 | 20.3 ± 0.1 | 3.0 |
| Exciton's radius in the hydrogen model (Å) | 0.4 | 0.4 | 0.3 | 0.4 | 0.1 |
| Ideal solar efficiency of a 500 nm film (%) | 0.2 | 0.1 | 0.1 | 0.1 ± 0.1 | 0.0 |
| Ideal solar efficiency of a 2 µm film (%) | 0.3 | 0.2 | 0.1 | 0.2 ± 0.1 | 0.1 |
| Solar limit of a perfect absorber with the same gap (%) | 0.5 | 0.5 | 0.1 | 0.4 ± 0.1 | 0.2 |
| Reflectance at 589 nm (%) | 8.2 | 8.1 | 8.2 | 8.2 ± 0.1 | 0.0 |

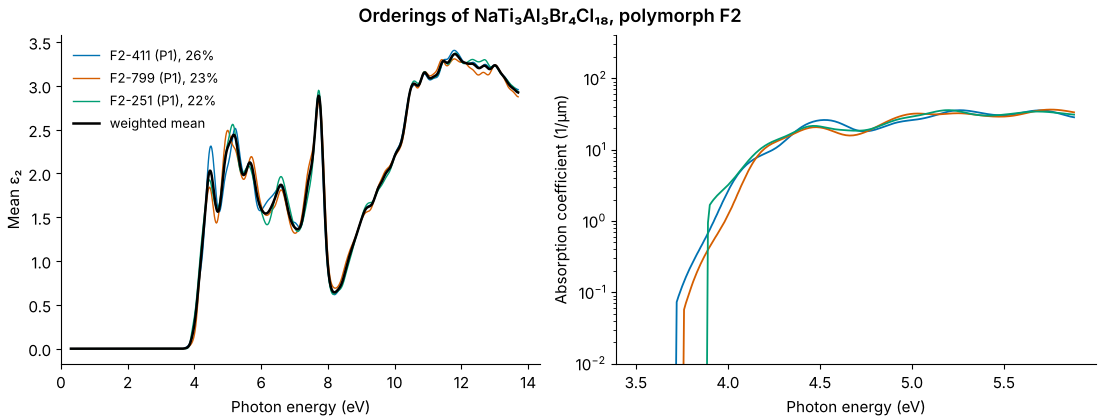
The mean ε₂ of each ordering, with the weight that it stands for at 300 K, and their weighted mean, smoothed by 0.05 eV (left), and each one's absorption near its edge (right). Any shift is each ordering's own.

### Limits

The shift rests on HSE06. Another hybrid can give another gap, which the error bars don't cover.

The exciton's radius is too small for the hydrogen model, so its binding is only a rough size.

Local fields differ between the axes, so they can change the birefringence by far more than its error bar here. A self-consistent response to a field includes them, and this spectrum doesn't.

Gaussians at a few k-points give the absorption just above the edge as separate bumps, and what they spill under the least direct gap is cut from ε₂ but kept in ε₁. So the onset and any thin film's efficiency are rough.



Further known sources of error: the limited number of empty bands.

## Carrier masses

The bands are VASP's, in r²SCAN, with a Hubbard U where the polymorph has one.

### Carrier masses of NaTi3Al3Br4Cl18 (F2)

The values are means over the orderings F2-1 (2%), F2-411 (26%) and F2-799 (23%), by the shares that they stand for at 300 K. The other 49% of the polymorph is left out, and may differ. Each is treated as a perfect crystal, so the scattering by disorder among them is left out.

### Ordering F2-1

#### The bands

The cell, in Å, is the one relaxed in r²SCAN+rVV10, with 58 atoms. Tensors below are in its Cartesian frame, directions in square brackets are the nearest short multiples of its vectors, within 8°, and k-points are fractions of its reciprocal vectors.

```
    6.4903     0.0000     0.0000
    1.4372    16.4637     0.0000
    1.0280     7.6195    16.2359
```

The density was found in r²SCAN without spin–orbit coupling, in VASP, with plane waves to 500 eV on a 4×2×2 mesh. rVV10, which serves the forces, is left out.

VASP printed these iterations, with the energy, its change and the residuals:

```
       N       E                     dE             d eps       ncg     rms          rms(c)
DAV:   1    -0.564087007825E+03   -0.56409E+03   -0.10186E+01 10860   0.185E+01    0.869E+00
DAV:   2    -0.563402168081E+03    0.68484E+00   -0.34751E+00 11835   0.183E+01    0.709E+00
DAV:   3    -0.562721867560E+03    0.68030E+00   -0.71896E-01 11475   0.114E+01    0.354E+00
DAV:   4    -0.562751393169E+03   -0.29526E-01   -0.21799E-01 12000   0.288E+00    0.105E+00
DAV:   5    -0.562731263490E+03    0.20130E-01   -0.62975E-02 11700   0.213E+00    0.522E-01
DAV:   6    -0.562727677689E+03    0.35858E-02   -0.10771E-02 11700   0.729E-01    0.306E-01
DAV:   7    -0.562727612207E+03    0.65482E-04   -0.40247E-03 11850   0.202E-01    0.114E-01
DAV:   8    -0.562727621527E+03   -0.93201E-05   -0.19811E-04  6720   0.157E-01    0.644E-02
DAV:   9    -0.562727561756E+03    0.59771E-04   -0.68720E-05  5400   0.119E-01    0.394E-02
DAV:  10    -0.562727563192E+03   -0.14362E-05   -0.91211E-05  4320   0.544E-02
   1 F= -.56272756E+03 E0= -.56272756E+03  d E =-.658307E-12
```

Transport needs the bands' slopes within a few kT of each edge, which a uniform mesh smooths over where a valley is narrow. So the levels were found on a 6×4×4 mesh. No band bends sharply enough near an edge to need a finer spacing there. The mesh has 52 distinct k-points. 36 valence and 30 conduction bands come within 1.2 eV of the edges, and BoltzTraP2 fitted each by a Fourier series that reaches 120 Å in real space. The density, the levels and the fit took 3080 s on 60 CPUs (AMD EPYC).

These are the levels in eV that VASP returned at those k-points, beginning with the nearest to either edge. V1 is the highest valence level and C1 the lowest conduction level.

| k | V3 | V2 | V1 | C1 | C2 | C3 |
| --- | --- | --- | --- | --- | --- | --- |
| (0.5, 0, 0) | −1.0665 | −1.0002 | −0.6625 | 2.1603 | 2.2121 | 2.2463 |
| (0.5, 0, 0.25) | −1.0711 | −0.9989 | −0.6625 | 2.1603 | 2.2120 | 2.2459 |
| (0.5, 0, 0.5) | −1.0739 | −0.9977 | −0.6625 | 2.1604 | 2.2119 | 2.2456 |
| (0, 0, 0) | −1.1092 | −1.0010 | −0.8961 | 2.1129 | 2.1486 | 2.1832 |
| (0, 0, 0.25) | −1.1084 | −1.0011 | −0.8974 | 2.1129 | 2.1487 | 2.1832 |
| (0, 0, 0.5) | −1.1078 | −1.0011 | −0.8987 | 2.1129 | 2.1488 | 2.1832 |
| (0, 0.25, 0) | −1.1108 | −1.0018 | −0.8976 | 2.1129 | 2.1486 | 2.1833 |
| (0, 0.25, 0.25) | −1.1100 | −1.0018 | −0.8972 | 2.1129 | 2.1487 | 2.1833 |
| (0, 0.25, 0.5) | −1.1097 | −1.0019 | −0.8985 | 2.1129 | 2.1487 | 2.1833 |
| (0, 0.5, 0.25) | −1.1126 | −1.0026 | −0.8987 | 2.1129 | 2.1487 | 2.1833 |
| (0, 0.5, 0.5) | −1.1124 | −1.0026 | −0.8983 | 2.1129 | 2.1487 | 2.1833 |
| (0, 0.25, −0.25) | −1.1104 | −1.0018 | −0.8988 | 2.1130 | 2.1488 | 2.1832 |
| (0, 0.5, 0) | −1.1126 | −1.0025 | −0.8990 | 2.1130 | 2.1487 | 2.1833 |
| (0.5, 0.25, 0) | −1.0709 | −1.0008 | −0.6629 | 2.1603 | 2.2118 | 2.2459 |
| (0.5, 0.25, −0.25) | −1.0739 | −0.9996 | −0.6629 | 2.1603 | 2.2117 | 2.2455 |
| (0.5, 0.25, 0.25) | −1.0678 | −1.0005 | −0.6630 | 2.1603 | 2.2119 | 2.2461 |
| (0.5, 0.25, 0.5) | −1.0727 | −0.9991 | −0.6630 | 2.1603 | 2.2118 | 2.2457 |
| (0.5, 0.5, 0) | −1.0737 | −1.0015 | −0.6634 | 2.1603 | 2.2116 | 2.2455 |
| (0.5, 0.5, 0.25) | −1.0725 | −1.0010 | −0.6634 | 2.1603 | 2.2116 | 2.2457 |
| (0.5, 0.5, 0.5) | −1.0692 | −1.0007 | −0.6634 | 2.1603 | 2.2117 | 2.2459 |
| (0.167, 0.5, 0.5) | −1.0733 | −0.9628 | −0.8987 | 2.1353 | 2.1519 | 2.2029 |
| (0.167, 0, 0) | −1.0729 | −0.9620 | −0.8965 | 2.1354 | 2.1519 | 2.2028 |
| (0.167, 0, 0.25) | −1.0717 | −0.9619 | −0.8970 | 2.1354 | 2.1519 | 2.2028 |
| (0.167, 0, 0.5) | −1.0706 | −0.9615 | −0.8966 | 2.1354 | 2.1520 | 2.2028 |
| (0.167, 0, −0.25) | −1.0719 | −0.9616 | −0.8961 | 2.1354 | 2.1519 | 2.2028 |
| (0.167, 0.25, 0) | −1.0729 | −0.9623 | −0.8977 | 2.1354 | 2.1520 | 2.2029 |
| (0.167, 0.25, 0.25) | −1.0731 | −0.9628 | −0.8978 | 2.1354 | 2.1520 | 2.2029 |
| (0.167, 0.25, 0.5) | −1.0720 | −0.9624 | −0.8977 | 2.1354 | 2.1520 | 2.2029 |
| (0.167, 0.5, 0.25) | −1.0728 | −0.9626 | −0.8991 | 2.1354 | 2.1519 | 2.2029 |
| (0.167, 0.5, −0.25) | −1.0732 | −0.9623 | −0.8988 | 2.1354 | 2.1519 | 2.2029 |
| (0.167, −0.25, 0.25) | −1.0714 | −0.9616 | −0.8983 | 2.1354 | 2.1519 | 2.2028 |
| (0.167, −0.25, 0.5) | −1.0718 | −0.9618 | −0.8976 | 2.1354 | 2.1519 | 2.2028 |
| (0.167, −0.25, −0.25) | −1.0732 | −0.9620 | −0.8973 | 2.1354 | 2.1517 | 2.2028 |
| (0.167, 0.25, −0.25) | −1.0719 | −0.9620 | −0.8976 | 2.1355 | 2.1520 | 2.2029 |
| (0.167, 0.5, 0) | −1.0728 | −0.9621 | −0.8992 | 2.1355 | 2.1519 | 2.2029 |
| (0.167, −0.25, 0) | −1.0728 | −0.9617 | −0.8980 | 2.1355 | 2.1518 | 2.2028 |
| (0.333, −0.25, 0.5) | −1.0519 | −1.0015 | −0.7455 | 2.1569 | 2.1852 | 2.2376 |
| (0.333, −0.25, −0.25) | −1.0479 | −1.0028 | −0.7455 | 2.1569 | 2.1853 | 2.2379 |
| (0.333, 0, 0) | −1.0472 | −1.0029 | −0.7451 | 2.1570 | 2.1853 | 2.2380 |
| (0.333, 0, −0.25) | −1.0515 | −1.0012 | −0.7450 | 2.1570 | 2.1854 | 2.2378 |
| (0.333, 0.5, 0.25) | −1.0522 | −1.0041 | −0.7462 | 2.1570 | 2.1851 | 2.2377 |
| (0.333, 0.5, 0.5) | −1.0485 | −1.0036 | −0.7461 | 2.1570 | 2.1852 | 2.2379 |
| (0.333, −0.25, 0) | −1.0459 | −1.0039 | −0.7456 | 2.1570 | 2.1852 | 2.2381 |
| (0.333, −0.25, 0.25) | −1.0498 | −1.0025 | −0.7456 | 2.1570 | 2.1852 | 2.2378 |
| (0.333, 0, 0.25) | −1.0454 | −1.0022 | −0.7450 | 2.1571 | 2.1853 | 2.2381 |
| (0.333, 0, 0.5) | −1.0497 | −1.0005 | −0.7450 | 2.1571 | 2.1853 | 2.2378 |
| (0.333, 0.25, 0) | −1.0518 | −1.0038 | −0.7457 | 2.1571 | 2.1852 | 2.2378 |
| (0.333, 0.25, 0.25) | −1.0478 | −1.0037 | −0.7457 | 2.1571 | 2.1852 | 2.2380 |
| (0.333, 0.5, 0) | −1.0505 | −1.0048 | −0.7462 | 2.1571 | 2.1852 | 2.2379 |
| (0.333, 0.5, −0.25) | −1.0468 | −1.0044 | −0.7461 | 2.1571 | 2.1852 | 2.2381 |
| (0.333, 0.25, 0.5) | −1.0463 | −1.0027 | −0.7456 | 2.1572 | 2.1853 | 2.2380 |
| (0.333, 0.25, −0.25) | −1.0504 | −1.0027 | −0.7456 | 2.1572 | 2.1853 | 2.2379 |

BoltzTraP2 returned −0.6626 eV for the valence band's top and 2.1129 eV for the conduction band's bottom. Their difference is a gap of 2.775 eV, against 2.776 eV in the run that relaxed the cell, which had rVV10 and other settings. A semilocal gap is too narrow, and a hybrid functional widens it by mixing in exact exchange. In separate runs in our DFT code, the dielectric-dependent hybrid of r²SCAN made this state's gap 2.777 eV wider than r²SCAN did, so for transport the two sides were moved that much further apart. That matters only for carriers that heat excites across it, and leaves the masses as they are.

A series can swing between its points, so 40 further k-points beside the edges were calculated and kept out of the fit:

| k | V1 calculated | V1 fitted | C1 calculated | C1 fitted |
| --- | --- | --- | --- | --- |
| (0.005, −0.018, −0.011) | −0.8961 | −0.8962 | 2.1129 | 2.1129 |
| (−0.026, −0.013, 0.028) | −0.8968 | −0.8974 | 2.1135 | 2.1137 |
| (−0.016, 0.048, −0.071) | −0.8968 | −0.8970 | 2.1131 | 2.1132 |
| (−0.068, 0.088, 0.057) | −0.9011 | −0.9029 | 2.1169 | 2.1178 |
| (0.005, −0.018, 0.239) | −0.8975 | −0.8975 | 2.1129 | 2.1129 |
| (−0.026, −0.013, 0.278) | −0.8981 | −0.8988 | 2.1135 | 2.1137 |
| (−0.016, 0.048, 0.179) | −0.8968 | −0.8972 | 2.1132 | 2.1132 |
| (−0.068, 0.088, 0.307) | −0.9014 | −0.9036 | 2.1169 | 2.1178 |
| (0.005, −0.018, 0.489) | −0.8987 | −0.8987 | 2.1130 | 2.1129 |
| (−0.026, −0.013, −0.472) | −0.8994 | −0.8998 | 2.1135 | 2.1137 |
| (−0.016, 0.048, 0.429) | −0.8986 | −0.8989 | 2.1132 | 2.1132 |
| (−0.068, 0.088, −0.443) | −0.9030 | −0.9047 | 2.1170 | 2.1178 |
| (0.005, 0.232, −0.011) | −0.8974 | −0.8975 | 2.1130 | 2.1129 |
| (−0.026, 0.237, 0.028) | −0.8982 | −0.8986 | 2.1135 | 2.1137 |
| (−0.016, 0.298, −0.071) | −0.8987 | −0.8989 | 2.1132 | 2.1133 |
| (−0.068, 0.338, 0.057) | −0.9032 | −0.9048 | 2.1170 | 2.1178 |
| (0.005, 0.232, 0.239) | −0.8971 | −0.8972 | 2.1129 | 2.1129 |
| (−0.026, 0.237, 0.278) | −0.8979 | −0.8984 | 2.1135 | 2.1137 |
| (−0.016, 0.298, 0.179) | −0.8977 | −0.8980 | 2.1131 | 2.1132 |
| (−0.068, 0.338, 0.307) | −0.9024 | −0.9043 | 2.1169 | 2.1178 |
| (−0.495, −0.018, −0.011) | −0.6626 | −0.6626 | 2.1603 | 2.1603 |
| (0.474, −0.013, 0.028) | −0.6648 | −0.6644 | 2.1602 | 2.1603 |
| (0.484, 0.048, −0.071) | −0.6634 | −0.6632 | 2.1602 | 2.1603 |
| (0.432, 0.088, 0.057) | −0.6776 | −0.6758 | 2.1597 | 2.1600 |
| (−0.495, −0.018, 0.239) | −0.6626 | −0.6626 | 2.1603 | 2.1603 |
| (0.474, −0.013, 0.278) | −0.6648 | −0.6644 | 2.1602 | 2.1603 |
| (0.484, 0.048, 0.179) | −0.6634 | −0.6632 | 2.1603 | 2.1603 |
| (0.432, 0.088, 0.307) | −0.6775 | −0.6758 | 2.1598 | 2.1601 |
| (−0.495, −0.018, 0.489) | −0.6626 | −0.6626 | 2.1603 | 2.1604 |
| (0.474, −0.013, −0.472) | −0.6648 | −0.6644 | 2.1603 | 2.1604 |
| (0.484, 0.048, 0.429) | −0.6634 | −0.6632 | 2.1603 | 2.1604 |
| (0.432, 0.088, −0.443) | −0.6775 | −0.6758 | 2.1598 | 2.1601 |
| (−0.495, 0.232, −0.011) | −0.6630 | −0.6629 | 2.1603 | 2.1603 |
| (0.474, 0.237, 0.028) | −0.6652 | −0.6648 | 2.1602 | 2.1603 |
| (0.484, 0.298, −0.071) | −0.6639 | −0.6638 | 2.1603 | 2.1603 |
| (0.432, 0.338, 0.057) | −0.6782 | −0.6764 | 2.1597 | 2.1601 |
| (−0.495, 0.232, −0.261) | −0.6630 | −0.6629 | 2.1603 | 2.1603 |
| (0.474, 0.237, −0.222) | −0.6652 | −0.6648 | 2.1603 | 2.1603 |
| (0.484, 0.298, −0.321) | −0.6639 | −0.6638 | 2.1603 | 2.1603 |
| (0.432, 0.338, −0.193) | −0.6781 | −0.6764 | 2.1598 | 2.1601 |

Over all the bands, weighted by how near each level is to its edge, the root mean square miss is 0.5 meV. The series doesn't overshoot the calculated edges.

#### Valleys and band edges

A valley is a minimum of a band's distance from the gap. Minima with a barrier of under 15 meV between them count as one valley, which is placed at a point of symmetry if it holds one, and its depth is that of its lowest point. These lie within 0.3 eV of their edge. Copies are those that symmetry makes, less any that are joined in that way, and more copies or bands hold more carriers at the same energy.

| Carriers | k | Depth (eV) | Copies | Bands |
| --- | --- | --- | --- | --- |
| holes | (0.5, 0, 0.5) | 0.000 | 1 | 1 |
| holes | (−0.183, 0.083, 0.5) | 0.299 | 2 | 1 |
| electrons | (0, 0, 0) | 0.000 | 1 | 1 |
| electrons | (0, 0, 0) | 0.035 | 1 | 1 |
| electrons | (0, 0, 0) | 0.070 | 1 | 1 |
| electrons | (0, 0, 0.5) | 0.139 | 1 | 1 |
| electrons | (0.5, 0.5, 0) | 0.222 | 1 | 2 |
| electrons | (0.5, 0.5, 0.5) | 0.261 | 1 | 1 |
| electrons | (0.5, 0.5, 0) | 0.283 | 1 | 1 |

The highest valence band is 0.24 eV wide among the calculated points, and the lowest conduction band 0.05 eV.

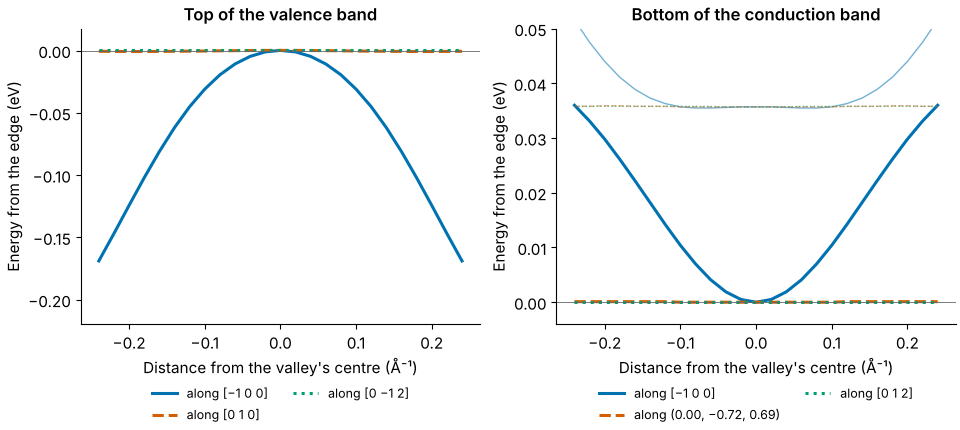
The interpolated bands of ordering F2-1 of NaTi3Al3Br4Cl18 (F2) near each edge, in r²SCAN, along the three principal axes of that side's conductivity. Thick lines are the band at the edge, and thin ones any of the next three that come into view. The two panels have their own scales.

The band at the holes' edge, in eV from that edge, through k = (0.5, 0, 0.5):

| Distance (Å⁻¹) | Along [−1 0 0] | Along [0 1 0] | Along [0 −1 2] |
| --- | --- | --- | --- |
| −0.24 | −0.1689 | −0.0006 | 0.0001 |
| −0.22 | −0.1469 | −0.0007 | 0.0001 |
| −0.20 | −0.1243 | −0.0008 | 0.0001 |
| −0.18 | −0.1021 | −0.0008 | 0.0001 |
| −0.16 | −0.0811 | −0.0007 | 0.0001 |
| −0.14 | −0.0619 | −0.0006 | 0.0001 |
| −0.12 | −0.0451 | −0.0005 | 0.0001 |
| −0.10 | −0.0310 | −0.0004 | 0.0001 |
| −0.08 | −0.0195 | −0.0002 | 0.0001 |
| −0.06 | −0.0108 | −0.0001 | 0.0001 |
| −0.04 | −0.0047 | 0.0000 | 0.0001 |
| −0.02 | −0.0011 | 0.0001 | 0.0001 |
| 0.00 | 0.0001 | 0.0001 | 0.0001 |
| 0.02 | −0.0011 | 0.0001 | 0.0001 |
| 0.04 | −0.0047 | 0.0000 | 0.0001 |
| 0.06 | −0.0108 | −0.0001 | 0.0001 |
| 0.08 | −0.0195 | −0.0002 | 0.0001 |
| 0.10 | −0.0310 | −0.0004 | 0.0001 |
| 0.12 | −0.0451 | −0.0005 | 0.0001 |
| 0.14 | −0.0619 | −0.0006 | 0.0001 |
| 0.16 | −0.0811 | −0.0007 | 0.0001 |
| 0.18 | −0.1021 | −0.0008 | 0.0001 |
| 0.20 | −0.1243 | −0.0008 | 0.0001 |
| 0.22 | −0.1469 | −0.0007 | 0.0001 |
| 0.24 | −0.1689 | −0.0006 | 0.0001 |

Its rise is its mean move away from the gap at ±0.04 Å⁻¹, and a parabola has m/mₑ = 3.81 eV Å² × k² over that rise. These masses are the fitted series' at this one point, and the next section's average over all the warm carriers.

| Along | Rise (meV) | Mass (mₑ) |
| --- | --- | --- |
| [−1 0 0] | 4.80 | 1.3 |
| [0 1 0] | 0.10 | flat |
| [0 −1 2] | 0.00 | flat |

The band at the electrons' edge, in eV from that edge, through k = (0, 0, 0):

| Distance (Å⁻¹) | Along [−1 0 0] | Along (0.00, −0.72, 0.69) | Along [0 1 2] |
| --- | --- | --- | --- |
| −0.24 | 0.0360 | 0.0001 | 0.0000 |
| −0.22 | 0.0331 | 0.0001 | 0.0000 |
| −0.20 | 0.0298 | 0.0001 | 0.0000 |
| −0.18 | 0.0261 | 0.0001 | 0.0000 |
| −0.16 | 0.0222 | 0.0001 | 0.0000 |
| −0.14 | 0.0182 | 0.0001 | 0.0000 |
| −0.12 | 0.0142 | 0.0001 | 0.0000 |
| −0.10 | 0.0104 | 0.0000 | 0.0000 |
| −0.08 | 0.0070 | 0.0000 | 0.0000 |
| −0.06 | 0.0041 | 0.0000 | 0.0000 |
| −0.04 | 0.0019 | 0.0000 | 0.0000 |
| −0.02 | 0.0005 | 0.0000 | 0.0000 |
| 0.00 | 0.0000 | 0.0000 | 0.0000 |
| 0.02 | 0.0005 | 0.0000 | 0.0000 |
| 0.04 | 0.0019 | 0.0000 | 0.0000 |
| 0.06 | 0.0041 | 0.0000 | 0.0000 |
| 0.08 | 0.0070 | 0.0000 | 0.0000 |
| 0.10 | 0.0104 | 0.0000 | 0.0000 |
| 0.12 | 0.0142 | 0.0001 | 0.0000 |
| 0.14 | 0.0182 | 0.0001 | 0.0000 |
| 0.16 | 0.0222 | 0.0001 | 0.0000 |
| 0.18 | 0.0261 | 0.0001 | 0.0000 |
| 0.20 | 0.0298 | 0.0001 | 0.0000 |
| 0.22 | 0.0331 | 0.0001 | 0.0000 |
| 0.24 | 0.0360 | 0.0001 | 0.0000 |

Its rises and masses are found in the same way.

| Along | Rise (meV) | Mass (mₑ) |
| --- | --- | --- |
| [−1 0 0] | 1.90 | 3.2 |
| (0.00, −0.72, 0.69) | 0.00 | flat |
| [0 1 2] | 0.00 | flat |

#### Effective masses

The mass that counts for conduction averages over every valley and band that the carriers occupy. With one time τ between collisions, σ = ne²τ/m, so the calculated σ/τ and n give the tensor 1/m without any knowledge of τ.

For holes at 300 K, BoltzTraP2 returned these densities and conductivities, with σ/τ in 10¹⁶ S/(m s):

| Fermi level into the band (eV) | Holes per cm³ | xx | xy | xz | yy | yz | zz |
| --- | --- | --- | --- | --- | --- | --- | --- |
| −0.250 | 1.20×10¹⁶ | 0.0279 | 0.0000 | 0.0000 | 0.0000 | 0.0000 | 0.0000 |
| −0.230 | 2.61×10¹⁶ | 0.0605 | 0.0000 | 0.0000 | 0.0000 | 0.0000 | 0.0000 |
| −0.210 | 5.65×10¹⁶ | 0.1311 | 0.0000 | 0.0000 | 0.0000 | 0.0000 | 0.0000 |
| −0.190 | 1.22×10¹⁷ | 0.2842 | 0.0000 | 0.0000 | 0.0000 | 0.0000 | 0.0000 |
| −0.170 | 2.65×10¹⁷ | 0.6156 | 0.0000 | 0.0000 | 0.0001 | 0.0000 | 0.0000 |
| −0.150 | 5.74×10¹⁷ | 1.3329 | 0.0000 | 0.0000 | 0.0002 | 0.0000 | 0.0000 |
| −0.130 | 1.24×10¹⁸ | 2.8822 | 0.0000 | 0.0000 | 0.0005 | 0.0000 | 0.0000 |
| −0.110 | 2.68×10¹⁸ | 6.2146 | 0.0000 | 0.0000 | 0.0011 | 0.0000 | 0.0000 |
| −0.090 | 5.73×10¹⁸ | 13.3191 | 0.0000 | 0.0000 | 0.0023 | 0.0000 | 0.0000 |
| −0.070 | 1.21×10¹⁹ | 28.1856 | 0.0001 | 0.0000 | 0.0047 | 0.0000 | 0.0000 |
| −0.050 | 2.50×10¹⁹ | 58.1366 | 0.0002 | 0.0000 | 0.0092 | 0.0000 | 0.0001 |
| −0.030 | 4.92×10¹⁹ | 114.2650 | 0.0004 | 0.0000 | 0.0166 | 0.0000 | 0.0002 |
| −0.010 | 8.92×10¹⁹ | 207.2800 | 0.0009 | 0.0000 | 0.0259 | 0.0000 | 0.0003 |

Between those rows, the 1.0×10¹⁷ holes per cm³ of a net doping of 10¹⁷ have this σ/τ, in the same unit:

```
    0.232222     0.000001     0.000000
    0.000001     0.000040     0.000000
    0.000000     0.000000     0.000000
```

Dividing by ne²/mₑ = 0.2818, also in that unit, gives 1/m in 1/mₑ:

```
    0.82408     0.00000     0.00000
    0.00000     0.00014     0.00000
    0.00000     0.00000     0.00000
```

Its principal masses are 1.2 along [1 0 0], over 30 along [0 1 0] and over 30 along [0 −1 2]. The conductivity mass of grains side by side is their harmonic mean, 3.64 mₑ. The Fermi level lies 0.195 eV from the edge, inside the gap, where one parabolic band of free electrons would hold 1.32×10¹⁶ per cm³. The density-of-states mass is therefore (1.00×10¹⁷/1.32×10¹⁶)^(2/3) = 3.86 mₑ.

With four different tenths of the k-points left out of the fit, though never the two at the edges, the conductivity mass is 3.636, 3.633, 3.638 and 3.633. Its largest change, 0.0071 mₑ, is taken as the error from the sampling.

For electrons at 300 K, BoltzTraP2 returned these densities and conductivities, with σ/τ in 10¹⁶ S/(m s):

| Fermi level into the band (eV) | Electrons per cm³ | xx | xy | xz | yy | yz | zz |
| --- | --- | --- | --- | --- | --- | --- | --- |
| −0.280 | 1.27×10¹⁶ | 0.0032 | 0.0000 | 0.0000 | 0.0000 | 0.0000 | 0.0000 |
| −0.260 | 2.76×10¹⁶ | 0.0069 | 0.0000 | 0.0000 | 0.0000 | 0.0000 | 0.0000 |
| −0.240 | 5.99×10¹⁶ | 0.0150 | 0.0000 | 0.0000 | 0.0000 | 0.0000 | 0.0000 |
| −0.220 | 1.30×10¹⁷ | 0.0324 | 0.0000 | 0.0000 | 0.0000 | 0.0000 | 0.0000 |
| −0.200 | 2.81×10¹⁷ | 0.0703 | 0.0000 | 0.0000 | 0.0000 | 0.0000 | 0.0000 |
| −0.180 | 6.09×10¹⁷ | 0.1523 | 0.0000 | 0.0000 | 0.0000 | 0.0000 | 0.0000 |
| −0.160 | 1.32×10¹⁸ | 0.3299 | 0.0000 | 0.0000 | 0.0000 | 0.0000 | 0.0000 |
| −0.140 | 2.86×10¹⁸ | 0.7137 | 0.0000 | 0.0000 | 0.0000 | 0.0000 | 0.0000 |
| −0.120 | 6.18×10¹⁸ | 1.5403 | 0.0000 | 0.0000 | 0.0001 | 0.0000 | 0.0000 |
| −0.100 | 1.33×10¹⁹ | 3.3075 | 0.0000 | 0.0000 | 0.0001 | 0.0000 | 0.0001 |
| −0.080 | 2.86×10¹⁹ | 7.0272 | 0.0000 | 0.0000 | 0.0002 | −0.0001 | 0.0002 |
| −0.060 | 6.05×10¹⁹ | 14.6063 | 0.0000 | 0.0000 | 0.0005 | −0.0001 | 0.0005 |

Between those rows, the 1.0×10¹⁷ electrons per cm³ of a net doping of 10¹⁷ have this σ/τ, in the same unit:

```
    0.025010     0.000000     0.000000
    0.000000     0.000001     0.000000
    0.000000     0.000000     0.000001
```

Dividing by ne²/mₑ = 0.2818, also in that unit, gives 1/m in 1/mₑ:

```
    0.08875     0.00000     0.00000
    0.00000     0.00000     0.00000
    0.00000     0.00000     0.00000
```

Its principal masses are 11 along [1 0 0], over 30 along (0.00, 0.72, −0.69) and over 30 along [0 1 2]. The conductivity mass of grains side by side is their harmonic mean, 33.8 mₑ, which says only that the band is flat and its carriers are localised. The Fermi level lies 0.227 eV from the edge, inside the gap, where one parabolic band of free electrons would hold 3.90×10¹⁵ per cm³. The density-of-states mass is therefore (1.00×10¹⁷/3.90×10¹⁵)^(2/3) = 8.70 mₑ.

With four different tenths of the k-points left out of the fit, though never the two at the edges, the conductivity mass is 33.85, 33.81, 33.83 and 33.82. Its largest change, 0.047 mₑ, is taken as the error from the sampling. BoltzTraP2's four fits and sums, for both carriers, took 25 s on 4 CPUs (AMD EPYC).

Hotter carriers reach further from the edge, where a band is no longer a parabola and other valleys begin:

| Carriers | T (K) | Lightest | Middle | Heaviest | Conductivity mass | Density-of-states mass |
| --- | --- | --- | --- | --- | --- | --- |
| holes | 300 | 1.21 | over 30 | over 30 | 3.64 | 3.86 |
| holes | 600 | 1.34 | over 30 | over 30 | 4.01 | 2.49 |
| holes | 900 | 1.71 | over 30 | over 30 | 5.12 | 2.06 |
| electrons | 300 | 11.3 | over 30 | over 30 | over 30 | 8.70 |
| electrons | 600 | 21.6 | over 30 | over 30 | over 30 | 7.12 |
| electrons | 900 | over 30 | over 30 | over 30 | over 30 | 6.26 |

#### The undoped crystal

A band holds carriers as N = 2(m kT/2πħ²)^(3/2) levels at its edge would, with m the density-of-states mass above. Heat then excites nᵢ = √(N_c N_v) exp(−E_g/2kT) of each kind. The gap is 2.775 + 2.777 = 5.552 eV, with the correction from the dielectric-dependent hybrid of r²SCAN, and is kept at its value for atoms at rest. Hybrids differ in how much exact exchange they mix in, and so in the gap. In the calculation of this polymorph's optics, HSE06 widens it by 3.769 − 2.859 = 0.910 eV. That would multiply nᵢ at 300 K by exp((2.777 − 0.910) eV/2kT), which is about 4.8×10¹⁵, and shows how uncertain nᵢ is.

| T (K) | N_c (per cm³) | N_v (per cm³) | E_g/2kT | nᵢ (per cm³) | Fermi level above the valence top (eV) |
| --- | --- | --- | --- | --- | --- |
| 300 | 6.44×10²⁰ | 1.90×10²⁰ | 107.39 | 8.04×10⁻²⁷ | 2.760 |
| 600 | 1.35×10²¹ | 2.78×10²⁰ | 53.69 | 0.00294 | 2.735 |
| 900 | 2.04×10²¹ | 3.86×10²⁰ | 35.80 | 2.52×10⁵ | 2.712 |

### Ordering F2-411

#### The bands

The cell, in Å, is the one relaxed in r²SCAN+rVV10, with 58 atoms. Tensors below are in its Cartesian frame, directions in square brackets are the nearest short multiples of its vectors, within 8°, and k-points are fractions of its reciprocal vectors.

```
    6.4879     0.0000     0.0000
    1.4934    16.5197     0.0000
    1.0265     7.6288    16.1751
```

The density was found in r²SCAN without spin–orbit coupling, in VASP, with plane waves to 500 eV on a 4×2×2 mesh. rVV10, which serves the forces, is left out.

VASP printed these iterations, with the energy, its change and the residuals:

```
       N       E                     dE             d eps       ncg     rms          rms(c)
DAV:   1    -0.563069465269E+03   -0.56307E+03   -0.96847E+00  9765   0.134E+01    0.703E+00
DAV:   2    -0.562908129437E+03    0.16134E+00   -0.15169E+00 11700   0.115E+01    0.528E+00
DAV:   3    -0.562666287135E+03    0.24184E+00   -0.35126E-01 11835   0.721E+00    0.343E+00
DAV:   4    -0.562658766163E+03    0.75210E-02   -0.15132E-01 11985   0.205E+00    0.599E-01
DAV:   5    -0.562658612178E+03    0.15398E-03   -0.41973E-02 11805   0.126E+00    0.557E-01
DAV:   6    -0.562654684577E+03    0.39276E-02   -0.51818E-03 11520   0.650E-01    0.325E-01
DAV:   7    -0.562654538222E+03    0.14635E-03   -0.29092E-03 11565   0.157E-01    0.979E-02
DAV:   8    -0.562654523130E+03    0.15093E-04   -0.12961E-04  5715   0.549E-02    0.573E-02
DAV:   9    -0.562654514683E+03    0.84468E-05   -0.61143E-05  4320   0.707E-02
   1 F= -.56265451E+03 E0= -.56265451E+03  d E =-.377997E-15
```

Transport needs the bands' slopes within a few kT of each edge, which a uniform mesh smooths over where a valley is narrow. So the levels were found on a 6×4×4 mesh. No band bends sharply enough near an edge to need a finer spacing there. The mesh has 52 distinct k-points. 39 valence and 28 conduction bands come within 1.2 eV of the edges, and BoltzTraP2 fitted each by a Fourier series that reaches 119 Å in real space. The density, the levels and the fit took 4767 s on 60 CPUs (AMD EPYC).

These are the levels in eV that VASP returned at those k-points, beginning with the nearest to either edge. V1 is the highest valence level and C1 the lowest conduction level.

| k | V3 | V2 | V1 | C1 | C2 | C3 |
| --- | --- | --- | --- | --- | --- | --- |
| (0, 0, 0) | −1.0489 | −0.9465 | −0.7486 | 2.0523 | 2.0868 | 2.1739 |
| (0, 0, 0.25) | −1.0533 | −0.9458 | −0.7490 | 2.0523 | 2.0868 | 2.1739 |
| (0, 0, 0.5) | −1.0543 | −0.9452 | −0.7493 | 2.0523 | 2.0868 | 2.1739 |
| (0, 0.25, 0) | −1.0548 | −0.9453 | −0.7493 | 2.0523 | 2.0868 | 2.1739 |
| (0, 0.25, 0.25) | −1.0471 | −0.9456 | −0.7494 | 2.0523 | 2.0868 | 2.1739 |
| (0, 0.25, 0.5) | −1.0518 | −0.9446 | −0.7498 | 2.0524 | 2.0868 | 2.1740 |
| (0, 0.25, −0.25) | −1.0570 | −0.9443 | −0.7497 | 2.0524 | 2.0868 | 2.1739 |
| (0, 0.5, 0) | −1.0606 | −0.9435 | −0.7500 | 2.0524 | 2.0869 | 2.1740 |
| (0, 0.5, 0.25) | −1.0532 | −0.9441 | −0.7501 | 2.0524 | 2.0868 | 2.1740 |
| (0, 0.5, 0.5) | −1.0454 | −0.9447 | −0.7502 | 2.0524 | 2.0868 | 2.1740 |
| (0.167, 0, 0) | −1.0454 | −0.9447 | −0.7904 | 2.0736 | 2.0905 | 2.1985 |
| (0.167, 0, 0.25) | −1.0450 | −0.9430 | −0.7905 | 2.0736 | 2.0906 | 2.1985 |
| (0.167, 0, −0.25) | −1.0503 | −0.9429 | −0.7904 | 2.0736 | 2.0905 | 2.1986 |
| (0.167, 0.25, 0) | −1.0469 | −0.9429 | −0.7903 | 2.0736 | 2.0906 | 2.1986 |
| (0.167, 0.25, 0.25) | −1.0436 | −0.9436 | −0.7905 | 2.0736 | 2.0906 | 2.1986 |
| (0.167, 0.25, 0.5) | −1.0461 | −0.9419 | −0.7908 | 2.0736 | 2.0907 | 2.1986 |
| (0.167, −0.25, 0) | −1.0479 | −0.9430 | −0.7910 | 2.0736 | 2.0905 | 2.1986 |
| (0.167, −0.25, 0.25) | −1.0474 | −0.9412 | −0.7909 | 2.0736 | 2.0905 | 2.1985 |
| (0.167, 0, 0.5) | −1.0482 | −0.9412 | −0.7905 | 2.0737 | 2.0905 | 2.1985 |
| (0.167, 0.25, −0.25) | −1.0515 | −0.9412 | −0.7905 | 2.0737 | 2.0907 | 2.1987 |
| (0.167, 0.5, 0) | −1.0505 | −0.9412 | −0.7909 | 2.0737 | 2.0906 | 2.1987 |
| (0.167, 0.5, 0.25) | −1.0452 | −0.9423 | −0.7909 | 2.0737 | 2.0906 | 2.1987 |
| (0.167, 0.5, 0.5) | −1.0456 | −0.9431 | −0.7913 | 2.0737 | 2.0905 | 2.1987 |
| (0.167, 0.5, −0.25) | −1.0493 | −0.9420 | −0.7913 | 2.0737 | 2.0906 | 2.1987 |
| (0.167, −0.25, 0.5) | −1.0481 | −0.9423 | −0.7910 | 2.0737 | 2.0905 | 2.1986 |
| (0.167, −0.25, −0.25) | −1.0483 | −0.9441 | −0.7911 | 2.0737 | 2.0904 | 2.1986 |
| (0.333, 0, 0) | −1.0193 | −0.9446 | −0.8763 | 2.0940 | 2.1239 | 2.2447 |
| (0.333, 0, −0.25) | −1.0300 | −0.9439 | −0.8762 | 2.0940 | 2.1239 | 2.2445 |
| (0.333, 0, 0.25) | −1.0181 | −0.9419 | −0.8758 | 2.0941 | 2.1239 | 2.2446 |
| (0.333, 0, 0.5) | −1.0280 | −0.9413 | −0.8757 | 2.0941 | 2.1239 | 2.2444 |
| (0.333, 0.25, 0) | −1.0277 | −0.9433 | −0.8760 | 2.0941 | 2.1239 | 2.2447 |
| (0.333, 0.25, 0.25) | −1.0182 | −0.9437 | −0.8760 | 2.0941 | 2.1239 | 2.2446 |
| (0.333, −0.25, 0) | −1.0193 | −0.9422 | −0.8761 | 2.0941 | 2.1238 | 2.2447 |
| (0.333, −0.25, 0.25) | −1.0270 | −0.9418 | −0.8755 | 2.0941 | 2.1238 | 2.2445 |
| (0.333, −0.25, 0.5) | −1.0320 | −0.9442 | −0.8758 | 2.0941 | 2.1238 | 2.2444 |
| (0.333, −0.25, −0.25) | −1.0222 | −0.9446 | −0.8764 | 2.0941 | 2.1238 | 2.2446 |
| (0.333, 0.25, 0.5) | −1.0200 | −0.9410 | −0.8759 | 2.0942 | 2.1239 | 2.2446 |
| (0.333, 0.25, −0.25) | −1.0313 | −0.9406 | −0.8759 | 2.0942 | 2.1240 | 2.2446 |
| (0.333, 0.5, 0) | −1.0305 | −0.9410 | −0.8758 | 2.0942 | 2.1238 | 2.2447 |
| (0.333, 0.5, 0.25) | −1.0294 | −0.9436 | −0.8756 | 2.0942 | 2.1238 | 2.2445 |
| (0.333, 0.5, 0.5) | −1.0212 | −0.9438 | −0.8760 | 2.0942 | 2.1238 | 2.2445 |
| (0.333, 0.5, −0.25) | −1.0216 | −0.9412 | −0.8761 | 2.0942 | 2.1239 | 2.2447 |
| (0.5, 0, 0) | −0.9965 | −0.9414 | −0.9317 | 2.0973 | 2.1501 | 2.2539 |
| (0.5, 0, 0.25) | −1.0033 | −0.9400 | −0.9315 | 2.0973 | 2.1501 | 2.2536 |
| (0.5, 0, 0.5) | −1.0119 | −0.9389 | −0.9313 | 2.0973 | 2.1502 | 2.2534 |
| (0.5, 0.25, 0) | −1.0028 | −0.9396 | −0.9315 | 2.0973 | 2.1500 | 2.2537 |
| (0.5, 0.25, 0.25) | −0.9960 | −0.9405 | −0.9323 | 2.0973 | 2.1500 | 2.2536 |
| (0.5, 0.25, 0.5) | −1.0035 | −0.9393 | −0.9320 | 2.0973 | 2.1500 | 2.2534 |
| (0.5, 0.25, −0.25) | −1.0127 | −0.9385 | −0.9312 | 2.0973 | 2.1500 | 2.2534 |
| (0.5, 0.5, 0) | −1.0133 | −0.9381 | −0.9310 | 2.0974 | 2.1499 | 2.2534 |
| (0.5, 0.5, 0.25) | −1.0033 | −0.9389 | −0.9319 | 2.0974 | 2.1499 | 2.2534 |
| (0.5, 0.5, 0.5) | −0.9960 | −0.9397 | −0.9328 | 2.0974 | 2.1500 | 2.2534 |

BoltzTraP2 returned −0.7486 eV for the valence band's top and 2.0523 eV for the conduction band's bottom. Their difference is a gap of 2.801 eV, against 2.801 eV in the run that relaxed the cell, which had rVV10 and other settings. A semilocal gap is too narrow, and a hybrid functional widens it by mixing in exact exchange. In separate runs in our DFT code, the dielectric-dependent hybrid of r²SCAN made this state's gap 2.797 eV wider than r²SCAN did, so for transport the two sides were moved that much further apart. That matters only for carriers that heat excites across it, and leaves the masses as they are.

A series can swing between its points, so 20 further k-points beside the edges were calculated and kept out of the fit:

| k | V1 calculated | V1 fitted | C1 calculated | C1 fitted |
| --- | --- | --- | --- | --- |
| (0.005, −0.018, −0.011) | −0.7487 | −0.7486 | 2.0523 | 2.0523 |
| (−0.026, −0.013, 0.028) | −0.7497 | −0.7498 | 2.0528 | 2.0530 |
| (−0.016, 0.048, −0.071) | −0.7492 | −0.7492 | 2.0525 | 2.0526 |
| (−0.068, 0.088, 0.057) | −0.7564 | −0.7567 | 2.0561 | 2.0569 |
| (0.005, −0.018, 0.239) | −0.7490 | −0.7490 | 2.0523 | 2.0523 |
| (−0.026, −0.013, 0.278) | −0.7501 | −0.7502 | 2.0529 | 2.0530 |
| (−0.016, 0.048, 0.179) | −0.7492 | −0.7493 | 2.0525 | 2.0526 |
| (−0.068, 0.088, 0.307) | −0.7566 | −0.7569 | 2.0562 | 2.0570 |
| (0.005, −0.018, 0.489) | −0.7494 | −0.7493 | 2.0524 | 2.0523 |
| (−0.026, −0.013, −0.472) | −0.7504 | −0.7505 | 2.0529 | 2.0530 |
| (−0.016, 0.048, 0.429) | −0.7497 | −0.7497 | 2.0526 | 2.0526 |
| (−0.068, 0.088, −0.443) | −0.7569 | −0.7572 | 2.0562 | 2.0570 |
| (0.005, 0.232, −0.011) | −0.7493 | −0.7493 | 2.0524 | 2.0523 |
| (−0.026, 0.237, 0.028) | −0.7505 | −0.7505 | 2.0529 | 2.0530 |
| (−0.016, 0.298, −0.071) | −0.7501 | −0.7501 | 2.0526 | 2.0526 |
| (−0.068, 0.338, 0.057) | −0.7573 | −0.7575 | 2.0562 | 2.0570 |
| (0.005, 0.232, 0.239) | −0.7494 | −0.7494 | 2.0524 | 2.0523 |
| (−0.026, 0.237, 0.278) | −0.7506 | −0.7506 | 2.0529 | 2.0530 |
| (−0.016, 0.298, 0.179) | −0.7500 | −0.7500 | 2.0526 | 2.0526 |
| (−0.068, 0.338, 0.307) | −0.7574 | −0.7577 | 2.0562 | 2.0570 |

Over all the bands, weighted by how near each level is to its edge, the root mean square miss is 0.3 meV. The series doesn't overshoot the calculated edges.

#### Valleys and band edges

A valley is a minimum of a band's distance from the gap. Minima with a barrier of under 15 meV between them count as one valley, which is placed at a point of symmetry if it holds one, and its depth is that of its lowest point. These lie within 0.3 eV of their edge. Copies are those that symmetry makes, less any that are joined in that way, and more copies or bands hold more carriers at the same energy.

| Carriers | k | Depth (eV) | Copies | Bands |
| --- | --- | --- | --- | --- |
| holes | (0, 0, 0) | 0.000 | 1 | 1 |
| holes | (0.5, 0.5, 0) | 0.190 | 1 | 1 |
| holes | (0.5, 0.5, 0.5) | 0.247 | 1 | 1 |
| holes | (0.5, 0.5, 0) | 0.277 | 1 | 1 |
| electrons | (0, 0, 0.5) | 0.000 | 1 | 1 |
| electrons | (0, 0, 0.5) | 0.034 | 1 | 1 |
| electrons | (0, 0, 0) | 0.122 | 1 | 1 |
| electrons | (0, 0, 0.5) | 0.202 | 1 | 1 |

The highest valence band is 0.18 eV wide among the calculated points, and the lowest conduction band 0.05 eV.

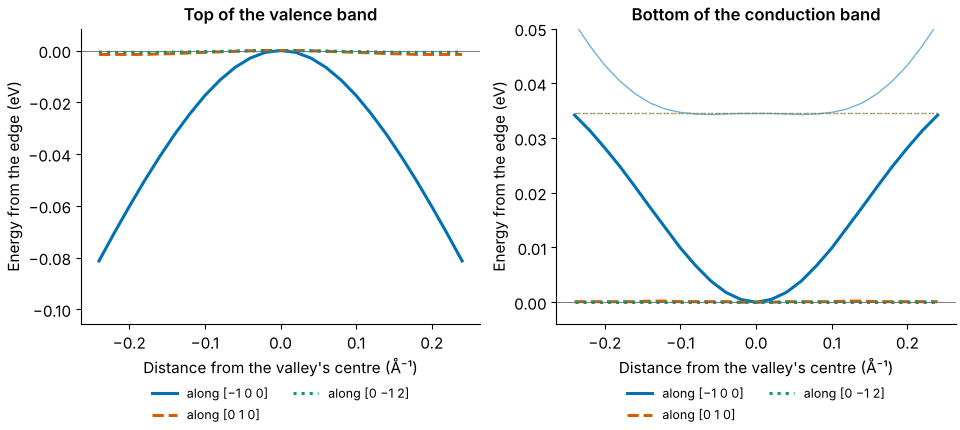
The interpolated bands of ordering F2-411 of NaTi3Al3Br4Cl18 (F2) near each edge, in r²SCAN, along the three principal axes of that side's conductivity. Thick lines are the band at the edge, and thin ones any of the next three that come into view. The two panels have their own scales.

The band at the holes' edge, in eV from that edge, through k = (0, 0, 0):

| Distance (Å⁻¹) | Along [−1 0 0] | Along [0 1 0] | Along [0 −1 2] |
| --- | --- | --- | --- |
| −0.24 | −0.0813 | −0.0015 | −0.0006 |
| −0.22 | −0.0706 | −0.0015 | −0.0007 |
| −0.20 | −0.0603 | −0.0015 | −0.0007 |
| −0.18 | −0.0504 | −0.0015 | −0.0007 |
| −0.16 | −0.0411 | −0.0013 | −0.0007 |
| −0.14 | −0.0324 | −0.0012 | −0.0006 |
| −0.12 | −0.0245 | −0.0009 | −0.0005 |
| −0.10 | −0.0174 | −0.0007 | −0.0004 |
| −0.08 | −0.0114 | −0.0005 | −0.0003 |
| −0.06 | −0.0065 | −0.0003 | −0.0002 |
| −0.04 | −0.0029 | −0.0001 | −0.0001 |
| −0.02 | −0.0007 | 0.0000 | 0.0000 |
| 0.00 | 0.0000 | 0.0000 | 0.0000 |
| 0.02 | −0.0007 | 0.0000 | 0.0000 |
| 0.04 | −0.0029 | −0.0001 | −0.0001 |
| 0.06 | −0.0065 | −0.0003 | −0.0002 |
| 0.08 | −0.0114 | −0.0005 | −0.0003 |
| 0.10 | −0.0174 | −0.0007 | −0.0004 |
| 0.12 | −0.0245 | −0.0009 | −0.0005 |
| 0.14 | −0.0324 | −0.0012 | −0.0006 |
| 0.16 | −0.0411 | −0.0013 | −0.0007 |
| 0.18 | −0.0504 | −0.0015 | −0.0007 |
| 0.20 | −0.0603 | −0.0015 | −0.0007 |
| 0.22 | −0.0706 | −0.0015 | −0.0007 |
| 0.24 | −0.0813 | −0.0015 | −0.0006 |

Its rise is its mean move away from the gap at ±0.04 Å⁻¹, and a parabola has m/mₑ = 3.81 eV Å² × k² over that rise. These masses are the fitted series' at this one point, and the next section's average over all the warm carriers.

| Along | Rise (meV) | Mass (mₑ) |
| --- | --- | --- |
| [−1 0 0] | 2.90 | 2.1 |
| [0 1 0] | 0.10 | flat |
| [0 −1 2] | 0.10 | flat |

The band at the electrons' edge, in eV from that edge, through k = (0, 0, 0.5):

| Distance (Å⁻¹) | Along [−1 0 0] | Along [0 1 0] | Along [0 −1 2] |
| --- | --- | --- | --- |
| −0.24 | 0.0342 | 0.0001 | 0.0000 |
| −0.22 | 0.0314 | 0.0001 | 0.0000 |
| −0.20 | 0.0282 | 0.0001 | 0.0000 |
| −0.18 | 0.0248 | 0.0001 | 0.0000 |
| −0.16 | 0.0211 | 0.0001 | 0.0000 |
| −0.14 | 0.0173 | 0.0002 | 0.0000 |
| −0.12 | 0.0136 | 0.0002 | 0.0000 |
| −0.10 | 0.0099 | 0.0001 | 0.0000 |
| −0.08 | 0.0067 | 0.0001 | 0.0000 |
| −0.06 | 0.0039 | 0.0001 | 0.0000 |
| −0.04 | 0.0018 | 0.0001 | 0.0000 |
| −0.02 | 0.0005 | 0.0000 | 0.0000 |
| 0.00 | 0.0000 | 0.0000 | 0.0000 |
| 0.02 | 0.0005 | 0.0000 | 0.0000 |
| 0.04 | 0.0018 | 0.0001 | 0.0000 |
| 0.06 | 0.0039 | 0.0001 | 0.0000 |
| 0.08 | 0.0067 | 0.0001 | 0.0000 |
| 0.10 | 0.0099 | 0.0001 | 0.0000 |
| 0.12 | 0.0136 | 0.0002 | 0.0000 |
| 0.14 | 0.0173 | 0.0002 | 0.0000 |
| 0.16 | 0.0211 | 0.0001 | 0.0000 |
| 0.18 | 0.0248 | 0.0001 | 0.0000 |
| 0.20 | 0.0282 | 0.0001 | 0.0000 |
| 0.22 | 0.0314 | 0.0001 | 0.0000 |
| 0.24 | 0.0342 | 0.0001 | 0.0000 |

Its rises and masses are found in the same way.

| Along | Rise (meV) | Mass (mₑ) |
| --- | --- | --- |
| [−1 0 0] | 1.80 | 3.4 |
| [0 1 0] | 0.10 | flat |
| [0 −1 2] | 0.00 | flat |

#### Effective masses

The mass that counts for conduction averages over every valley and band that the carriers occupy. With one time τ between collisions, σ = ne²τ/m, so the calculated σ/τ and n give the tensor 1/m without any knowledge of τ.

For holes at 300 K, BoltzTraP2 returned these densities and conductivities, with σ/τ in 10¹⁶ S/(m s):

| Fermi level into the band (eV) | Holes per cm³ | xx | xy | xz | yy | yz | zz |
| --- | --- | --- | --- | --- | --- | --- | --- |
| −0.260 | 1.11×10¹⁶ | 0.0118 | 0.0000 | 0.0000 | 0.0000 | 0.0000 | 0.0000 |
| −0.240 | 2.42×10¹⁶ | 0.0255 | 0.0000 | 0.0000 | 0.0000 | 0.0000 | 0.0000 |
| −0.220 | 5.24×10¹⁶ | 0.0553 | 0.0000 | 0.0000 | 0.0000 | 0.0000 | 0.0000 |
| −0.200 | 1.13×10¹⁷ | 0.1197 | 0.0000 | 0.0000 | 0.0001 | 0.0000 | 0.0000 |
| −0.180 | 2.46×10¹⁷ | 0.2595 | 0.0000 | 0.0000 | 0.0001 | 0.0000 | 0.0000 |
| −0.160 | 5.33×10¹⁷ | 0.5620 | 0.0000 | 0.0000 | 0.0003 | 0.0000 | 0.0001 |
| −0.140 | 1.15×10¹⁸ | 1.2160 | −0.0001 | 0.0000 | 0.0006 | 0.0000 | 0.0001 |
| −0.120 | 2.49×10¹⁸ | 2.6257 | −0.0002 | 0.0000 | 0.0013 | 0.0000 | 0.0003 |
| −0.100 | 5.36×10¹⁸ | 5.6449 | −0.0005 | 0.0001 | 0.0028 | 0.0001 | 0.0007 |
| −0.080 | 1.14×10¹⁹ | 12.0231 | −0.0010 | 0.0002 | 0.0059 | 0.0001 | 0.0015 |
| −0.060 | 2.40×10¹⁹ | 25.1188 | −0.0019 | 0.0004 | 0.0120 | 0.0002 | 0.0030 |
| −0.040 | 4.87×10¹⁹ | 50.5262 | −0.0037 | 0.0007 | 0.0226 | 0.0003 | 0.0058 |
| −0.020 | 9.30×10¹⁹ | 94.9711 | −0.0062 | 0.0012 | 0.0374 | 0.0001 | 0.0102 |

Between those rows, the 1.0×10¹⁷ holes per cm³ of a net doping of 10¹⁷ have this σ/τ, in the same unit:

```
    0.105526    -0.000009     0.000002
   -0.000009     0.000054     0.000001
    0.000002     0.000001     0.000013
```

Dividing by ne²/mₑ = 0.2818, also in that unit, gives 1/m in 1/mₑ:

```
    0.37448    -0.00003     0.00001
   -0.00003     0.00019     0.00000
    0.00001     0.00000     0.00005
```

Its principal masses are 2.7 along [1 0 0], over 30 along [0 1 0] and over 30 along [0 −1 2]. The conductivity mass of grains side by side is their harmonic mean, 8.01 mₑ. The Fermi level lies 0.203 eV from the edge, inside the gap, where one parabolic band of free electrons would hold 9.66×10¹⁵ per cm³. The density-of-states mass is therefore (1.00×10¹⁷/9.66×10¹⁵)^(2/3) = 4.75 mₑ.

With four different tenths of the k-points left out of the fit, though never the two at the edges, the conductivity mass is 8.008, 8.008, 8.011 and 8.006. Its largest change, 0.0048 mₑ, is taken as the error from the sampling.

For electrons at 300 K, BoltzTraP2 returned these densities and conductivities, with σ/τ in 10¹⁶ S/(m s):

| Fermi level into the band (eV) | Electrons per cm³ | xx | xy | xz | yy | yz | zz |
| --- | --- | --- | --- | --- | --- | --- | --- |
| −0.280 | 1.26×10¹⁶ | 0.0029 | 0.0000 | 0.0000 | 0.0000 | 0.0000 | 0.0000 |
| −0.260 | 2.73×10¹⁶ | 0.0063 | 0.0000 | 0.0000 | 0.0000 | 0.0000 | 0.0000 |
| −0.240 | 5.93×10¹⁶ | 0.0136 | 0.0000 | 0.0000 | 0.0000 | 0.0000 | 0.0000 |
| −0.220 | 1.28×10¹⁷ | 0.0294 | 0.0000 | 0.0000 | 0.0000 | 0.0000 | 0.0000 |
| −0.200 | 2.78×10¹⁷ | 0.0637 | 0.0000 | 0.0000 | 0.0000 | 0.0000 | 0.0000 |
| −0.180 | 6.03×10¹⁷ | 0.1380 | 0.0000 | 0.0000 | 0.0000 | 0.0000 | 0.0000 |
| −0.160 | 1.31×10¹⁸ | 0.2988 | 0.0000 | 0.0000 | 0.0000 | 0.0000 | 0.0000 |
| −0.140 | 2.83×10¹⁸ | 0.6463 | 0.0000 | 0.0000 | 0.0000 | 0.0000 | 0.0000 |
| −0.120 | 6.12×10¹⁸ | 1.3946 | 0.0000 | 0.0000 | 0.0001 | 0.0000 | 0.0000 |
| −0.100 | 1.32×10¹⁹ | 2.9934 | 0.0000 | 0.0000 | 0.0001 | 0.0000 | 0.0001 |
| −0.080 | 2.83×10¹⁹ | 6.3536 | 0.0000 | 0.0000 | 0.0003 | 0.0000 | 0.0001 |
| −0.060 | 5.98×10¹⁹ | 13.1791 | 0.0001 | 0.0000 | 0.0005 | 0.0000 | 0.0002 |

Between those rows, the 1.0×10¹⁷ electrons per cm³ of a net doping of 10¹⁷ have this σ/τ, in the same unit:

```
    0.022873     0.000000     0.000000
    0.000000     0.000001     0.000000
    0.000000     0.000000     0.000000
```

Dividing by ne²/mₑ = 0.2818, also in that unit, gives 1/m in 1/mₑ:

```
    0.08117     0.00000     0.00000
    0.00000     0.00000     0.00000
    0.00000     0.00000     0.00000
```

Its principal masses are 12 along [1 0 0], over 30 along [0 1 0] and over 30 along [0 −1 2]. The conductivity mass of grains side by side is their harmonic mean, 37.0 mₑ, which says only that the band is flat and its carriers are localised. The Fermi level lies 0.226 eV from the edge, inside the gap, where one parabolic band of free electrons would hold 3.93×10¹⁵ per cm³. The density-of-states mass is therefore (1.00×10¹⁷/3.93×10¹⁵)^(2/3) = 8.64 mₑ.

With four different tenths of the k-points left out of the fit, though never the two at the edges, the conductivity mass is 36.99, 37.00, 37.00 and 36.98. Its largest change, 0.045 mₑ, is taken as the error from the sampling. BoltzTraP2's four fits and sums, for both carriers, took 22 s on 4 CPUs (Intel Xeon @ 2.80GHz).

Hotter carriers reach further from the edge, where a band is no longer a parabola and other valleys begin:

| Carriers | T (K) | Lightest | Middle | Heaviest | Conductivity mass | Density-of-states mass |
| --- | --- | --- | --- | --- | --- | --- |
| holes | 300 | 2.67 | over 30 | over 30 | 8.01 | 4.75 |
| holes | 600 | 3.73 | over 30 | over 30 | 11.2 | 3.35 |
| holes | 900 | 5.82 | over 30 | over 30 | 17.3 | 3.04 |
| electrons | 300 | 12.3 | over 30 | over 30 | over 30 | 8.64 |
| electrons | 600 | 21.8 | over 30 | over 30 | over 30 | 6.53 |
| electrons | 900 | over 30 | over 30 | over 30 | over 30 | 5.47 |

#### The undoped crystal

A band holds carriers as N = 2(m kT/2πħ²)^(3/2) levels at its edge would, with m the density-of-states mass above. Heat then excites nᵢ = √(N_c N_v) exp(−E_g/2kT) of each kind. The gap is 2.801 + 2.797 = 5.598 eV, with the correction from the dielectric-dependent hybrid of r²SCAN, and is kept at its value for atoms at rest. Hybrids differ in how much exact exchange they mix in, and so in the gap. In the calculation of this polymorph's optics, HSE06 widens it by 3.769 − 2.859 = 0.910 eV. That would multiply nᵢ at 300 K by exp((2.797 − 0.910) eV/2kT), which is about 7.1×10¹⁵, and shows how uncertain nᵢ is.

| T (K) | N_c (per cm³) | N_v (per cm³) | E_g/2kT | nᵢ (per cm³) | Fermi level above the valence top (eV) |
| --- | --- | --- | --- | --- | --- |
| 300 | 6.38×10²⁰ | 2.60×10²⁰ | 108.27 | 3.89×10⁻²⁷ | 2.787 |
| 600 | 1.18×10²¹ | 4.35×10²⁰ | 54.13 | 0.00222 | 2.773 |
| 900 | 1.67×10²¹ | 6.92×10²⁰ | 36.09 | 2.28×10⁵ | 2.765 |

### Ordering F2-799

#### The bands

The cell, in Å, is the one relaxed in r²SCAN+rVV10, with 58 atoms. Tensors below are in its Cartesian frame, directions in square brackets are the nearest short multiples of its vectors, within 8°, and k-points are fractions of its reciprocal vectors.

```
    6.5263     0.0000     0.0000
    1.5651    16.4255     0.0000
    1.0042     7.4886    16.2565
```

The density was found in r²SCAN without spin–orbit coupling, in VASP, with plane waves to 500 eV on a 4×2×2 mesh. rVV10, which serves the forces, is left out.

VASP printed these iterations, with the energy, its change and the residuals:

```
       N       E                     dE             d eps       ncg     rms          rms(c)
DAV:   1    -0.563161508200E+03   -0.56316E+03   -0.96976E+00  9690   0.145E+01    0.727E+00
DAV:   2    -0.562943962699E+03    0.21755E+00   -0.17653E+00 11520   0.131E+01    0.555E+00
DAV:   3    -0.562629346032E+03    0.31462E+00   -0.37144E-01 11850   0.802E+00    0.346E+00
DAV:   4    -0.562624542403E+03    0.48036E-02   -0.15614E-01 11880   0.214E+00    0.645E-01
DAV:   5    -0.562623908411E+03    0.63399E-03   -0.46085E-02 11550   0.131E+00    0.552E-01
DAV:   6    -0.562619875238E+03    0.40332E-02   -0.50539E-03 11580   0.641E-01    0.316E-01
DAV:   7    -0.562619676286E+03    0.19895E-03   -0.30175E-03 10725   0.154E-01    0.914E-02
DAV:   8    -0.562619660259E+03    0.16028E-04   -0.14226E-04  6210   0.798E-02    0.571E-02
DAV:   9    -0.562619648162E+03    0.12096E-04   -0.54455E-05  5190   0.921E-02    0.285E-02
DAV:  10    -0.562619643876E+03    0.42861E-05   -0.59205E-05  4560   0.497E-02
   1 F= -.56261964E+03 E0= -.56261964E+03  d E =-.120081E-13
```

Transport needs the bands' slopes within a few kT of each edge, which a uniform mesh smooths over where a valley is narrow. So the levels were found on a 6×4×4 mesh. No band bends sharply enough near an edge to need a finer spacing there. The mesh has 52 distinct k-points. 39 valence and 29 conduction bands come within 1.2 eV of the edges, and BoltzTraP2 fitted each by a Fourier series that reaches 120 Å in real space. The density, the levels and the fit took 3316 s on 60 CPUs (AMD EPYC).

These are the levels in eV that VASP returned at those k-points, beginning with the nearest to either edge. V1 is the highest valence level and C1 the lowest conduction level.

| k | V3 | V2 | V1 | C1 | C2 | C3 |
| --- | --- | --- | --- | --- | --- | --- |
| (0.5, 0, 0) | −0.8845 | −0.8181 | −0.7936 | 2.0662 | 2.1193 | 2.1428 |
| (0, 0, 0) | −1.0140 | −0.8983 | −0.8176 | 2.0227 | 2.0564 | 2.0897 |
| (0, 0, 0.25) | −1.0057 | −0.9009 | −0.8209 | 2.0227 | 2.0565 | 2.0897 |
| (0, 0, 0.5) | −0.9997 | −0.9040 | −0.8242 | 2.0227 | 2.0565 | 2.0897 |
| (0.5, 0, 0.25) | −0.8891 | −0.8193 | −0.7937 | 2.0661 | 2.1193 | 2.1427 |
| (0, 0.25, 0) | −1.0064 | −0.9014 | −0.8212 | 2.0228 | 2.0565 | 2.0897 |
| (0, 0.25, 0.25) | −1.0141 | −0.8993 | −0.8175 | 2.0228 | 2.0564 | 2.0897 |
| (0, 0.25, 0.5) | −1.0054 | −0.9019 | −0.8208 | 2.0228 | 2.0565 | 2.0897 |
| (0, 0.25, −0.25) | −1.0000 | −0.9045 | −0.8245 | 2.0228 | 2.0565 | 2.0897 |
| (0, 0.5, 0) | −1.0004 | −0.9049 | −0.8248 | 2.0228 | 2.0565 | 2.0897 |
| (0, 0.5, 0.25) | −1.0061 | −0.9024 | −0.8211 | 2.0228 | 2.0565 | 2.0897 |
| (0, 0.5, 0.5) | −1.0140 | −0.9003 | −0.8175 | 2.0228 | 2.0565 | 2.0897 |
| (0.5, 0, 0.5) | −0.8955 | −0.8204 | −0.7938 | 2.0661 | 2.1194 | 2.1425 |
| (0.5, 0.25, 0) | −0.8894 | −0.8191 | −0.7945 | 2.0662 | 2.1192 | 2.1426 |
| (0.5, 0.25, 0.25) | −0.8838 | −0.8183 | −0.7946 | 2.0662 | 2.1192 | 2.1427 |
| (0.5, 0.25, 0.5) | −0.8881 | −0.8195 | −0.7946 | 2.0662 | 2.1192 | 2.1426 |
| (0.5, 0.25, −0.25) | −0.8957 | −0.8202 | −0.7947 | 2.0662 | 2.1192 | 2.1425 |
| (0.5, 0.5, 0) | −0.8959 | −0.8200 | −0.7955 | 2.0662 | 2.1191 | 2.1425 |
| (0.5, 0.5, 0.25) | −0.8885 | −0.8193 | −0.7955 | 2.0663 | 2.1191 | 2.1426 |
| (0.5, 0.5, 0.5) | −0.8831 | −0.8185 | −0.7955 | 2.0663 | 2.1190 | 2.1427 |
| (0.333, 0, 0.5) | −0.9307 | −0.8524 | −0.8125 | 2.0631 | 2.0933 | 2.1347 |
| (0.333, 0.25, −0.25) | −0.9300 | −0.8530 | −0.8126 | 2.0632 | 2.0933 | 2.1348 |
| (0.333, −0.25, 0.25) | −0.9317 | −0.8532 | −0.8126 | 2.0632 | 2.0932 | 2.1346 |
| (0.333, 0.5, 0) | −0.9309 | −0.8538 | −0.8128 | 2.0632 | 2.0932 | 2.1347 |
| (0.333, 0, 0.25) | −0.9234 | −0.8525 | −0.8136 | 2.0631 | 2.0933 | 2.1348 |
| (0.333, 0.25, 0.5) | −0.9230 | −0.8527 | −0.8140 | 2.0632 | 2.0933 | 2.1348 |
| (0.333, −0.25, 0) | −0.9240 | −0.8532 | −0.8142 | 2.0632 | 2.0932 | 2.1348 |
| (0.333, 0.25, 0) | −0.9390 | −0.8553 | −0.8144 | 2.0632 | 2.0932 | 2.1347 |
| (0.333, 0, −0.25) | −0.9400 | −0.8548 | −0.8145 | 2.0631 | 2.0933 | 2.1347 |
| (0.333, 0.5, −0.25) | −0.9236 | −0.8535 | −0.8145 | 2.0632 | 2.0932 | 2.1348 |
| (0.167, 0, 0.25) | −0.9813 | −0.9033 | −0.8226 | 2.0437 | 2.0598 | 2.1057 |
| (0.167, 0, 0) | −0.9870 | −0.9052 | −0.8198 | 2.0438 | 2.0598 | 2.1056 |
| (0.167, 0, 0.5) | −0.9816 | −0.8992 | −0.8194 | 2.0438 | 2.0598 | 2.1057 |
| (0.167, 0.25, 0) | −0.9855 | −0.9019 | −0.8168 | 2.0438 | 2.0599 | 2.1057 |
| (0.167, 0.25, 0.25) | −0.9865 | −0.9058 | −0.8198 | 2.0438 | 2.0599 | 2.1057 |
| (0.167, 0.25, 0.5) | −0.9812 | −0.9036 | −0.8227 | 2.0438 | 2.0599 | 2.1057 |
| (0.167, 0.25, −0.25) | −0.9812 | −0.8996 | −0.8197 | 2.0438 | 2.0599 | 2.1057 |
| (0.167, 0.5, 0) | −0.9810 | −0.9008 | −0.8200 | 2.0438 | 2.0599 | 2.1057 |
| (0.167, 0.5, 0.25) | −0.9849 | −0.9033 | −0.8169 | 2.0438 | 2.0599 | 2.1056 |
| (0.167, −0.25, 0) | −0.9814 | −0.9042 | −0.8231 | 2.0438 | 2.0598 | 2.1056 |
| (0.167, −0.25, 0.25) | −0.9813 | −0.9004 | −0.8197 | 2.0438 | 2.0598 | 2.1056 |
| (0.333, 0.5, 0.25) | −0.9403 | −0.8558 | −0.8148 | 2.0632 | 2.0931 | 2.1346 |
| (0.167, 0, −0.25) | −0.9860 | −0.9013 | −0.8166 | 2.0439 | 2.0598 | 2.1057 |
| (0.167, 0.5, 0.5) | −0.9866 | −0.9068 | −0.8201 | 2.0439 | 2.0598 | 2.1057 |
| (0.167, 0.5, −0.25) | −0.9813 | −0.9045 | −0.8232 | 2.0439 | 2.0598 | 2.1057 |
| (0.167, −0.25, 0.5) | −0.9855 | −0.9026 | −0.8168 | 2.0439 | 2.0598 | 2.1056 |
| (0.167, −0.25, −0.25) | −0.9873 | −0.9062 | −0.8201 | 2.0439 | 2.0597 | 2.1056 |
| (0.333, −0.25, 0.5) | −0.9413 | −0.8553 | −0.8149 | 2.0632 | 2.0932 | 2.1346 |
| (0.333, 0, 0) | −0.9281 | −0.8553 | −0.8156 | 2.0631 | 2.0932 | 2.1348 |
| (0.333, 0.25, 0.25) | −0.9279 | −0.8554 | −0.8157 | 2.0632 | 2.0932 | 2.1348 |
| (0.333, −0.25, −0.25) | −0.9290 | −0.8556 | −0.8163 | 2.0632 | 2.0932 | 2.1347 |
| (0.333, 0.5, 0.5) | −0.9288 | −0.8558 | −0.8164 | 2.0633 | 2.0931 | 2.1347 |

BoltzTraP2 returned −0.7937 eV for the valence band's top and 2.0227 eV for the conduction band's bottom. Their difference is a gap of 2.816 eV, against 2.817 eV in the run that relaxed the cell, which had rVV10 and other settings. A semilocal gap is too narrow, and a hybrid functional widens it by mixing in exact exchange. In separate runs in our DFT code, the dielectric-dependent hybrid of r²SCAN made this state's gap 2.855 eV wider than r²SCAN did, so for transport the two sides were moved that much further apart. That matters only for carriers that heat excites across it, and leaves the masses as they are.

A series can swing between its points, so 40 further k-points beside the edges were calculated and kept out of the fit:

| k | V1 calculated | V1 fitted | C1 calculated | C1 fitted |
| --- | --- | --- | --- | --- |
| (0.005, −0.018, −0.011) | −0.8176 | −0.8176 | 2.0227 | 2.0227 |
| (−0.026, −0.013, 0.028) | −0.8176 | −0.8176 | 2.0233 | 2.0234 |
| (−0.016, 0.048, −0.071) | −0.8189 | −0.8188 | 2.0229 | 2.0230 |
| (−0.068, 0.088, 0.057) | −0.8186 | −0.8184 | 2.0265 | 2.0274 |
| (0.005, −0.018, 0.239) | −0.8212 | −0.8212 | 2.0228 | 2.0227 |
| (−0.026, −0.013, 0.278) | −0.8209 | −0.8209 | 2.0233 | 2.0234 |
| (−0.016, 0.048, 0.179) | −0.8183 | −0.8184 | 2.0229 | 2.0230 |
| (−0.068, 0.088, 0.307) | −0.8182 | −0.8181 | 2.0265 | 2.0274 |
| (0.005, −0.018, 0.489) | −0.8241 | −0.8242 | 2.0227 | 2.0227 |
| (−0.026, −0.013, −0.472) | −0.8241 | −0.8240 | 2.0233 | 2.0234 |
| (−0.016, 0.048, 0.429) | −0.8229 | −0.8229 | 2.0230 | 2.0230 |
| (−0.068, 0.088, −0.443) | −0.8229 | −0.8222 | 2.0265 | 2.0274 |
| (0.005, 0.232, −0.011) | −0.8208 | −0.8209 | 2.0228 | 2.0228 |
| (−0.026, 0.237, 0.028) | −0.8211 | −0.8209 | 2.0233 | 2.0235 |
| (−0.016, 0.298, −0.071) | −0.8239 | −0.8237 | 2.0230 | 2.0231 |
| (−0.068, 0.338, 0.057) | −0.8236 | −0.8228 | 2.0266 | 2.0274 |
| (0.005, 0.232, 0.239) | −0.8176 | −0.8175 | 2.0228 | 2.0228 |
| (−0.026, 0.237, 0.278) | −0.8175 | −0.8175 | 2.0233 | 2.0235 |
| (−0.016, 0.298, 0.179) | −0.8189 | −0.8189 | 2.0230 | 2.0231 |
| (−0.068, 0.338, 0.307) | −0.8187 | −0.8184 | 2.0266 | 2.0275 |
| (−0.495, −0.018, −0.011) | −0.7936 | −0.7936 | 2.0662 | 2.0662 |
| (0.474, −0.013, 0.028) | −0.7948 | −0.7945 | 2.0661 | 2.0662 |
| (0.484, 0.048, −0.071) | −0.7941 | −0.7941 | 2.0661 | 2.0662 |
| (0.432, 0.088, 0.057) | −0.8011 | −0.7995 | 2.0656 | 2.0659 |
| (−0.495, −0.018, 0.239) | −0.7937 | −0.7938 | 2.0661 | 2.0661 |
| (0.474, −0.013, 0.278) | −0.7949 | −0.7943 | 2.0660 | 2.0661 |
| (0.484, 0.048, 0.179) | −0.7941 | −0.7940 | 2.0661 | 2.0661 |
| (0.432, 0.088, 0.307) | −0.8009 | −0.7986 | 2.0656 | 2.0658 |
| (−0.495, −0.018, 0.489) | −0.7938 | −0.7938 | 2.0661 | 2.0661 |
| (0.474, −0.013, −0.472) | −0.7950 | −0.7946 | 2.0660 | 2.0661 |
| (0.484, 0.048, 0.429) | −0.7942 | −0.7940 | 2.0661 | 2.0661 |
| (0.432, 0.088, −0.443) | −0.8011 | −0.7986 | 2.0656 | 2.0658 |
| (−0.495, 0.232, −0.011) | −0.7945 | −0.7944 | 2.0662 | 2.0662 |
| (0.474, 0.237, 0.028) | −0.7956 | −0.7954 | 2.0661 | 2.0662 |
| (0.484, 0.298, −0.071) | −0.7953 | −0.7952 | 2.0661 | 2.0662 |
| (0.432, 0.338, 0.057) | −0.8022 | −0.8002 | 2.0657 | 2.0659 |
| (−0.495, 0.232, 0.239) | −0.7945 | −0.7945 | 2.0662 | 2.0662 |
| (0.474, 0.237, 0.278) | −0.7956 | −0.7953 | 2.0661 | 2.0662 |
| (0.484, 0.298, 0.179) | −0.7953 | −0.7952 | 2.0662 | 2.0662 |
| (0.432, 0.338, 0.307) | −0.8023 | −0.8005 | 2.0657 | 2.0660 |

Over all the bands, weighted by how near each level is to its edge, the root mean square miss is 0.8 meV. The series doesn't overshoot the calculated edges.

#### Valleys and band edges

A valley is a minimum of a band's distance from the gap. Minima with a barrier of under 15 meV between them count as one valley, which is placed at a point of symmetry if it holds one, and its depth is that of its lowest point. These lie within 0.3 eV of their edge. Copies are those that symmetry makes, less any that are joined in that way, and more copies or bands hold more carriers at the same energy.

| Carriers | k | Depth (eV) | Copies | Bands |
| --- | --- | --- | --- | --- |
| holes | (0.5, 0, 0) | 0.000 | 1 | 1 |
| holes | (0.5, 0, 0) | 0.025 | 1 | 1 |
| holes | (0.5, 0.5, 0.5) | 0.089 | 1 | 1 |
| holes | (0.5, 0, 0.5) | 0.122 | 1 | 1 |
| holes | (0.5, 0, 0) | 0.163 | 1 | 1 |
| holes | (0.5, 0.5, 0) | 0.261 | 1 | 1 |
| electrons | (0, 0, 0) | 0.000 | 1 | 1 |
| electrons | (0, 0, 0) | 0.033 | 1 | 1 |
| electrons | (0, 0, 0) | 0.067 | 1 | 1 |
| electrons | (0, 0, 0.5) | 0.128 | 1 | 1 |

The highest valence band is 0.03 eV wide among the calculated points, and the lowest conduction band 0.04 eV.

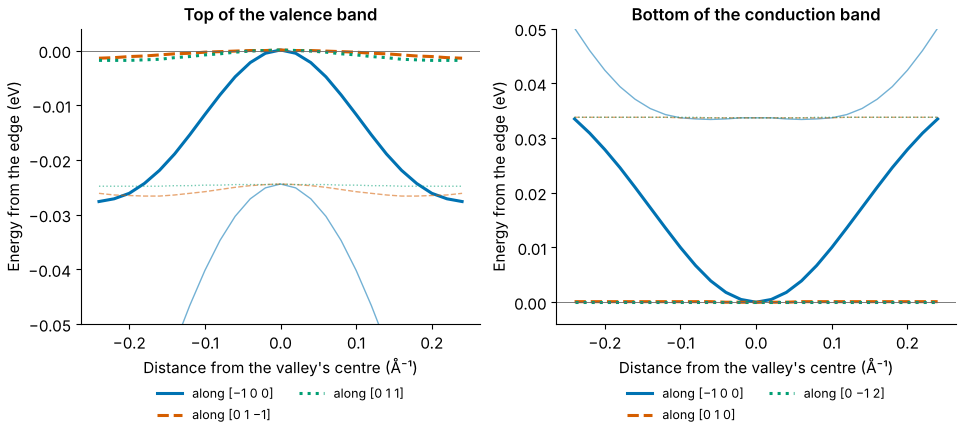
The interpolated bands of ordering F2-799 of NaTi3Al3Br4Cl18 (F2) near each edge, in r²SCAN, along the three principal axes of that side's conductivity. Thick lines are the band at the edge, and thin ones any of the next three that come into view. The two panels have their own scales.

The band at the holes' edge, in eV from that edge, through k = (0.5, 0, 0):

| Distance (Å⁻¹) | Along [−1 0 0] | Along [0 1 −1] | Along [0 1 1] |
| --- | --- | --- | --- |
| −0.24 | −0.0276 | −0.0014 | −0.0018 |
| −0.22 | −0.0271 | −0.0013 | −0.0018 |
| −0.20 | −0.0261 | −0.0011 | −0.0018 |
| −0.18 | −0.0243 | −0.0010 | −0.0017 |
| −0.16 | −0.0219 | −0.0008 | −0.0016 |
| −0.14 | −0.0189 | −0.0006 | −0.0013 |
| −0.12 | −0.0154 | −0.0005 | −0.0011 |
| −0.10 | −0.0117 | −0.0003 | −0.0008 |
| −0.08 | −0.0081 | −0.0002 | −0.0006 |
| −0.06 | −0.0048 | −0.0001 | −0.0003 |
| −0.04 | −0.0022 | 0.0000 | −0.0001 |
| −0.02 | −0.0005 | 0.0000 | 0.0000 |
| 0.00 | 0.0001 | 0.0001 | 0.0001 |
| 0.02 | −0.0005 | 0.0000 | 0.0000 |
| 0.04 | −0.0022 | 0.0000 | −0.0001 |
| 0.06 | −0.0048 | −0.0001 | −0.0003 |
| 0.08 | −0.0081 | −0.0002 | −0.0006 |
| 0.10 | −0.0117 | −0.0003 | −0.0008 |
| 0.12 | −0.0154 | −0.0005 | −0.0011 |
| 0.14 | −0.0189 | −0.0006 | −0.0013 |
| 0.16 | −0.0219 | −0.0008 | −0.0016 |
| 0.18 | −0.0243 | −0.0010 | −0.0017 |
| 0.20 | −0.0261 | −0.0011 | −0.0018 |
| 0.22 | −0.0271 | −0.0013 | −0.0018 |
| 0.24 | −0.0276 | −0.0014 | −0.0018 |

Its rise is its mean move away from the gap at ±0.04 Å⁻¹, and a parabola has m/mₑ = 3.81 eV Å² × k² over that rise. These masses are the fitted series' at this one point, and the next section's average over all the warm carriers.

| Along | Rise (meV) | Mass (mₑ) |
| --- | --- | --- |
| [−1 0 0] | 2.30 | 2.7 |
| [0 1 −1] | 0.10 | flat |
| [0 1 1] | 0.20 | flat |

The band at the electrons' edge, in eV from that edge, through k = (0, 0, 0):

| Distance (Å⁻¹) | Along [−1 0 0] | Along [0 1 0] | Along [0 −1 2] |
| --- | --- | --- | --- |
| −0.24 | 0.0335 | 0.0001 | 0.0000 |
| −0.22 | 0.0309 | 0.0001 | 0.0000 |
| −0.20 | 0.0279 | 0.0001 | 0.0000 |
| −0.18 | 0.0246 | 0.0001 | 0.0000 |
| −0.16 | 0.0210 | 0.0001 | 0.0000 |
| −0.14 | 0.0173 | 0.0001 | 0.0000 |
| −0.12 | 0.0136 | 0.0001 | 0.0000 |
| −0.10 | 0.0100 | 0.0001 | 0.0000 |
| −0.08 | 0.0067 | 0.0001 | 0.0000 |
| −0.06 | 0.0039 | 0.0001 | 0.0000 |
| −0.04 | 0.0018 | 0.0000 | 0.0000 |
| −0.02 | 0.0005 | 0.0000 | 0.0000 |
| 0.00 | 0.0000 | 0.0000 | 0.0000 |
| 0.02 | 0.0005 | 0.0000 | 0.0000 |
| 0.04 | 0.0018 | 0.0000 | 0.0000 |
| 0.06 | 0.0039 | 0.0001 | 0.0000 |
| 0.08 | 0.0067 | 0.0001 | 0.0000 |
| 0.10 | 0.0100 | 0.0001 | 0.0000 |
| 0.12 | 0.0136 | 0.0001 | 0.0000 |
| 0.14 | 0.0173 | 0.0001 | 0.0000 |
| 0.16 | 0.0210 | 0.0001 | 0.0000 |
| 0.18 | 0.0246 | 0.0001 | 0.0000 |
| 0.20 | 0.0279 | 0.0001 | 0.0000 |
| 0.22 | 0.0309 | 0.0001 | 0.0000 |
| 0.24 | 0.0335 | 0.0001 | 0.0000 |

Its rises and masses are found in the same way.

| Along | Rise (meV) | Mass (mₑ) |
| --- | --- | --- |
| [−1 0 0] | 1.80 | 3.4 |
| [0 1 0] | 0.00 | flat |
| [0 −1 2] | 0.00 | flat |

#### Effective masses

The mass that counts for conduction averages over every valley and band that the carriers occupy. With one time τ between collisions, σ = ne²τ/m, so the calculated σ/τ and n give the tensor 1/m without any knowledge of τ.

For holes at 300 K, BoltzTraP2 returned these densities and conductivities, with σ/τ in 10¹⁶ S/(m s):

| Fermi level into the band (eV) | Holes per cm³ | xx | xy | xz | yy | yz | zz |
| --- | --- | --- | --- | --- | --- | --- | --- |
| −0.280 | 1.35×10¹⁶ | 0.0032 | 0.0000 | 0.0001 | 0.0000 | −0.0001 | 0.0001 |
| −0.260 | 2.93×10¹⁶ | 0.0070 | −0.0001 | 0.0001 | 0.0001 | −0.0001 | 0.0002 |
| −0.240 | 6.35×10¹⁶ | 0.0153 | −0.0001 | 0.0003 | 0.0002 | −0.0003 | 0.0005 |
| −0.220 | 1.38×10¹⁷ | 0.0331 | −0.0003 | 0.0006 | 0.0004 | −0.0006 | 0.0011 |
| −0.200 | 2.98×10¹⁷ | 0.0717 | −0.0007 | 0.0013 | 0.0009 | −0.0013 | 0.0024 |
| −0.180 | 6.47×10¹⁷ | 0.1554 | −0.0015 | 0.0028 | 0.0019 | −0.0028 | 0.0052 |
| −0.160 | 1.40×10¹⁸ | 0.3365 | −0.0033 | 0.0062 | 0.0040 | −0.0061 | 0.0112 |
| −0.140 | 3.03×10¹⁸ | 0.7281 | −0.0071 | 0.0133 | 0.0088 | −0.0133 | 0.0243 |
| −0.120 | 6.56×10¹⁸ | 1.5725 | −0.0153 | 0.0288 | 0.0189 | −0.0286 | 0.0526 |
| −0.100 | 1.41×10¹⁹ | 3.3814 | −0.0329 | 0.0619 | 0.0407 | −0.0617 | 0.1131 |
| −0.080 | 3.03×10¹⁹ | 7.2057 | −0.0703 | 0.1322 | 0.0865 | −0.1317 | 0.2416 |
| −0.060 | 6.40×10¹⁹ | 15.0723 | −0.1477 | 0.2775 | 0.1806 | −0.2764 | 0.5072 |

Between those rows, the 1.0×10¹⁷ holes per cm³ of a net doping of 10¹⁷ have this σ/τ, in the same unit:

```
    0.024031    -0.000233     0.000439
   -0.000233     0.000289    -0.000437
    0.000439    -0.000437     0.000802
```

Dividing by ne²/mₑ = 0.2818, also in that unit, gives 1/m in 1/mₑ:

```
    0.08528    -0.00083     0.00156
   -0.00083     0.00103    -0.00155
    0.00156    -0.00155     0.00285
```

Its principal masses are 12 along [1 0 0], over 30 along [0 −1 1] and over 30 along [0 1 1]. The conductivity mass of grains side by side is their harmonic mean, 33.7 mₑ, which says only that the band is flat and its carriers are localised. The Fermi level lies 0.228 eV from the edge, inside the gap, where one parabolic band of free electrons would hold 3.67×10¹⁵ per cm³. The density-of-states mass is therefore (1.00×10¹⁷/3.67×10¹⁵)^(2/3) = 9.05 mₑ.

With four different tenths of the k-points left out of the fit, though never the two at the edges, the conductivity mass is 33.80, 33.83, 33.71 and 33.75. Its largest change, 0.18 mₑ, is taken as the error from the sampling.

For electrons at 300 K, BoltzTraP2 returned these densities and conductivities, with σ/τ in 10¹⁶ S/(m s):

| Fermi level into the band (eV) | Electrons per cm³ | xx | xy | xz | yy | yz | zz |
| --- | --- | --- | --- | --- | --- | --- | --- |
| −0.280 | 1.36×10¹⁶ | 0.0030 | 0.0000 | 0.0000 | 0.0000 | 0.0000 | 0.0000 |
| −0.260 | 2.95×10¹⁶ | 0.0065 | 0.0000 | 0.0000 | 0.0000 | 0.0000 | 0.0000 |
| −0.240 | 6.40×10¹⁶ | 0.0141 | 0.0000 | 0.0000 | 0.0000 | 0.0000 | 0.0000 |
| −0.220 | 1.39×10¹⁷ | 0.0305 | 0.0000 | 0.0000 | 0.0000 | 0.0000 | 0.0000 |
| −0.200 | 3.01×10¹⁷ | 0.0662 | 0.0000 | 0.0000 | 0.0000 | 0.0000 | 0.0000 |
| −0.180 | 6.52×10¹⁷ | 0.1434 | 0.0000 | 0.0000 | 0.0000 | 0.0000 | 0.0000 |
| −0.160 | 1.41×10¹⁸ | 0.3106 | 0.0000 | 0.0000 | 0.0000 | 0.0000 | 0.0000 |
| −0.140 | 3.06×10¹⁸ | 0.6719 | 0.0000 | 0.0000 | 0.0000 | 0.0000 | 0.0000 |
| −0.120 | 6.61×10¹⁸ | 1.4501 | 0.0000 | 0.0000 | 0.0000 | 0.0000 | 0.0000 |
| −0.100 | 1.43×10¹⁹ | 3.1137 | 0.0000 | 0.0000 | 0.0001 | 0.0000 | 0.0001 |
| −0.080 | 3.06×10¹⁹ | 6.6147 | 0.0000 | 0.0000 | 0.0002 | 0.0000 | 0.0001 |
| −0.060 | 6.48×10¹⁹ | 13.7463 | 0.0000 | 0.0000 | 0.0005 | 0.0000 | 0.0002 |

Between those rows, the 1.0×10¹⁷ electrons per cm³ of a net doping of 10¹⁷ have this σ/τ, in the same unit:

```
    0.022007     0.000000     0.000000
    0.000000     0.000001     0.000000
    0.000000     0.000000     0.000000
```

Dividing by ne²/mₑ = 0.2818, also in that unit, gives 1/m in 1/mₑ:

```
    0.07810     0.00000     0.00000
    0.00000     0.00000     0.00000
    0.00000     0.00000     0.00000
```

Its principal masses are 13 along [1 0 0], over 30 along [0 1 0] and over 30 along [0 −1 2]. The conductivity mass of grains side by side is their harmonic mean, 38.4 mₑ, which says only that the band is flat and its carriers are localised. The Fermi level lies 0.228 eV from the edge, inside the gap, where one parabolic band of free electrons would hold 3.64×10¹⁵ per cm³. The density-of-states mass is therefore (1.00×10¹⁷/3.64×10¹⁵)^(2/3) = 9.10 mₑ.

With four different tenths of the k-points left out of the fit, though never the two at the edges, the conductivity mass is 38.46, 38.45, 38.47 and 38.44. Its largest change, 0.056 mₑ, is taken as the error from the sampling. BoltzTraP2's four fits and sums, for both carriers, took 27 s on 4 CPUs (AMD EPYC).

Hotter carriers reach further from the edge, where a band is no longer a parabola and other valleys begin:

| Carriers | T (K) | Lightest | Middle | Heaviest | Conductivity mass | Density-of-states mass |
| --- | --- | --- | --- | --- | --- | --- |
| holes | 300 | 11.7 | over 30 | over 30 | over 30 | 9.05 |
| holes | 600 | 14.2 | over 30 | over 30 | over 30 | 6.65 |
| holes | 900 | 16.5 | over 30 | over 30 | over 30 | 5.59 |
| electrons | 300 | 12.8 | over 30 | over 30 | over 30 | 9.10 |
| electrons | 600 | 24.7 | over 30 | over 30 | over 30 | 7.31 |
| electrons | 900 | over 30 | over 30 | over 30 | over 30 | 6.19 |

#### The undoped crystal

A band holds carriers as N = 2(m kT/2πħ²)^(3/2) levels at its edge would, with m the density-of-states mass above. Heat then excites nᵢ = √(N_c N_v) exp(−E_g/2kT) of each kind. The gap is 2.816 + 2.855 = 5.671 eV, with the correction from the dielectric-dependent hybrid of r²SCAN, and is kept at its value for atoms at rest. Hybrids differ in how much exact exchange they mix in, and so in the gap. In the calculation of this polymorph's optics, HSE06 widens it by 3.769 − 2.859 = 0.910 eV. That would multiply nᵢ at 300 K by exp((2.855 − 0.910) eV/2kT), which is about 2.2×10¹⁶, and shows how uncertain nᵢ is.

| T (K) | N_c (per cm³) | N_v (per cm³) | E_g/2kT | nᵢ (per cm³) | Fermi level above the valence top (eV) |
| --- | --- | --- | --- | --- | --- |
| 300 | 6.89×10²⁰ | 6.83×10²⁰ | 109.69 | 1.58×10⁻²⁷ | 2.836 |
| 600 | 1.40×10²¹ | 1.22×10²¹ | 54.84 | 0.00198 | 2.832 |
| 900 | 2.01×10²¹ | 1.72×10²¹ | 36.56 | 2.46×10⁵ | 2.830 |

### The polymorph's means

Each ordering counts by the share that it stands for at 300 K, among those that have the value.

| Ordering | Share | Holes' mass | Electrons' mass |
| --- | --- | --- | --- |
| F2-1 | 0.022 | 3.64 | 33.8 |
| F2-411 | 0.263 | 8.01 | 37.0 |
| F2-799 | 0.230 | 33.7 | 38.4 |
| Mean | 0.515 | none | none |

#### Limits

A mass's error bar is its largest change when a tenth of the k-points is left out of the fit. That covers the sampling alone, and not the functional or the model. Spin–orbit coupling is left out of F2-1, F2-411 and F2-799, though heavy elements make up much of a band edge in the run that relaxed the cell, so that side's mass is uncertain. No Boltzmann mobility of F2-1 is given for holes. The holes' conductivity mass is over 3 electron masses, so they would go only about an atomic spacing between collisions, and band transport doesn't describe them. No Boltzmann mobility of F2-1 is given for electrons. The electrons' conductivity mass is over 3 electron masses, so they would go only about an atomic spacing between collisions, and band transport doesn't describe them. Whether the crystal can be doped is a question for its defects.

## Thermoelectric transport

The bands are VASP's, in r²SCAN, with a Hubbard U where the polymorph has one.

### Thermoelectric transport in NaTi3Al3Br4Cl18 (F2)

The values are means over the orderings F2-1 (2%), F2-411 (26%) and F2-799 (23%), by the shares that they stand for at 300 K. The other 49% of the polymorph is left out, and may differ. Each is treated as a perfect crystal, so the scattering by disorder among them is left out. The bands, and any rates of scattering, are those of the calculation of the carriers.

### Ordering F2-1

#### From the bands alone

The Seebeck coefficient S is the mean entropy that a carrier takes with it, over its charge. It depends on how the time between collisions changes with energy, and not on its size, so with few carriers, all of one kind, the bands nearly settle it. Rigid bands are filled to each doping. Two simple models show how much it hangs on the scattering: one time for all carriers, and a rate in proportion to the density of states, as sound waves give. σ/τ is the conductivity for each second of that one time. A mean S is tr(σS)/tr σ, in which each direction counts by its conductivity, so off-diagonal terms can put it outside the three entries shown. The second model's rate can turn the sign of S, which is that model's doing and no prediction. Where heat excites about as many carriers as the doping gives, electrons and holes cancel in S, which then hangs on the gap and on the ratio of their times.

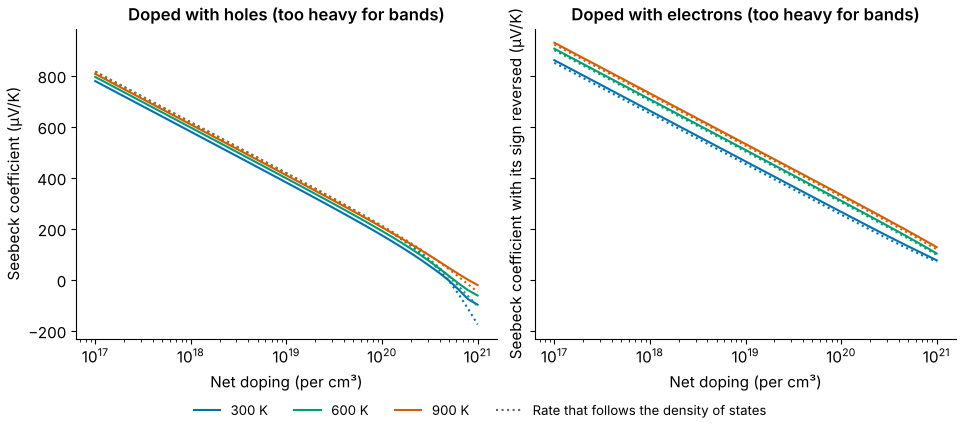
The Seebeck coefficient of ordering F2-1 of NaTi3Al3Br4Cl18 (F2) from its bands alone, for grains side by side. Solid lines give every carrier the same time between collisions, and dotted ones a rate of scattering in proportion to the density of states. Where the carriers are too heavy for bands, the values are only formal.

With holes, which are too heavy for band transport, so that these are formal values, BoltzTraP2's sums give the following, with S in μV/K:

| T (K) | Net doping per cm³ | Fermi level into the band (eV) | S xx | S yy | S zz | Mean S | Mean S in the second model | σ/τ (S/(m s)) |
| --- | --- | --- | --- | --- | --- | --- | --- | --- |
| 300 | 10¹⁷ | −0.195 | +779 | +703 | +766 | +779 | +816 | 7.74×10¹⁴ |
| 300 | 3×10¹⁷ | −0.167 | +684 | +609 | +671 | +684 | +721 | 2.32×10¹⁵ |
| 300 | 10¹⁸ | −0.136 | +580 | +505 | +568 | +580 | +618 | 7.74×10¹⁵ |
| 300 | 3×10¹⁸ | −0.107 | +485 | +410 | +474 | +485 | +523 | 2.32×10¹⁶ |
| 300 | 10¹⁹ | −0.075 | +381 | +305 | +373 | +381 | +418 | 7.74×10¹⁶ |
| 300 | 3×10¹⁹ | −0.045 | +284 | +209 | +287 | +284 | +321 | 2.32×10¹⁷ |
| 300 | 10²⁰ | −0.006 | +174 | +101 | +228 | +174 | +208 | 7.75×10¹⁷ |
| 300 | 3×10²⁰ | +0.058 | +60 | +44 | +319 | +60 | +82 | 2.26×10¹⁸ |
| 300 | 10²¹ | +0.246 | −98 | +46 | +188 | −98 | −175 | 1.20×10¹⁸ |
| 600 | 10¹⁷ | −0.410 | +795 | +813 | +1374 | +795 | +815 | 7.02×10¹⁴ |
| 600 | 3×10¹⁷ | −0.353 | +700 | +719 | +1280 | +700 | +720 | 2.11×10¹⁵ |
| 600 | 10¹⁸ | −0.291 | +597 | +615 | +1176 | +597 | +616 | 7.02×10¹⁵ |
| 600 | 3×10¹⁸ | −0.234 | +502 | +521 | +1081 | +502 | +521 | 2.10×10¹⁶ |
| 600 | 10¹⁹ | −0.171 | +397 | +418 | +977 | +397 | +417 | 7.00×10¹⁶ |
| 600 | 3×10¹⁹ | −0.111 | +301 | +328 | +880 | +301 | +320 | 2.09×10¹⁷ |
| 600 | 10²⁰ | −0.039 | +191 | +241 | +768 | +191 | +208 | 6.80×10¹⁷ |
| 600 | 3×10²⁰ | +0.052 | +78 | +216 | +633 | +78 | +86 | 1.80×10¹⁸ |
| 600 | 10²¹ | +0.222 | −63 | +229 | +410 | −62 | −103 | 1.77×10¹⁸ |
| 900 | 10¹⁷ | −0.640 | +807 | +1047 | +1297 | +807 | +815 | 5.51×10¹⁴ |
| 900 | 3×10¹⁷ | −0.555 | +712 | +953 | +1203 | +712 | +721 | 1.65×10¹⁵ |
| 900 | 10¹⁸ | −0.462 | +608 | +849 | +1099 | +609 | +617 | 5.50×10¹⁵ |
| 900 | 3×10¹⁸ | −0.376 | +514 | +755 | +1004 | +514 | +522 | 1.65×10¹⁶ |
| 900 | 10¹⁹ | −0.282 | +409 | +653 | +899 | +410 | +418 | 5.47×10¹⁶ |
| 900 | 3×10¹⁹ | −0.194 | +313 | +563 | +802 | +314 | +321 | 1.62×10¹⁷ |
| 900 | 10²⁰ | −0.092 | +206 | +476 | +690 | +206 | +212 | 5.16×10¹⁷ |
| 900 | 3×10²⁰ | +0.019 | +99 | +417 | +569 | +100 | +101 | 1.30×10¹⁸ |
| 900 | 10²¹ | +0.185 | −23 | +350 | +398 | −21 | −48 | 1.80×10¹⁸ |

With four different tenths of the k-points left out of the fit, the mean S at 300 K and 10¹⁹ holes per cm³ is +380.9, +380.8, +380.8 and +380.8.

With electrons, which are too heavy for band transport, so that these are formal values, BoltzTraP2's sums give the following, with S in μV/K:

| T (K) | Net doping per cm³ | Fermi level into the band (eV) | S xx | S yy | S zz | Mean S | Mean S in the second model | σ/τ (S/(m s)) |
| --- | --- | --- | --- | --- | --- | --- | --- | --- |
| 300 | 10¹⁷ | −0.227 | −861 | −923 | −929 | −861 | −851 | 8.34×10¹³ |
| 300 | 3×10¹⁷ | −0.198 | −766 | −828 | −834 | −766 | −756 | 2.50×10¹⁴ |
| 300 | 10¹⁸ | −0.167 | −662 | −725 | −731 | −662 | −652 | 8.33×10¹⁴ |
| 300 | 3×10¹⁸ | −0.139 | −568 | −630 | −636 | −568 | −557 | 2.50×10¹⁵ |
| 300 | 10¹⁹ | −0.107 | −464 | −526 | −533 | −464 | −454 | 8.29×10¹⁵ |
| 300 | 3×10¹⁹ | −0.079 | −369 | −432 | −440 | −369 | −359 | 2.46×10¹⁶ |
| 300 | 10²⁰ | −0.046 | −266 | −328 | −341 | −266 | −256 | 7.85×10¹⁶ |
| 300 | 3×10²⁰ | −0.014 | −173 | −233 | −262 | −173 | −163 | 2.10×10¹⁷ |
| 300 | 10²¹ | +0.031 | −76 | −134 | −224 | −76 | −71 | 5.01×10¹⁷ |
| 600 | 10¹⁷ | −0.492 | −906 | −1042 | −1224 | −906 | −900 | 4.34×10¹³ |
| 600 | 3×10¹⁷ | −0.435 | −811 | −948 | −1130 | −811 | −805 | 1.30×10¹⁴ |
| 600 | 10¹⁸ | −0.373 | −707 | −844 | −1026 | −707 | −701 | 4.34×10¹⁴ |
| 600 | 3×10¹⁸ | −0.316 | −613 | −749 | −931 | −613 | −607 | 1.30×10¹⁵ |
| 600 | 10¹⁹ | −0.253 | −509 | −646 | −827 | −509 | −503 | 4.33×10¹⁵ |
| 600 | 3×10¹⁹ | −0.196 | −414 | −551 | −733 | −414 | −408 | 1.29×10¹⁶ |
| 600 | 10²⁰ | −0.133 | −310 | −448 | −629 | −310 | −304 | 4.20×10¹⁶ |
| 600 | 3×10²⁰ | −0.072 | −213 | −355 | −534 | −213 | −208 | 1.18×10¹⁷ |
| 600 | 10²¹ | +0.004 | −103 | −258 | −423 | −103 | −98 | 3.14×10¹⁷ |
| 900 | 10¹⁷ | −0.770 | −929 | −1066 | −1166 | −929 | −922 | 2.79×10¹³ |
| 900 | 3×10¹⁷ | −0.684 | −834 | −972 | −1072 | −835 | −827 | 8.36×10¹³ |
| 900 | 10¹⁸ | −0.591 | −730 | −868 | −968 | −731 | −724 | 2.79×10¹⁴ |
| 900 | 3×10¹⁸ | −0.506 | −636 | −773 | −873 | −636 | −629 | 8.35×10¹⁴ |
| 900 | 10¹⁹ | −0.412 | −532 | −669 | −769 | −532 | −525 | 2.78×10¹⁵ |
| 900 | 3×10¹⁹ | −0.327 | −437 | −575 | −674 | −437 | −430 | 8.29×10¹⁵ |
| 900 | 10²⁰ | −0.232 | −333 | −471 | −570 | −333 | −326 | 2.72×10¹⁶ |
| 900 | 3×10²⁰ | −0.143 | −237 | −376 | −472 | −237 | −230 | 7.74×10¹⁶ |
| 900 | 10²¹ | −0.036 | −127 | −272 | −356 | −128 | −119 | 2.14×10¹⁷ |

With four different tenths of the k-points left out of the fit, the mean S at 300 K and 10¹⁹ electrons per cm³ is −464.1, −464.0, −464.0 and −464.1.

### Ordering F2-411

#### From the bands alone

The Seebeck coefficient S is the mean entropy that a carrier takes with it, over its charge. It depends on how the time between collisions changes with energy, and not on its size, so with few carriers, all of one kind, the bands nearly settle it. Rigid bands are filled to each doping. Two simple models show how much it hangs on the scattering: one time for all carriers, and a rate in proportion to the density of states, as sound waves give. σ/τ is the conductivity for each second of that one time. A mean S is tr(σS)/tr σ, in which each direction counts by its conductivity, so off-diagonal terms can put it outside the three entries shown. The second model's rate can turn the sign of S, which is that model's doing and no prediction. Where heat excites about as many carriers as the doping gives, electrons and holes cancel in S, which then hangs on the gap and on the ratio of their times.

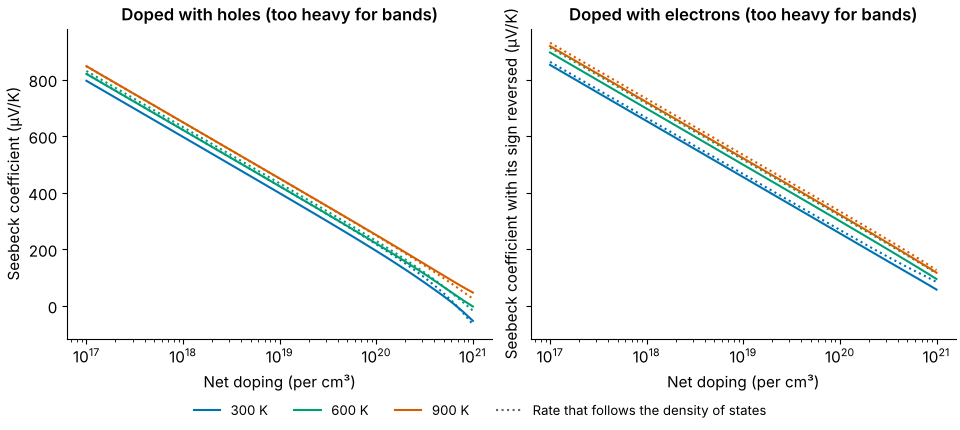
The Seebeck coefficient of ordering F2-411 of NaTi3Al3Br4Cl18 (F2) from its bands alone, for grains side by side. Solid lines give every carrier the same time between collisions, and dotted ones a rate of scattering in proportion to the density of states. Where the carriers are too heavy for bands, the values are only formal.

With holes, which are too heavy for band transport, so that these are formal values, BoltzTraP2's sums give the following, with S in μV/K:

| T (K) | Net doping per cm³ | Fermi level into the band (eV) | S xx | S yy | S zz | Mean S | Mean S in the second model | σ/τ (S/(m s)) |
| --- | --- | --- | --- | --- | --- | --- | --- | --- |
| 300 | 10¹⁷ | −0.203 | +796 | +726 | +847 | +796 | +821 | 3.52×10¹⁴ |
| 300 | 3×10¹⁷ | −0.175 | +701 | +631 | +752 | +701 | +726 | 1.06×10¹⁵ |
| 300 | 10¹⁸ | −0.144 | +597 | +528 | +649 | +597 | +622 | 3.52×10¹⁵ |
| 300 | 3×10¹⁸ | −0.115 | +502 | +433 | +555 | +502 | +527 | 1.05×10¹⁶ |
| 300 | 10¹⁹ | −0.084 | +398 | +329 | +455 | +398 | +423 | 3.51×10¹⁶ |
| 300 | 3×10¹⁹ | −0.054 | +302 | +232 | +371 | +302 | +327 | 1.05×10¹⁷ |
| 300 | 10²⁰ | −0.018 | +194 | +124 | +312 | +194 | +218 | 3.40×10¹⁷ |
| 300 | 3×10²⁰ | +0.029 | +87 | +33 | +402 | +87 | +106 | 9.20×10¹⁷ |
| 300 | 10²¹ | +0.143 | −55 | +288 | +337 | −53 | −66 | 1.18×10¹⁸ |
| 600 | 10¹⁷ | −0.433 | +819 | +975 | +1174 | +820 | +830 | 2.53×10¹⁴ |
| 600 | 3×10¹⁷ | −0.376 | +724 | +881 | +1080 | +725 | +736 | 7.58×10¹⁴ |
| 600 | 10¹⁸ | −0.314 | +621 | +777 | +976 | +621 | +632 | 2.53×10¹⁵ |
| 600 | 3×10¹⁸ | −0.257 | +526 | +683 | +881 | +527 | +537 | 7.57×10¹⁵ |
| 600 | 10¹⁹ | −0.194 | +422 | +582 | +777 | +423 | +433 | 2.51×10¹⁶ |
| 600 | 3×10¹⁹ | −0.136 | +326 | +493 | +682 | +327 | +337 | 7.45×10¹⁶ |
| 600 | 10²⁰ | −0.069 | +219 | +412 | +575 | +220 | +229 | 2.38×10¹⁷ |
| 600 | 3×10²⁰ | +0.003 | +116 | +380 | +468 | +117 | +123 | 6.21×10¹⁷ |
| 600 | 10²¹ | +0.115 | −8 | +328 | +305 | −2 | −17 | 1.02×10¹⁸ |
| 900 | 10¹⁷ | −0.686 | +845 | +1124 | +1130 | +847 | +847 | 1.63×10¹⁴ |
| 900 | 3×10¹⁷ | −0.601 | +750 | +1029 | +1035 | +753 | +752 | 4.89×10¹⁴ |
| 900 | 10¹⁸ | −0.507 | +646 | +926 | +931 | +649 | +648 | 1.63×10¹⁵ |
| 900 | 3×10¹⁸ | −0.422 | +551 | +831 | +837 | +554 | +554 | 4.88×10¹⁵ |
| 900 | 10¹⁹ | −0.328 | +447 | +728 | +733 | +450 | +450 | 1.62×10¹⁶ |
| 900 | 3×10¹⁹ | −0.242 | +352 | +634 | +637 | +355 | +354 | 4.80×10¹⁶ |
| 900 | 10²⁰ | −0.144 | +247 | +533 | +530 | +250 | +248 | 1.53×10¹⁷ |
| 900 | 3×10²⁰ | −0.048 | +149 | +442 | +427 | +153 | +147 | 4.00×10¹⁷ |
| 900 | 10²¹ | +0.078 | +38 | +329 | +294 | +47 | +25 | 7.99×10¹⁷ |

With four different tenths of the k-points left out of the fit, the mean S at 300 K and 10¹⁹ holes per cm³ is +398.3, +398.3, +398.3 and +398.2.

With electrons, which are too heavy for band transport, so that these are formal values, BoltzTraP2's sums give the following, with S in μV/K:

| T (K) | Net doping per cm³ | Fermi level into the band (eV) | S xx | S yy | S zz | Mean S | Mean S in the second model | σ/τ (S/(m s)) |
| --- | --- | --- | --- | --- | --- | --- | --- | --- |
| 300 | 10¹⁷ | −0.226 | −852 | −857 | −847 | −852 | −863 | 7.62×10¹³ |
| 300 | 3×10¹⁷ | −0.198 | −757 | −762 | −752 | −757 | −768 | 2.29×10¹⁴ |
| 300 | 10¹⁸ | −0.167 | −653 | −659 | −648 | −653 | −664 | 7.62×10¹⁴ |
| 300 | 3×10¹⁸ | −0.138 | −559 | −564 | −553 | −559 | −570 | 2.28×10¹⁵ |
| 300 | 10¹⁹ | −0.107 | −455 | −460 | −450 | −455 | −466 | 7.58×10¹⁵ |
| 300 | 3×10¹⁹ | −0.078 | −360 | −366 | −355 | −360 | −371 | 2.24×10¹⁶ |
| 300 | 10²⁰ | −0.046 | −256 | −262 | −252 | −256 | −268 | 7.16×10¹⁶ |
| 300 | 3×10²⁰ | −0.013 | −161 | −165 | −158 | −161 | −177 | 1.90×10¹⁷ |
| 300 | 10²¹ | +0.034 | −57 | −47 | −63 | −57 | −84 | 4.26×10¹⁷ |
| 600 | 10¹⁷ | −0.485 | −896 | −969 | −1274 | −896 | −913 | 4.31×10¹³ |
| 600 | 3×10¹⁷ | −0.428 | −801 | −874 | −1180 | −801 | −819 | 1.29×10¹⁴ |
| 600 | 10¹⁸ | −0.366 | −697 | −771 | −1076 | −697 | −715 | 4.31×10¹⁴ |
| 600 | 3×10¹⁸ | −0.309 | −603 | −676 | −982 | −603 | −620 | 1.29×10¹⁵ |
| 600 | 10¹⁹ | −0.247 | −499 | −572 | −878 | −499 | −516 | 4.29×10¹⁵ |
| 600 | 3×10¹⁹ | −0.189 | −404 | −478 | −785 | −404 | −422 | 1.28×10¹⁶ |
| 600 | 10²⁰ | −0.125 | −300 | −377 | −685 | −300 | −318 | 4.16×10¹⁶ |
| 600 | 3×10²⁰ | −0.064 | −203 | −288 | −600 | −203 | −222 | 1.16×10¹⁷ |
| 600 | 10²¹ | +0.018 | −95 | −220 | −513 | −95 | −115 | 3.04×10¹⁷ |
| 900 | 10¹⁷ | −0.754 | −918 | −1068 | −1242 | −918 | −930 | 3.03×10¹³ |
| 900 | 3×10¹⁷ | −0.669 | −824 | −973 | −1147 | −824 | −836 | 9.09×10¹³ |
| 900 | 10¹⁸ | −0.575 | −720 | −869 | −1044 | −720 | −732 | 3.03×10¹⁴ |
| 900 | 3×10¹⁸ | −0.490 | −625 | −775 | −949 | −625 | −637 | 9.09×10¹⁴ |
| 900 | 10¹⁹ | −0.397 | −521 | −671 | −845 | −521 | −533 | 3.02×10¹⁵ |
| 900 | 3×10¹⁹ | −0.311 | −426 | −577 | −750 | −427 | −438 | 9.02×10¹⁵ |
| 900 | 10²⁰ | −0.216 | −322 | −475 | −645 | −322 | −334 | 2.95×10¹⁶ |
| 900 | 3×10²⁰ | −0.125 | −226 | −386 | −546 | −226 | −238 | 8.40×10¹⁶ |
| 900 | 10²¹ | −0.011 | −117 | −301 | −423 | −117 | −126 | 2.31×10¹⁷ |

With four different tenths of the k-points left out of the fit, the mean S at 300 K and 10¹⁹ electrons per cm³ is −455.0, −455.0, −455.0 and −455.0.

### Ordering F2-799

#### From the bands alone

The Seebeck coefficient S is the mean entropy that a carrier takes with it, over its charge. It depends on how the time between collisions changes with energy, and not on its size, so with few carriers, all of one kind, the bands nearly settle it. Rigid bands are filled to each doping. Two simple models show how much it hangs on the scattering: one time for all carriers, and a rate in proportion to the density of states, as sound waves give. σ/τ is the conductivity for each second of that one time. A mean S is tr(σS)/tr σ, in which each direction counts by its conductivity, so off-diagonal terms can put it outside the three entries shown. The second model's rate can turn the sign of S, which is that model's doing and no prediction. Where heat excites about as many carriers as the doping gives, electrons and holes cancel in S, which then hangs on the gap and on the ratio of their times.

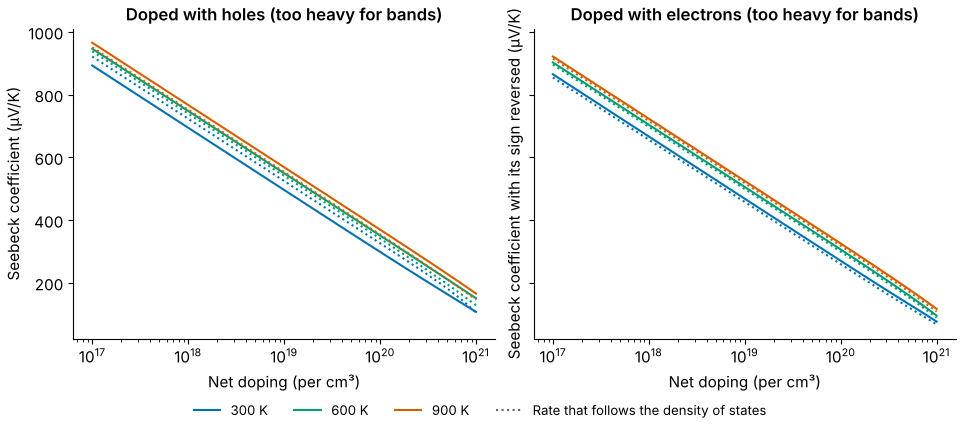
The Seebeck coefficient of ordering F2-799 of NaTi3Al3Br4Cl18 (F2) from its bands alone, for grains side by side. Solid lines give every carrier the same time between collisions, and dotted ones a rate of scattering in proportion to the density of states. Where the carriers are too heavy for bands, the values are only formal.

With holes, which are too heavy for band transport, so that these are formal values, BoltzTraP2's sums give the following, with S in μV/K:

| T (K) | Net doping per cm³ | Fermi level into the band (eV) | S xx | S yy | S zz | Mean S | Mean S in the second model | σ/τ (S/(m s)) |
| --- | --- | --- | --- | --- | --- | --- | --- | --- |
| 300 | 10¹⁷ | −0.228 | +893 | +817 | +905 | +893 | +922 | 8.37×10¹³ |
| 300 | 3×10¹⁷ | −0.200 | +798 | +723 | +810 | +798 | +827 | 2.51×10¹⁴ |
| 300 | 10¹⁸ | −0.169 | +694 | +619 | +706 | +695 | +723 | 8.37×10¹⁴ |
| 300 | 3×10¹⁸ | −0.140 | +600 | +524 | +611 | +600 | +629 | 2.51×10¹⁵ |
| 300 | 10¹⁹ | −0.109 | +496 | +421 | +508 | +496 | +525 | 8.35×10¹⁵ |
| 300 | 3×10¹⁹ | −0.080 | +401 | +326 | +413 | +402 | +430 | 2.49×10¹⁶ |
| 300 | 10²⁰ | −0.048 | +298 | +223 | +309 | +299 | +326 | 8.12×10¹⁶ |
| 300 | 3×10²⁰ | −0.015 | +206 | +134 | +215 | +206 | +230 | 2.31×10¹⁷ |
| 300 | 10²¹ | +0.035 | +105 | +82 | +148 | +107 | +105 | 6.90×10¹⁷ |
| 600 | 10¹⁷ | −0.486 | +943 | +919 | +996 | +946 | +938 | 6.99×10¹³ |
| 600 | 3×10¹⁷ | −0.430 | +849 | +824 | +901 | +852 | +844 | 2.10×10¹⁴ |
| 600 | 10¹⁸ | −0.367 | +745 | +720 | +797 | +748 | +740 | 6.99×10¹⁴ |
| 600 | 3×10¹⁸ | −0.310 | +650 | +626 | +703 | +653 | +645 | 2.10×10¹⁵ |
| 600 | 10¹⁹ | −0.248 | +547 | +522 | +599 | +550 | +541 | 6.98×10¹⁵ |
| 600 | 3×10¹⁹ | −0.191 | +452 | +428 | +504 | +455 | +446 | 2.09×10¹⁶ |
| 600 | 10²⁰ | −0.127 | +348 | +326 | +401 | +351 | +341 | 6.93×10¹⁶ |
| 600 | 3×10²⁰ | −0.065 | +253 | +238 | +308 | +256 | +243 | 2.04×10¹⁷ |
| 600 | 10²¹ | +0.017 | +147 | +157 | +207 | +151 | +128 | 6.49×10¹⁷ |
| 900 | 10¹⁷ | −0.757 | +962 | +1057 | +1020 | +966 | +951 | 6.11×10¹³ |
| 900 | 3×10¹⁷ | −0.671 | +867 | +963 | +926 | +871 | +856 | 1.83×10¹⁴ |
| 900 | 10¹⁸ | −0.578 | +764 | +859 | +822 | +767 | +752 | 6.11×10¹⁴ |
| 900 | 3×10¹⁸ | −0.493 | +669 | +764 | +727 | +673 | +657 | 1.83×10¹⁵ |
| 900 | 10¹⁹ | −0.399 | +565 | +661 | +624 | +569 | +554 | 6.10×10¹⁵ |
| 900 | 3×10¹⁹ | −0.313 | +470 | +567 | +529 | +474 | +459 | 1.83×10¹⁶ |
| 900 | 10²⁰ | −0.218 | +366 | +467 | +425 | +370 | +354 | 6.06×10¹⁶ |
| 900 | 3×10²⁰ | −0.128 | +270 | +381 | +330 | +274 | +257 | 1.79×10¹⁷ |
| 900 | 10²¹ | −0.015 | +162 | +307 | +223 | +166 | +146 | 5.66×10¹⁷ |

With four different tenths of the k-points left out of the fit, the mean S at 300 K and 10¹⁹ holes per cm³ is +496.3, +496.4, +496.2 and +496.3.

With electrons, which are too heavy for band transport, so that these are formal values, BoltzTraP2's sums give the following, with S in μV/K:

| T (K) | Net doping per cm³ | Fermi level into the band (eV) | S xx | S yy | S zz | Mean S | Mean S in the second model | σ/τ (S/(m s)) |
| --- | --- | --- | --- | --- | --- | --- | --- | --- |
| 300 | 10¹⁷ | −0.228 | −865 | −872 | −895 | −865 | −855 | 7.34×10¹³ |
| 300 | 3×10¹⁷ | −0.200 | −770 | −778 | −800 | −770 | −760 | 2.20×10¹⁴ |
| 300 | 10¹⁸ | −0.169 | −667 | −674 | −696 | −667 | −656 | 7.33×10¹⁴ |
| 300 | 3×10¹⁸ | −0.140 | −572 | −579 | −602 | −572 | −562 | 2.20×10¹⁵ |
| 300 | 10¹⁹ | −0.109 | −468 | −476 | −498 | −468 | −458 | 7.29×10¹⁵ |
| 300 | 3×10¹⁹ | −0.081 | −374 | −381 | −403 | −374 | −363 | 2.16×10¹⁶ |
| 300 | 10²⁰ | −0.048 | −270 | −279 | −301 | −270 | −260 | 6.93×10¹⁶ |
| 300 | 3×10²⁰ | −0.016 | −177 | −188 | −209 | −177 | −166 | 1.86×10¹⁷ |
| 300 | 10²¹ | +0.028 | −77 | −92 | −134 | −77 | −67 | 4.51×10¹⁷ |
| 600 | 10¹⁷ | −0.494 | −903 | −988 | −1329 | −903 | −896 | 3.80×10¹³ |
| 600 | 3×10¹⁷ | −0.437 | −808 | −894 | −1234 | −808 | −801 | 1.14×10¹⁴ |
| 600 | 10¹⁸ | −0.375 | −704 | −790 | −1130 | −704 | −698 | 3.80×10¹⁴ |
| 600 | 3×10¹⁸ | −0.318 | −610 | −695 | −1036 | −610 | −603 | 1.14×10¹⁵ |
| 600 | 10¹⁹ | −0.255 | −506 | −592 | −932 | −506 | −499 | 3.79×10¹⁵ |
| 600 | 3×10¹⁹ | −0.198 | −411 | −497 | −837 | −411 | −404 | 1.13×10¹⁶ |
| 600 | 10²⁰ | −0.135 | −306 | −394 | −734 | −306 | −300 | 3.68×10¹⁶ |
| 600 | 3×10²⁰ | −0.074 | −209 | −300 | −640 | −209 | −203 | 1.03×10¹⁷ |
| 600 | 10²¹ | +0.002 | −95 | −200 | −533 | −95 | −89 | 2.72×10¹⁷ |
| 900 | 10¹⁷ | −0.768 | −921 | −1032 | −1237 | −922 | −915 | 2.50×10¹³ |
| 900 | 3×10¹⁷ | −0.683 | −827 | −938 | −1143 | −827 | −820 | 7.50×10¹³ |
| 900 | 10¹⁸ | −0.590 | −723 | −834 | −1039 | −723 | −716 | 2.50×10¹⁴ |
| 900 | 3×10¹⁸ | −0.505 | −628 | −739 | −944 | −629 | −622 | 7.49×10¹⁴ |
| 900 | 10¹⁹ | −0.411 | −524 | −635 | −840 | −525 | −518 | 2.49×10¹⁵ |
| 900 | 3×10¹⁹ | −0.325 | −430 | −541 | −745 | −430 | −423 | 7.44×10¹⁵ |
| 900 | 10²⁰ | −0.231 | −325 | −438 | −641 | −325 | −318 | 2.43×10¹⁶ |
| 900 | 3×10²⁰ | −0.141 | −228 | −345 | −542 | −229 | −221 | 6.91×10¹⁶ |
| 900 | 10²¹ | −0.032 | −116 | −250 | −425 | −117 | −108 | 1.89×10¹⁷ |

With four different tenths of the k-points left out of the fit, the mean S at 300 K and 10¹⁹ electrons per cm³ is −468.4, −468.3, −468.3 and −468.3.

#### Limits

The error bar on a Seebeck coefficient from the bands alone is its largest change when a tenth of the k-points is left out of the fit. That covers the sampling alone, and not the functional or the model. Spin–orbit coupling is left out of F2-1, F2-411 and F2-799, though heavy elements make up much of a band edge in the run that relaxed the cell, so that side's mass is uncertain. No power factor of F2-1 is given for holes. The holes' conductivity mass is over 3 electron masses, so they would go only about an atomic spacing between collisions, and band transport doesn't describe them. No power factor of F2-1 is given for electrons. The electrons' conductivity mass is over 3 electron masses, so they would go only about an atomic spacing between collisions, and band transport doesn't describe them. The holes are so heavy that they may hop, and the Seebeck coefficient of a band then doesn't apply. The electrons are so heavy that they may hop, and the Seebeck coefficient of a band then doesn't apply. The bands are taken as rigid, and as they are at 0 K. Whether the crystal can be doped so far, or survives these temperatures, isn't decided here.
